# Simulated properties of CuBPbBr7, polymorph S4 (part 3 of 3)

The nominal charges in CuBPbBr7 are Cu +2, B +3, Pb +2 and Br -1. A structure search gave the polymorphs and their orderings their names. “The learned potential” is the interatomic potential of that search. PET-MAD and PET-OMat are open learned potentials, and are named wherever they're used. Our DFT code, like VASP, is a plane-wave DFT code. These logs supplement a report on the compound, whose other calculations supply the inputs that aren't derived here.

S4, an ordered state, as relaxed in r²SCAN+rVV10 with no U, in fractional coordinates:
P1; a 4.273, b 18.612, c 24.183, α 103.8, β 91.2, γ 92.2
Cu 0.630 0.866 0.503
Cu 0.293 0.033 0.503
Cu 0.945 0.199 0.504
Cu 0.625 0.367 0.504
Cu 0.300 0.534 0.503
Cu 0.984 0.702 0.505
B 0.952 0.390 0.263
B 0.184 0.224 0.747
B 0.727 0.720 0.262
B 0.386 0.559 0.747
B 0.704 0.051 0.256
B 0.102 0.891 0.743
Pb 0.807 0.090 0.071
Pb 0.296 0.524 0.936
Pb 0.796 0.422 0.073
Pb 0.294 0.857 0.934
Pb 0.799 0.756 0.072
Pb 0.304 0.189 0.934
Br 0.303 0.284 0.820
Br 0.292 0.124 0.723
Br 0.863 0.939 0.696
Br 0.778 0.459 0.861
Br 0.945 0.114 0.564
Br 0.815 0.153 0.283
Br 0.816 0.329 0.190
Br 0.474 0.000 0.303
Br 0.327 0.157 0.146
Br 0.823 0.231 0.035
Br 0.625 0.950 0.441
Br 0.308 0.951 0.566
Br 0.278 0.117 0.441
Br 0.278 0.383 0.972
Br 0.265 0.618 0.819
Br 0.287 0.456 0.726
Br 0.954 0.269 0.697
Br 0.775 0.791 0.858
Br 0.287 0.449 0.565
Br 0.859 0.491 0.285
Br 0.828 0.661 0.189
Br 0.179 0.345 0.314
Br 0.314 0.487 0.148
Br 0.816 0.564 0.037
Br 0.949 0.282 0.441
Br 0.597 0.281 0.564
Br 0.657 0.454 0.444
Br 0.278 0.716 0.971
Br 0.257 0.949 0.815
Br 0.188 0.790 0.718
Br 0.604 0.606 0.697
Br 0.785 0.123 0.859
Br 0.628 0.782 0.564
Br 0.859 0.821 0.286
Br 0.826 0.996 0.184
Br 0.491 0.674 0.312
Br 0.318 0.821 0.147
Br 0.816 0.897 0.034
Br 0.302 0.617 0.441
Br 0.984 0.620 0.567
Br 0.990 0.787 0.443
Br 0.289 0.048 0.970
Cu has 4 Br at 2.40–2.42 Å; B has 3 Br at 1.89–1.91 Å; Pb has 5 Br at 2.87–3.20 Å.
By those neighbours, the Cu polyhedra share edges with one another and form chains; no two B share an anion; the Pb polyhedra share edges with one another and form chains. All the bonds between cations and anions together form isolated groups and chains.

A calculation below may use another cell or other axes, or relax the structure again.

## Field gradients and hyperfine fields at the nuclei of CuBPbBr7, polymorph S4

A nucleus with a spin above 1/2 isn't spherical, so its energy depends on its direction in the gradient of the electric field at its site. That gradient is a traceless tensor, zero at a cubic site, and comes mostly from the atom's own p and d electrons close to the nucleus. It is therefore a sensitive mark of how a site is bonded. Its principal values are ordered so that |Vxx| ≤ |Vyy| ≤ |Vzz|, and it is described by Vzz and the asymmetry η = |Vxx − Vyy|/|Vzz|. The sign of Vzz means little where η is near 1.

VASP finds the tensor from the all-electron density that the PAW method rebuilds inside each atom. The structures are held as they were relaxed in r²SCAN+rVV10, and the dispersion term, which hardly touches the density, is left out here. Each run is made in r²SCAN+U and again in LAK, a meta-GGA of another design, and the difference is the error bar. Each functional has its own zero of total energy, so the two energies can't be compared. The bar shows how far a value hangs on the functional, and leaves out the error of the structure, vibrations and spin–orbit coupling. Like atoms' values are averaged. A gradient under 0.005×10²¹ V/m² is within the numerical noise, and gets no η or coupling.

The coupling C_Q = eQVzz/h sets the levels of H = h C_Q [3Iz² − I(I + 1) + η(Ix² − Iy²)]/(4I(2I − 1)), whose transitions in no magnetic field are the lines of quadrupole resonance. Nuclear constants, which are inputs: ¹¹B, spin 3/2, Q = 40.59 mb; ⁶³Cu, spin 3/2, Q = -220 mb; ⁷⁹Br, spin 3/2, Q = 308.7 mb. The usual NMR nuclei of Pb have no quadrupole moment, so their gradients split no NMR line.

In a magnet, the spin density at and around a nucleus gives it a field. The contact part has a share from the valence electrons and one from the core, which their exchange polarises. VASP estimates the core's share afterwards, and in PBE whatever the valence's functional. The field at an ion with a large moment also hangs strongly on how exchange is treated, so it is far less sure than the change between two meta-GGAs says. The core here is only what the PAW file freezes, so a semicore s shell that the file treats as valence counts in the valence share. The two shares have opposite signs at an ion with a large moment. The dipolar part, from the spin density round the nucleus, is a traceless tensor, of which the principal value of largest size is given. The orbital part is left out.

Polymorph S4 has the space group P1 and 60 atoms in its cell.

Spins in S4 are collinear and opposed, the lowest order found in this cell; in CuBr2 are parallel (ferromagnetic), as relaxed, which need not be the lowest order. The atoms of S4 stay where they were relaxed with parallel spins, and ± leaves out relaxing them again. U − J is 3.1 eV on Cu (set by HSE06's moment), in r²SCAN and LAK alike. The orbitals' filling isn't controlled, so a shell that can be filled in several ways need not be in the lowest, or in the same one in every run.

For reference, BBr3, PbBr2 and CuBr2 are relaxed in the same way and put through the same calculation. They made up the lowest mixture of competing phases at 0 K in the learned potential of the structure search. DFT may favour another mixture, so a sample that split could hold other phases, with other spectra.

### CuBPbBr7, polymorph S4

Within 0.02 Å its space group is P1, and its cell of 60 atoms has these vectors in Å, which fix x, y and z: a₁ = (4.2729, 0.0038, 0.0048); a₂ = (-0.7261, 18.5976, -0.0194); a₃ = (-0.5479, -5.7669, 23.4790). Each atom's number in VASP's tables for this cell (a supercell has its own), its site and its fractional coordinates are:

```
  1 B1    0.95203 0.38985 0.26276
  2 B2    0.18387 0.22410 0.74681
  3 B3    0.72670 0.71956 0.26220
  4 B4    0.38578 0.55913 0.74708
  5 B5    0.70402 0.05117 0.25643
  6 B6    0.10174 0.89141 0.74314
  7 Cu1   0.62980 0.86634 0.50279
  8 Cu2   0.29279 0.03322 0.50307
  9 Cu3   0.94509 0.19891 0.50358
 10 Cu4   0.62549 0.36717 0.50380
 11 Cu5   0.29998 0.53376 0.50331
 12 Cu6   0.98351 0.70250 0.50451
 13 Br1   0.30315 0.28367 0.82041
 14 Br2   0.29175 0.12408 0.72313
 15 Br3   0.86266 0.93897 0.69592
 16 Br4   0.77759 0.45858 0.86086
 17 Br5   0.94465 0.11373 0.56416
 18 Br6   0.81453 0.15307 0.28324
 19 Br7   0.81565 0.32936 0.19046
 20 Br8   0.47375 0.99959 0.30260
 21 Br9   0.32721 0.15687 0.14618
 22 Br10  0.82294 0.23078 0.03458
 23 Br11  0.62526 0.94959 0.44053
 24 Br12  0.30757 0.95134 0.56628
 25 Br13  0.27791 0.11654 0.44101
 26 Br14  0.27809 0.38273 0.97194
 27 Br15  0.26510 0.61790 0.81859
 28 Br16  0.28687 0.45611 0.72589
 29 Br17  0.95414 0.26881 0.69652
 30 Br18  0.77521 0.79116 0.85838
 31 Br19  0.28678 0.44944 0.56463
 32 Br20  0.85892 0.49105 0.28515
 33 Br21  0.82800 0.66120 0.18937
 34 Br22  0.17927 0.34535 0.31353
 35 Br23  0.31427 0.48747 0.14798
 36 Br24  0.81574 0.56428 0.03684
 37 Br25  0.94859 0.28236 0.44142
 38 Br26  0.59735 0.28103 0.56391
 39 Br27  0.65705 0.45388 0.44424
 40 Br28  0.27839 0.71564 0.97085
 41 Br29  0.25745 0.94900 0.81525
 42 Br30  0.18844 0.79004 0.71776
 43 Br31  0.60366 0.60642 0.69666
 44 Br32  0.78505 0.12255 0.85885
 45 Br33  0.62831 0.78214 0.56437
 46 Br34  0.85865 0.82067 0.28610
 47 Br35  0.82591 0.99622 0.18361
 48 Br36  0.49125 0.67378 0.31151
 49 Br37  0.31843 0.82065 0.14747
 50 Br38  0.81599 0.89657 0.03448
 51 Br39  0.30237 0.61676 0.44092
 52 Br40  0.98351 0.61957 0.56678
 53 Br41  0.98968 0.78703 0.44331
 54 Br42  0.28920 0.04836 0.97045
 55 Pb1   0.80739 0.08996 0.07138
 56 Pb2   0.29624 0.52430 0.93593
 57 Pb3   0.79604 0.42217 0.07269
 58 Pb4   0.29399 0.85661 0.93366
 59 Pb5   0.79948 0.75583 0.07183
 60 Pb6   0.30406 0.18945 0.93360
```

| Site | Atoms in the cell | Neighbours (within 1.2 times either atom's nearest, as they are or scaled by covalent radii, with no atom but hydrogen between; a cation among anions lists only those) |
| --- | --- | --- |
| B1 | 1 | 3 Br at 1.89–1.91 Å |
| B2 | 1 | 3 Br at 1.89–1.91 Å |
| B3 | 1 | 3 Br at 1.89–1.91 Å |
| B4 | 1 | 3 Br at 1.89–1.91 Å |
| B5 | 1 | 3 Br at 1.89–1.91 Å |
| B6 | 1 | 3 Br at 1.89–1.91 Å |
| Cu1 | 1 | 4 Br at 2.40–2.42 Å |
| Cu2 | 1 | 4 Br at 2.40–2.42 Å |
| Cu3 | 1 | 4 Br at 2.40–2.42 Å |
| Cu4 | 1 | 4 Br at 2.41 Å |
| Cu5 | 1 | 4 Br at 2.40–2.42 Å |
| Cu6 | 1 | 4 Br at 2.40–2.42 Å |
| Br1 | 1 | 1 B at 1.91 Å |
| Br2 | 1 | 1 B at 1.89 Å |
| Br3 | 1 | 1 B at 1.91 Å |
| Br4 | 1 | 2 Pb at 2.87–2.88 Å |
| Br5 | 1 | 2 Cu at 2.40–2.42 Å |
| Br6 | 1 | 1 B at 1.89 Å |
| Br7 | 1 | 1 B at 1.91 Å |
| Br8 | 1 | 1 B at 1.90 Å |
| Br9 | 1 | 2 Pb at 2.88 Å |
| Br10 | 1 | 4 Pb at 2.96–3.47 Å |
| Br11 | 1 | 2 Cu at 2.40–2.42 Å |
| Br12 | 1 | 2 Cu at 2.40–2.42 Å |
| Br13 | 1 | 2 Cu at 2.40–2.41 Å |
| Br14 | 1 | 4 Pb at 2.96–3.50 Å |
| Br15 | 1 | 1 B at 1.91 Å |
| Br16 | 1 | 1 B at 1.89 Å |
| Br17 | 1 | 1 B at 1.90 Å |
| Br18 | 1 | 2 Pb at 2.88–2.88 Å |
| Br19 | 1 | 2 Cu at 2.40 Å |
| Br20 | 1 | 1 B at 1.89 Å |
| Br21 | 1 | 1 B at 1.90 Å |
| Br22 | 1 | 1 B at 1.91 Å |
| Br23 | 1 | 2 Pb at 2.87–2.89 Å |
| Br24 | 1 | 4 Pb at 2.97–3.47 Å |
| Br25 | 1 | 2 Cu at 2.40 Å |
| Br26 | 1 | 2 Cu at 2.41–2.42 Å |
| Br27 | 1 | 2 Cu at 2.41–2.42 Å |
| Br28 | 1 | 4 Pb at 2.97–3.46 Å |
| Br29 | 1 | 1 B at 1.91 Å |
| Br30 | 1 | 1 B at 1.89 Å |
| Br31 | 1 | 1 B at 1.90 Å |
| Br32 | 1 | 2 Pb at 2.88–2.89 Å |
| Br33 | 1 | 2 Cu at 2.41–2.42 Å |
| Br34 | 1 | 1 B at 1.89 Å |
| Br35 | 1 | 1 B at 1.91 Å |
| Br36 | 1 | 1 B at 1.91 Å |
| Br37 | 1 | 2 Pb at 2.88–2.89 Å |
| Br38 | 1 | 4 Pb at 2.97–3.50 Å |
| Br39 | 1 | 2 Cu at 2.40–2.42 Å |
| Br40 | 1 | 2 Cu at 2.40–2.41 Å |
| Br41 | 1 | 2 Cu at 2.40–2.42 Å |
| Br42 | 1 | 4 Pb at 2.97–3.47 Å |
| Pb1 | 1 | 6 Br at 2.88–3.50 Å |
| Pb2 | 1 | 6 Br at 2.87–3.46 Å |
| Pb3 | 1 | 6 Br at 2.87–3.47 Å |
| Pb4 | 1 | 6 Br at 2.88–3.47 Å |
| Pb5 | 1 | 6 Br at 2.88–3.47 Å |
| Pb6 | 1 | 6 Br at 2.88–3.50 Å |

The main run is in r²SCAN+U, on a 6×2×1 mesh of k-points. Its settings, its last cycles and its gradients are:

```
ENCUT = 600
LASPH = True
EDIFF = 1.2e-05
ISMEAR = 0
SIGMA = 0.03
ISPIN = 2
LDAU = True
LDAUL = -1 2 -1 -1
LDAUU = 0.0 3.1 0.0 0.0
METAGGA = R2SCAN
LEFG = True
LHYPERFINE = True
NGYROMAG = 1 1 1 1

       N       E                     dE             d eps       ncg     rms          rms(c)
DAV:  20    -0.103575412059E+04   -0.13606E-04   -0.37237E-04 16140   0.915E-02    0.117E-02
DAV:  21    -0.103575410753E+04    0.13059E-04   -0.44759E-05 11715   0.443E-02    0.974E-03
DAV:  22    -0.103575411176E+04   -0.42230E-05   -0.66099E-06  8280   0.559E-02
   1 F= -.10357541E+04 E0= -.10357541E+04  d E =-.668535E-17  mag=     2.0000

Electric field gradients (V/A^2)
---------------------------------------------------------------------
 ion       V_xx      V_yy      V_zz      V_xy      V_xz      V_yz
---------------------------------------------------------------------
   1      14.439    -8.268    -6.171    10.710   -11.339    -5.109
   2      14.149    -7.127    -7.021    12.068   -10.408    -5.060
   3      13.881    -7.595    -6.286   -11.096    11.482    -5.283
   4      15.361   -10.017    -5.344    -8.652    12.576    -4.287
   5      14.273    -8.859    -5.415   -10.203    12.003    -5.219
   6      13.230    -7.901    -5.329    10.760   -12.024    -5.642
   7     -41.860    28.360    13.500   -50.490   -65.091   -33.432
   8     -40.807    24.974    15.832   -52.273   -62.952   -32.808
   9     -40.879    28.393    12.485   -49.296   -65.378   -31.861
  10     -41.748    33.973     7.774   -42.111   -65.967   -29.596
  11     -42.286    30.203    12.083   -47.656   -64.304   -32.068
  12     -42.682    29.364    13.318   -49.807   -65.203   -32.638
  13    -161.989  -194.636   356.625   137.220    95.743   213.741
  14    -109.944   361.653  -251.709  -137.827  -145.859   194.608
  15      63.383   -22.708   -40.675  -195.170   176.007  -329.146
  16     120.297  -141.428    21.131    -1.640     2.786    98.458
  17     -63.344    84.280   -20.937  -120.899  -128.421   -72.754
  18    -142.986   366.742  -223.756    83.314   142.524   226.889
  19    -142.072  -198.482   340.554   143.781   117.949   222.370
  20      43.924     9.141   -53.065   198.613  -153.882  -335.245
  21     120.791  -141.991    21.200    -1.651     1.089   101.326
  22     -86.075   106.717   -20.642    -9.571    -1.373   -28.635
  23     -82.457    79.571     2.886  -121.765  -116.934   -68.758
  24     -94.142    76.654    17.488  -126.709  -111.930   -62.220
  25     -84.092    84.653    -0.560  -128.798  -119.854   -67.979
  26     -83.632   104.660   -21.028    -7.534    -2.326   -30.593
  27    -111.740  -220.666   332.406  -151.862  -141.609   208.900
  28    -142.667   401.558  -258.891    78.863   128.154   182.463
  29      48.438   -33.881   -14.557  -168.589   190.188  -334.036
  30     120.182  -144.857    24.675    -3.858     4.945    95.741
  31     -77.564    97.017   -19.453  -115.866  -136.244   -66.956
  32    -123.479   378.897  -255.419  -122.094  -139.591   186.606
  33    -140.888  -211.897   352.785  -153.017  -121.430   205.576
  34      43.324   -43.025    -0.299  -172.797   181.924  -335.473
  35     120.361  -144.315    23.954    -2.634     2.379    95.937
  36     -85.094   107.346   -22.252    -5.623    -0.464   -30.365
  37     -92.579   104.284   -11.705  -126.344  -117.142   -57.445
  38     -66.108   104.348   -38.240  -110.348  -121.243   -64.257
  39     -55.835    97.710   -41.875  -103.842  -138.395   -73.003
  40     -85.433   105.478   -20.045    -7.374     0.056   -34.615
  41    -129.164  -213.284   342.448   150.350   148.963   199.009
  42    -137.317   367.893  -230.575  -111.491  -146.253   207.494
  43      29.425   -26.317    -3.108   181.195  -163.789  -342.813
  44     121.366  -142.177    20.811     4.880     1.377   101.176
  45     -57.134    80.101   -22.967  -117.379  -127.271   -79.769
  46    -127.759   370.466  -242.707   118.226   144.077   195.837
  47    -121.583  -230.154   351.737  -149.459  -151.255   178.189
  48      52.613   -30.330   -22.283   178.136  -185.681  -332.391
  49     119.704  -146.687    26.983    -6.092     4.932    94.838
  50     -84.057   102.996   -18.939    -6.009    -0.304   -35.921
  51    -100.226   103.661    -3.435  -128.822  -114.712   -59.576
  52    -102.033   103.786    -1.752  -129.173  -113.914   -58.089
  53     -50.903    79.838   -28.935  -114.689  -129.835   -74.878
  54     -86.641   107.681   -21.040    -7.451    -0.920   -29.014
  55     -87.865    74.400    13.464     0.048    -3.291  -100.621
  56     -90.876    79.412    11.464    -3.006    -5.833  -102.471
  57     -95.453    88.997     6.456    -4.958   -11.009  -104.200
  58     -93.195    84.646     8.549    -3.903    -4.032  -101.745
  59     -90.720    83.332     7.388    -1.813    -3.773   -99.267
  60     -90.570    78.807    11.763    -3.096    -5.571  -103.145
```

For an error bar it is repeated in LAK+U, on a 6×2×1 mesh of k-points. Its settings, its last cycles and its gradients are:

```
ENCUT = 600
LASPH = True
EDIFF = 1.2e-05
ISMEAR = 0
SIGMA = 0.03
ISPIN = 2
LDAU = True
LDAUL = -1 2 -1 -1
LDAUU = 0.0 3.1 0.0 0.0
METAGGA = LAK
LEFG = True
LHYPERFINE = True
NGYROMAG = 1 1 1 1

       N       E                     dE             d eps       ncg     rms          rms(c)
DAV:  21     0.105105016810E+04    0.68904E-04   -0.69219E-05 12150   0.117E-01    0.849E-03
DAV:  22     0.105105018388E+04    0.15781E-04   -0.12394E-04 12990   0.811E-02    0.440E-03
DAV:  23     0.105105017194E+04   -0.11941E-04   -0.54061E-05 10650   0.369E-02
   1 F= 0.10510502E+04 E0= 0.10510502E+04  d E =-.262301-111  mag=     2.0002

Electric field gradients (V/A^2)
---------------------------------------------------------------------
 ion       V_xx      V_yy      V_zz      V_xy      V_xz      V_yz
---------------------------------------------------------------------
   1      14.783    -8.450    -6.333    10.960   -11.628    -5.220
   2      14.491    -7.274    -7.217    12.355   -10.685    -5.164
   3      14.203    -7.759    -6.444   -11.361    11.773    -5.394
   4      15.739   -10.261    -5.478    -8.854    12.899    -4.372
   5      14.602    -9.043    -5.559   -10.443    12.323    -5.327
   6      13.537    -8.072    -5.465    11.010   -12.331    -5.762
   7     -47.218    32.367    14.851   -56.543   -72.663   -37.814
   8     -46.090    28.597    17.493   -58.633   -70.271   -37.102
   9     -46.136    32.436    13.700   -55.356   -73.195   -36.117
  10     -47.379    38.745     8.633   -47.761   -74.500   -33.463
  11     -47.804    34.338    13.466   -53.905   -72.389   -36.398
  12     -48.128    33.350    14.778   -55.903   -72.890   -36.805
  13    -159.002  -196.282   355.284   134.720    96.899   216.434
  14    -110.641   360.385  -249.744  -138.883  -144.059   194.392
  15      60.520   -20.424   -40.096  -196.812   177.528  -326.769
  16     111.606  -128.843    17.237    -2.176     2.782    91.585
  17     -55.512    80.799   -25.287  -112.492  -115.958   -67.966
  18    -143.200   365.001  -221.801    83.905   139.871   226.439
  19    -140.195  -199.388   339.583   141.185   119.248   224.416
  20      42.945    10.590   -53.535   199.892  -154.067  -334.049
  21     112.131  -129.921    17.791    -1.995     0.978    94.086
  22     -77.447    98.156   -20.710    -8.763    -1.035   -27.514
  23     -73.161    75.835    -2.674  -113.442  -105.363   -62.390
  24     -84.797    73.054    11.743  -118.280   -99.462   -56.130
  25     -74.237    80.775    -6.538  -119.258  -106.898   -62.730
  26     -75.117    96.683   -21.566    -6.817    -1.949   -29.359
  27    -109.987  -221.295   331.283  -150.220  -142.789   210.766
  28    -141.829   400.117  -258.288    79.087   125.830   182.780
  29      46.952   -31.979   -14.974  -169.651   189.879  -332.853
  30     111.669  -132.517    20.849    -4.738     5.543    88.726
  31     -68.193    90.756   -22.563  -106.864  -123.965   -61.421
  32    -124.261   377.558  -253.297  -122.619  -136.687   186.834
  33    -139.056  -212.678   351.734  -151.196  -122.723   207.322
  34      40.583   -40.944     0.361  -173.984   182.862  -332.464
  35     111.716  -131.744    20.028    -3.170     2.785    89.018
  36     -76.275    98.758   -22.483    -4.910     0.046   -29.187
  37     -81.876    94.469   -12.594  -115.525  -106.780   -52.010
  38     -59.254    95.980   -36.726  -100.180  -111.841   -58.384
  39     -50.126    92.261   -42.136   -95.820  -126.126   -66.998
  40     -76.526    96.956   -20.430    -6.533     0.695   -33.286
  41    -127.695  -213.715   341.411   147.900   150.572   201.212
  42    -138.007   366.532  -228.525  -112.496  -143.119   207.536
  43      27.155   -23.798    -3.358   180.964  -164.394  -340.383
  44     112.709  -129.787    17.078     5.238     1.433    93.937
  45     -50.474    75.733   -25.260  -109.597  -115.911   -73.751
  46    -128.129   369.165  -241.036   119.310   142.054   195.879
  47    -119.231  -231.354   350.585  -147.594  -152.511   181.156
  48      49.870   -28.134   -21.736   178.960  -186.572  -329.622
  49     111.213  -134.201    22.988    -6.854     5.282    87.876
  50     -75.315    95.088   -19.773    -5.318     0.410   -34.707
  51     -89.891    94.789    -4.899  -117.932  -103.840   -54.378
  52     -91.725    94.976    -3.250  -118.290  -103.235   -52.579
  53     -45.371    76.375   -31.004  -106.960  -117.908   -69.309
  54     -77.950    99.127   -21.177    -6.871    -0.906   -27.937
  55     -84.332    69.404    14.928    -0.362    -3.260  -103.183
  56     -87.105    74.465    12.640    -3.577    -6.076  -104.698
  57     -91.562    83.717     7.844    -5.446   -11.293  -106.292
  58     -89.329    79.326    10.003    -4.498    -4.428  -103.975
  59     -86.934    78.144     8.790    -2.364    -4.058  -101.640
  60     -86.878    73.671    13.207    -3.542    -5.818  -105.565
```

VASP's hyperfine couplings need a net moment, so for those the cell is run in r²SCAN with its spins parallel, as a strong field would leave them.

```
       N       E                     dE             d eps       ncg     rms          rms(c)
DAV:  19    -0.103569132431E+04    0.95228E-04   -0.19280E-04 13860   0.186E-01    0.127E-02
DAV:  20    -0.103569134824E+04   -0.23932E-04   -0.42962E-04 16365   0.843E-02    0.122E-02
DAV:  21    -0.103569134072E+04    0.75214E-05   -0.32240E-05 10560   0.438E-02
   1 F= -.10356913E+04 E0= -.10356913E+04  d E =-.578390E-67  mag=     6.0003
```

In r²SCAN, every nucleus was given a gyromagnetic ratio of 1 MHz/T, so a coupling in MHz, times half of the cell's moment of 6.000 μB, is a field in tesla.

```
Fermi contact (isotropic) hyperfine coupling parameter (MHz)
 -------------------------------------------------------------
  ion      A_pw      A_1PS     A_1AE     A_1c      A_tot
 -------------------------------------------------------------
   1       0.000     0.000     0.006    -0.001     0.006
   2       0.000     0.000     0.004    -0.000     0.004
   3       0.001     0.001     0.016    -0.001     0.016
   4       0.000     0.000     0.014    -0.001     0.014
   5       0.000     0.000     0.003    -0.000     0.003
   6       0.000     0.000     0.001    -0.000     0.001
   7       3.488     3.486     1.817    -6.901     1.819
   8       3.483     3.480     1.775    -6.891     1.778
   9       3.477     3.475     1.781    -6.880     1.783
  10       3.489     3.486     1.770    -6.904     1.772
  11       3.490     3.487     1.814    -6.905     1.817
  12       3.490     3.488     1.819    -6.906     1.821
  13      -0.000    -0.000     0.011    -0.000     0.011
  14      -0.001    -0.001     0.033    -0.001     0.033
  15      -0.002    -0.002     0.205    -0.001     0.205
  16      -0.000    -0.000     0.002    -0.000     0.002
  17      -0.131    -0.137     3.649    -0.098     3.655
  18      -0.001    -0.001     0.032    -0.000     0.032
  19      -0.000    -0.000    -0.000    -0.000    -0.000
  20      -0.004    -0.004     0.324    -0.002     0.324
  21      -0.000    -0.000     0.000    -0.000     0.000
  22       0.000     0.000     0.001     0.000     0.001
  23      -0.128    -0.134     3.735    -0.096     3.740
  24      -0.129    -0.135     3.703    -0.097     3.709
  25      -0.134    -0.140     3.592    -0.101     3.598
  26      -0.000    -0.000     0.002     0.000     0.002
  27      -0.001    -0.001     0.005    -0.000     0.005
  28      -0.002    -0.002     0.067    -0.001     0.067
  29      -0.002    -0.002     0.233    -0.001     0.233
  30      -0.000    -0.000     0.001    -0.000     0.001
  31      -0.129    -0.135     3.652    -0.097     3.658
  32      -0.001    -0.001     0.020    -0.001     0.020
  33      -0.001    -0.001     0.008    -0.001     0.008
  34      -0.002    -0.002     0.235    -0.000     0.235
  35      -0.000    -0.000     0.001    -0.000     0.001
  36      -0.000    -0.000     0.003     0.000     0.003
  37      -0.126    -0.132     3.795    -0.094     3.800
  38      -0.124    -0.129     3.869    -0.092     3.875
  39      -0.129    -0.135     3.742    -0.097     3.747
  40      -0.000    -0.000     0.002     0.000     0.002
  41      -0.000    -0.000     0.002    -0.000     0.002
  42      -0.001    -0.001     0.054    -0.001     0.054
  43      -0.001    -0.001     0.329     0.001     0.329
  44      -0.000    -0.000    -0.001    -0.000    -0.001
  45      -0.129    -0.135     3.685    -0.096     3.691
  46      -0.002    -0.002     0.076    -0.001     0.076
  47      -0.001    -0.001     0.016    -0.001     0.016
  48      -0.001    -0.001     0.349     0.001     0.349
  49      -0.000    -0.000     0.002    -0.000     0.002
  50      -0.000    -0.000     0.001     0.000     0.001
  51      -0.127    -0.133     3.827    -0.094     3.833
  52      -0.128    -0.133     3.840    -0.095     3.845
  53      -0.127    -0.133     3.652    -0.095     3.658
  54      -0.000    -0.000     0.001     0.000     0.001
  55      -0.000    -0.000    -0.007    -0.000    -0.007
  56      -0.000    -0.000    -0.002    -0.000    -0.002
  57      -0.000    -0.000     0.002    -0.000     0.002
  58      -0.000    -0.000     0.001    -0.000     0.001
  59      -0.000    -0.000     0.001     0.000     0.001
  60      -0.000    -0.000     0.004     0.000     0.004

Dipolar hyperfine coupling parameters (MHz)
 ---------------------------------------------------------------------
  ion      A_xx      A_yy      A_zz      A_xy      A_xz      A_yz
 ---------------------------------------------------------------------
   1      -0.003    -0.005     0.008    -0.000     0.000    -0.000
   2      -0.004    -0.004     0.008    -0.000     0.000    -0.000
   3      -0.003    -0.004     0.007     0.001    -0.001    -0.001
   4      -0.004    -0.004     0.008     0.001    -0.000    -0.001
   5      -0.003    -0.004     0.007     0.001    -0.000    -0.000
   6      -0.004    -0.004     0.008    -0.000    -0.000    -0.000
   7      -2.501     1.763     0.738    -2.928    -3.715    -2.042
   8      -2.458     1.587     0.871    -3.079    -3.612    -2.048
   9      -2.467     1.795     0.672    -2.876    -3.775    -1.971
  10      -2.555     2.103     0.452    -2.587    -4.013    -1.771
  11      -2.558     1.874     0.684    -2.832    -3.780    -1.985
  12      -2.544     1.824     0.720    -2.882    -3.750    -2.003
  13      -0.009    -0.007     0.016    -0.006     0.010    -0.007
  14      -0.016    -0.024     0.039     0.006     0.013     0.006
  15      -0.001    -0.049     0.049     0.026    -0.054     0.006
  16      -0.005    -0.004     0.009     0.000     0.000    -0.001
  17      -1.209     0.708     0.502    -1.442    -2.153    -1.013
  18      -0.016    -0.020     0.036    -0.002     0.008    -0.002
  19       0.009    -0.010     0.000    -0.000     0.005    -0.000
  20      -0.080    -0.042     0.123    -0.028     0.001     0.096
  21      -0.005    -0.003     0.008     0.000     0.000    -0.001
  22      -0.004    -0.004     0.008    -0.000    -0.000     0.000
  23      -1.430     0.776     0.654    -1.482    -1.939    -0.964
  24      -1.534     0.770     0.764    -1.503    -1.948    -0.875
  25      -1.411     0.712     0.699    -1.545    -2.170    -0.853
  26      -0.004    -0.004     0.008     0.000    -0.000     0.000
  27      -0.005    -0.007     0.012     0.002    -0.014    -0.006
  28      -0.045    -0.046     0.090     0.000    -0.005    -0.013
  29      -0.046    -0.021     0.067     0.020     0.008     0.069
  30      -0.005    -0.004     0.009     0.000    -0.001    -0.001
  31      -1.292     0.922     0.370    -1.356    -2.144    -0.996
  32      -0.006    -0.031     0.038     0.004    -0.016    -0.002
  33      -0.003    -0.007     0.010     0.004    -0.014    -0.003
  34      -0.010    -0.037     0.047     0.012    -0.058     0.002
  35      -0.005    -0.004     0.008    -0.000    -0.000    -0.001
  36      -0.004    -0.004     0.009     0.000     0.000     0.000
  37      -1.508     0.968     0.540    -1.425    -1.954    -0.869
  38      -1.169     0.949     0.220    -1.282    -2.020    -1.088
  39      -0.986     0.916     0.069    -1.280    -2.214    -1.139
  40      -0.004    -0.004     0.009    -0.000    -0.000     0.001
  41       0.002    -0.008     0.005    -0.004     0.002    -0.002
  42      -0.012    -0.035     0.047     0.010    -0.015    -0.011
  43      -0.016    -0.027     0.043    -0.011    -0.007     0.026
  44      -0.005    -0.003     0.008    -0.000     0.000    -0.001
  45      -1.032     0.784     0.248    -1.429    -2.152    -1.052
  46      -0.033    -0.044     0.078     0.001    -0.013    -0.010
  47       0.007    -0.014     0.007     0.005    -0.016    -0.006
  48      -0.027    -0.011     0.038    -0.022    -0.012     0.025
  49      -0.005    -0.004     0.009     0.000    -0.000    -0.001
  50      -0.004    -0.004     0.008     0.000     0.000     0.000
  51      -1.581     0.877     0.704    -1.461    -1.901    -0.844
  52      -1.620     0.906     0.714    -1.477    -1.885    -0.855
  53      -0.970     0.781     0.189    -1.359    -2.147    -1.119
  54      -0.004    -0.004     0.008    -0.000    -0.000     0.000
  55      -0.004    -0.004     0.008     0.000     0.000    -0.000
  56      -0.004    -0.004     0.008     0.000     0.000     0.000
  57      -0.004    -0.004     0.008    -0.000    -0.000     0.000
  58      -0.004    -0.004     0.008    -0.000    -0.000     0.000
  59      -0.004    -0.004     0.008    -0.000    -0.000     0.000
  60      -0.004    -0.004     0.009     0.000     0.000    -0.000
```

VASP's hyperfine couplings need a net moment, so for those the cell is run in LAK with its spins parallel, as a strong field would leave them.

```
       N       E                     dE             d eps       ncg     rms          rms(c)
DAV:  21     0.105109406698E+04    0.57183E-04   -0.73064E-05 12465   0.114E-01    0.838E-03
DAV:  22     0.105109408822E+04    0.21239E-04   -0.16334E-04 14340   0.744E-02    0.557E-03
DAV:  23     0.105109408503E+04   -0.31836E-05   -0.31581E-05  9600   0.334E-02
   1 F= 0.10510941E+04 E0= 0.10510941E+04  d E =-.161478E-45  mag=     5.9999
```

In LAK, every nucleus was given a gyromagnetic ratio of 1 MHz/T, so a coupling in MHz, times half of the cell's moment of 6.000 μB, is a field in tesla.

```
Fermi contact (isotropic) hyperfine coupling parameter (MHz)
 -------------------------------------------------------------
  ion      A_pw      A_1PS     A_1AE     A_1c      A_tot
 -------------------------------------------------------------
   1       0.000     0.000     0.007    -0.001     0.007
   2       0.000     0.000     0.004    -0.000     0.004
   3       0.001     0.001     0.018    -0.001     0.018
   4       0.000     0.000     0.015    -0.001     0.015
   5       0.000     0.000     0.004    -0.000     0.004
   6       0.000     0.000     0.001    -0.000     0.001
   7       3.825     3.820     1.362    -7.581     1.367
   8       3.819     3.814     1.323    -7.571     1.328
   9       3.814     3.809     1.316    -7.561     1.321
  10       3.823     3.818     1.319    -7.579     1.324
  11       3.826     3.821     1.352    -7.585     1.357
  12       3.825     3.820     1.351    -7.582     1.356
  13      -0.000    -0.000     0.018    -0.000     0.018
  14      -0.001    -0.001     0.062    -0.000     0.062
  15      -0.002    -0.002     0.269    -0.000     0.269
  16      -0.000    -0.000     0.005    -0.000     0.005
  17      -0.133    -0.126     5.125    -0.078     5.118
  18      -0.001    -0.001     0.054    -0.000     0.054
  19      -0.000    -0.000     0.010    -0.000     0.010
  20      -0.004    -0.003     0.419    -0.001     0.418
  21      -0.000    -0.000     0.002    -0.000     0.002
  22      -0.000    -0.000    -0.000    -0.000    -0.000
  23      -0.130    -0.123     5.155    -0.076     5.148
  24      -0.131    -0.124     5.148    -0.077     5.141
  25      -0.136    -0.129     5.074    -0.081     5.067
  26      -0.000    -0.000     0.000    -0.000     0.000
  27      -0.001    -0.000     0.018    -0.000     0.018
  28      -0.002    -0.002     0.123    -0.001     0.123
  29      -0.002    -0.002     0.294    -0.000     0.294
  30      -0.000    -0.000     0.003    -0.000     0.003
  31      -0.131    -0.124     5.102    -0.077     5.095
  32      -0.001    -0.001     0.057    -0.001     0.057
  33      -0.001    -0.001     0.019    -0.000     0.019
  34      -0.002    -0.002     0.308     0.000     0.308
  35      -0.000    -0.000     0.003    -0.000     0.003
  36      -0.000    -0.000     0.000    -0.000     0.000
  37      -0.129    -0.122     5.194    -0.075     5.187
  38      -0.126    -0.120     5.279    -0.073     5.272
  39      -0.131    -0.124     5.206    -0.077     5.199
  40      -0.000    -0.000     0.000    -0.000     0.000
  41      -0.000    -0.000     0.013    -0.000     0.013
  42      -0.001    -0.001     0.100    -0.001     0.099
  43      -0.001    -0.001     0.400     0.001     0.400
  44      -0.000    -0.000     0.001    -0.000     0.001
  45      -0.130    -0.124     5.142    -0.077     5.135
  46      -0.002    -0.002     0.131    -0.001     0.131
  47      -0.001    -0.001     0.025    -0.000     0.025
  48      -0.001    -0.001     0.442     0.001     0.442
  49      -0.000    -0.000     0.004    -0.000     0.004
  50      -0.000    -0.000    -0.000    -0.000    -0.000
  51      -0.129    -0.122     5.252    -0.075     5.245
  52      -0.130    -0.123     5.268    -0.076     5.261
  53      -0.129    -0.122     5.089    -0.076     5.083
  54      -0.000    -0.000    -0.000    -0.000    -0.000
  55      -0.000     0.000     0.016     0.000     0.016
  56      -0.000    -0.000     0.012     0.000     0.012
  57      -0.000    -0.000     0.006     0.000     0.006
  58      -0.000    -0.000     0.009     0.000     0.009
  59      -0.000    -0.000     0.016     0.000     0.016
  60      -0.000    -0.000     0.018     0.000     0.018

Dipolar hyperfine coupling parameters (MHz)
 ---------------------------------------------------------------------
  ion      A_xx      A_yy      A_zz      A_xy      A_xz      A_yz
 ---------------------------------------------------------------------
   1      -0.003    -0.005     0.007    -0.000     0.000    -0.000
   2      -0.004    -0.004     0.008    -0.000     0.000    -0.000
   3      -0.003    -0.004     0.007     0.001    -0.001    -0.001
   4      -0.004    -0.004     0.008     0.001    -0.000    -0.001
   5      -0.003    -0.004     0.007     0.001    -0.000    -0.000
   6      -0.004    -0.004     0.008    -0.000    -0.000    -0.000
   7      -2.617     1.840     0.777    -3.054    -3.870    -2.133
   8      -2.574     1.656     0.918    -3.212    -3.763    -2.135
   9      -2.579     1.871     0.708    -3.003    -3.934    -2.058
  10      -2.670     2.190     0.480    -2.698    -4.178    -1.844
  11      -2.673     1.951     0.723    -2.957    -3.937    -2.068
  12      -2.662     1.900     0.761    -3.007    -3.904    -2.085
  13      -0.008    -0.007     0.015    -0.004     0.008    -0.005
  14      -0.015    -0.024     0.039     0.006     0.013     0.006
  15      -0.000    -0.044     0.044     0.025    -0.048     0.002
  16      -0.005    -0.004     0.009     0.000     0.000    -0.001
  17      -1.084     0.758     0.326    -1.387    -1.901    -0.898
  18      -0.016    -0.020     0.036    -0.002     0.008    -0.002
  19       0.008    -0.009     0.001     0.001     0.004    -0.000
  20      -0.071    -0.042     0.113    -0.025     0.002     0.082
  21      -0.005    -0.003     0.008     0.000     0.000    -0.001
  22      -0.004    -0.004     0.008    -0.000    -0.000    -0.000
  23      -1.289     0.819     0.470    -1.419    -1.711    -0.846
  24      -1.388     0.814     0.573    -1.434    -1.716    -0.764
  25      -1.270     0.763     0.507    -1.479    -1.915    -0.748
  26      -0.004    -0.004     0.008     0.000    -0.000     0.000
  27      -0.005    -0.007     0.012     0.001    -0.011    -0.005
  28      -0.042    -0.044     0.086    -0.000    -0.003    -0.011
  29      -0.039    -0.021     0.059     0.021     0.007     0.059
  30      -0.005    -0.004     0.009     0.000    -0.000    -0.001
  31      -1.165     0.947     0.217    -1.304    -1.892    -0.876
  32      -0.009    -0.031     0.040     0.003    -0.017    -0.003
  33      -0.004    -0.007     0.011     0.003    -0.012    -0.003
  34      -0.011    -0.036     0.046     0.009    -0.057     0.002
  35      -0.005    -0.004     0.009     0.000    -0.000    -0.000
  36      -0.004    -0.004     0.009    -0.000     0.000     0.000
  37      -1.367     0.992     0.375    -1.360    -1.722    -0.765
  38      -1.063     0.975     0.088    -1.239    -1.786    -0.957
  39      -0.892     0.943    -0.051    -1.238    -1.955    -1.013
  40      -0.004    -0.004     0.008    -0.000    -0.000     0.000
  41       0.001    -0.007     0.006    -0.002     0.001    -0.001
  42      -0.012    -0.035     0.047     0.009    -0.015    -0.010
  43      -0.013    -0.024     0.037    -0.011    -0.006     0.022
  44      -0.005    -0.004     0.008    -0.000     0.000    -0.001
  45      -0.924     0.814     0.110    -1.377    -1.900    -0.934
  46      -0.034    -0.043     0.078     0.001    -0.011    -0.008
  47       0.006    -0.012     0.007     0.003    -0.013    -0.005
  48      -0.024    -0.010     0.034    -0.023    -0.015     0.025
  49      -0.005    -0.004     0.009     0.000    -0.000    -0.000
  50      -0.004    -0.004     0.008     0.000     0.000     0.000
  51      -1.432     0.914     0.518    -1.393    -1.678    -0.737
  52      -1.468     0.940     0.528    -1.406    -1.662    -0.748
  53      -0.871     0.815     0.056    -1.314    -1.895    -0.991
  54      -0.004    -0.004     0.008    -0.000    -0.000     0.000
  55      -0.004    -0.004     0.009     0.000     0.000    -0.000
  56      -0.004    -0.004     0.008     0.000     0.000     0.000
  57      -0.004    -0.004     0.008    -0.000    -0.000     0.000
  58      -0.004    -0.004     0.008    -0.000    -0.000     0.000
  59      -0.004    -0.004     0.008    -0.000    -0.000     0.000
  60      -0.004    -0.004     0.009     0.000     0.000    -0.000
```

At Br2, atom 14 of the table, the tensor's principal values are -113.31, -357.63 and 470.94 V/Å². As 1 V/Å² is 10²⁰ V/m², Vzz = 47.094×10²¹ V/m², and η = |-11.331 − (-35.763)|/47.094 = 0.52. Its coupling is C_Q = eQVzz/h = 0.02418 × (308.7) × (47.094) = 351.526 MHz.

| Site | Atoms | Vzz (10²¹ V/m²) | η |
| --- | --- | --- | --- |
| B1 | 1 | +2.384 ± 0.057 | 0.07 ± <0.01 |
| B2 | 1 | +2.392 ± 0.059 | 0.06 ± <0.01 |
| B3 | 1 | +2.388 ± 0.057 | 0.04 ± <0.01 |
| B4 | 1 | +2.403 ± 0.059 | 0.06 ± <0.01 |
| B5 | 1 | +2.395 ± 0.058 | 0.08 ± <0.01 |
| B6 | 1 | +2.379 ± 0.057 | 0.06 ± <0.01 |
| Cu1 | 1 | -11.119 ± 1.347 | 0.02 ± 0.01 |
| Cu2 | 1 | -10.978 ± 1.337 | 0.03 ± 0.01 |
| Cu3 | 1 | -10.974 ± 1.359 | 0.03 ± 0.01 |
| Cu4 | 1 | -10.633 ± 1.401 | 0.01 ± <0.01 |
| Cu5 | 1 | -10.867 ± 1.404 | 0.01 ± <0.01 |
| Cu6 | 1 | -11.092 ± 1.353 | 0.01 ± 0.01 |
| Br1 | 1 | +45.976 ± 0.061 | 0.45 ± 0.01 |
| Br2 | 1 | +47.094 ± 0.080 | 0.52 ± 0.01 |
| Br3 | 1 | +46.806 ± 0.056 | 0.54 ± 0.02 |
| Br4 | 1 | -18.784 ± 1.486 | 0.28 ± 0.01 |
| Br5 | 1 | -23.361 ± 1.922 | 0.30 ± 0.04 |
| Br6 | 1 | +46.989 ± 0.168 | 0.53 ± 0.01 |
| Br7 | 1 | +46.340 ± 0.067 | 0.45 ± 0.01 |
| Br8 | 1 | +46.416 ± 0.027 | 0.55 ± 0.01 |
| Br9 | 1 | -19.050 ± 1.481 | 0.27 ± 0.01 |
| Br10 | 1 | +11.327 ± 0.867 | 0.53 ± 0.04 |
| Br11 | 1 | -22.748 ± 1.998 | 0.28 ± 0.05 |
| Br12 | 1 | -22.826 ± 2.073 | 0.26 ± 0.05 |
| Br13 | 1 | -23.474 ± 2.152 | 0.31 ± 0.05 |
| Br14 | 1 | +11.195 ± 0.816 | 0.50 ± 0.05 |
| Br15 | 1 | +46.188 ± 0.064 | 0.49 ± 0.01 |
| Br16 | 1 | +46.829 ± 0.121 | 0.54 ± 0.01 |
| Br17 | 1 | +46.482 ± 0.031 | 0.54 ± 0.01 |
| Br18 | 1 | -18.806 ± 1.481 | 0.28 ± 0.01 |
| Br19 | 1 | -23.989 ± 2.067 | 0.29 ± 0.03 |
| Br20 | 1 | +47.082 ± 0.108 | 0.52 ± 0.01 |
| Br21 | 1 | +46.464 ± 0.054 | 0.49 ± 0.01 |
| Br22 | 1 | +46.410 ± 0.064 | 0.54 ± 0.02 |
| Br23 | 1 | -18.782 ± 1.493 | 0.28 ± 0.01 |
| Br24 | 1 | +11.425 ± 0.871 | 0.49 ± 0.04 |
| Br25 | 1 | -23.169 ± 2.133 | 0.43 ± 0.01 |
| Br26 | 1 | -22.245 ± 1.878 | 0.43 ± <0.01 |
| Br27 | 1 | -23.497 ± 1.922 | 0.28 ± 0.02 |
| Br28 | 1 | +11.465 ± 0.868 | 0.50 ± 0.05 |
| Br29 | 1 | +46.684 ± 0.095 | 0.44 ± 0.01 |
| Br30 | 1 | +47.075 ± 0.099 | 0.51 ± 0.01 |
| Br31 | 1 | +46.481 ± 0.131 | 0.54 ± 0.01 |
| Br32 | 1 | -19.064 ± 1.500 | 0.28 ± 0.01 |
| Br33 | 1 | -23.219 ± 1.838 | 0.27 ± 0.03 |
| Br34 | 1 | +46.838 ± 0.075 | 0.52 ± 0.01 |
| Br35 | 1 | +46.274 ± 0.114 | 0.48 ± 0.01 |
| Br36 | 1 | +46.618 ± 0.069 | 0.54 ± 0.02 |
| Br37 | 1 | -18.862 ± 1.487 | 0.27 ± 0.01 |
| Br38 | 1 | +11.296 ± 0.804 | 0.49 ± 0.05 |
| Br39 | 1 | -23.475 ± 2.151 | 0.42 ± 0.01 |
| Br40 | 1 | -23.450 ± 2.147 | 0.42 ± 0.01 |
| Br41 | 1 | -22.953 ± 1.822 | 0.28 ± 0.04 |
| Br42 | 1 | +11.417 ± 0.864 | 0.52 ± 0.04 |
| Pb1 | 1 | +14.908 ± 0.019 | 0.18 ± 0.04 |
| Pb2 | 1 | +15.340 ± 0.068 | 0.20 ± 0.04 |
| Pb3 | 1 | +15.982 ± 0.116 | 0.25 ± 0.03 |
| Pb4 | 1 | +15.523 ± 0.096 | 0.21 ± 0.04 |
| Pb5 | 1 | +15.164 ± 0.078 | 0.20 ± 0.04 |
| Pb6 | 1 | +15.374 ± 0.049 | 0.20 ± 0.04 |

| Site | Nucleus | C_Q (MHz) | Lines with no applied or hyperfine field (MHz) |
| --- | --- | --- | --- |
| B1 | ¹¹B | +2.34 ± 0.06 | 1.17 |
| B2 | ¹¹B | +2.35 ± 0.06 | 1.17 |
| B3 | ¹¹B | +2.34 ± 0.06 | 1.17 |
| B4 | ¹¹B | +2.36 ± 0.06 | 1.18 |
| B5 | ¹¹B | +2.35 ± 0.06 | 1.18 |
| B6 | ¹¹B | +2.34 ± 0.06 | 1.17 |
| Cu1 | ⁶³Cu | +59.1 ± 7.2 | 29.6 |
| Cu2 | ⁶³Cu | +58.4 ± 7.1 | 29.2 |
| Cu3 | ⁶³Cu | +58.4 ± 7.2 | 29.2 |
| Cu4 | ⁶³Cu | +56.6 ± 7.5 | 28.3 |
| Cu5 | ⁶³Cu | +57.8 ± 7.5 | 28.9 |
| Cu6 | ⁶³Cu | +59.0 ± 7.2 | 29.5 |
| Br1 | ⁷⁹Br | +343.2 ± 0.5 | 177.3 |
| Br2 | ⁷⁹Br | +351.5 ± 0.6 | 183.5 |
| Br3 | ⁷⁹Br | +349.4 ± 0.4 | 183.1 |
| Br4 | ⁷⁹Br | -140.2 ± 11.1 | 71.0 |
| Br5 | ⁷⁹Br | -174.4 ± 14.3 | 88.5 |
| Br6 | ⁷⁹Br | +350.7 ± 1.3 | 183.5 |
| Br7 | ⁷⁹Br | +345.9 ± 0.5 | 178.6 |
| Br8 | ⁷⁹Br | +346.5 ± 0.2 | 181.8 |
| Br9 | ⁷⁹Br | -142.2 ± 11.1 | 71.9 |
| Br10 | ⁷⁹Br | +84.5 ± 6.5 | 44.2 |
| Br11 | ⁷⁹Br | -169.8 ± 14.9 | 86.0 |
| Br12 | ⁷⁹Br | -170.4 ± 15.5 | 86.2 |
| Br13 | ⁷⁹Br | -175.2 ± 16.1 | 89.0 |
| Br14 | ⁷⁹Br | +83.6 ± 6.1 | 43.5 |
| Br15 | ⁷⁹Br | +344.8 ± 0.5 | 179.0 |
| Br16 | ⁷⁹Br | +349.5 ± 0.9 | 183.0 |
| Br17 | ⁷⁹Br | +347.0 ± 0.2 | 181.8 |
| Br18 | ⁷⁹Br | -140.4 ± 11.1 | 71.1 |
| Br19 | ⁷⁹Br | -179.1 ± 15.4 | 90.8 |
| Br20 | ⁷⁹Br | +351.4 ± 0.8 | 183.5 |
| Br21 | ⁷⁹Br | +346.8 ± 0.4 | 180.3 |
| Br22 | ⁷⁹Br | +346.4 ± 0.5 | 181.5 |
| Br23 | ⁷⁹Br | -140.2 ± 11.1 | 71.0 |
| Br24 | ⁷⁹Br | +85.3 ± 6.5 | 44.3 |
| Br25 | ⁷⁹Br | -172.9 ± 15.9 | 89.1 |
| Br26 | ⁷⁹Br | -166.0 ± 14.0 | 85.5 |
| Br27 | ⁷⁹Br | -175.4 ± 14.3 | 88.8 |
| Br28 | ⁷⁹Br | +85.6 ± 6.5 | 44.5 |
| Br29 | ⁷⁹Br | +348.5 ± 0.7 | 179.8 |
| Br30 | ⁷⁹Br | +351.4 ± 0.7 | 183.1 |
| Br31 | ⁷⁹Br | +346.9 ± 1.0 | 181.8 |
| Br32 | ⁷⁹Br | -142.3 ± 11.2 | 72.0 |
| Br33 | ⁷⁹Br | -173.3 ± 13.7 | 87.7 |
| Br34 | ⁷⁹Br | +349.6 ± 0.6 | 182.5 |
| Br35 | ⁷⁹Br | +345.4 ± 0.9 | 179.1 |
| Br36 | ⁷⁹Br | +348.0 ± 0.5 | 182.2 |
| Br37 | ⁷⁹Br | -140.8 ± 11.1 | 71.3 |
| Br38 | ⁷⁹Br | +84.3 ± 6.0 | 43.8 |
| Br39 | ⁷⁹Br | -175.2 ± 16.1 | 90.1 |
| Br40 | ⁷⁹Br | -175.0 ± 16.0 | 90.0 |
| Br41 | ⁷⁹Br | -171.3 ± 13.6 | 86.7 |
| Br42 | ⁷⁹Br | +85.2 ± 6.4 | 44.5 |

A contact field is the valence coupling A_tot and the core's A_1c together. The table's values are r²SCAN's, but for its last column. At Cu1 the field is (1.819 + (-6.901)) × 3.000 = -15.25 T. A negative field opposes the cell's net magnetic moment. Moments are those inside a sphere round each atom.

| Site | Moment (μB) | Valence part (T) | Core part (T) | Contact field (T) | Largest dipolar part (T) | Contact field in LAK (T) |
| --- | --- | --- | --- | --- | --- | --- |
| B1 | +0.000 | +0.02 | +0.00 | +0.02 ± <0.01 | +0.02 | +0.02 |
| B2 | +0.000 | +0.01 | +0.00 | +0.01 ± <0.01 | +0.02 | +0.01 |
| B3 | +0.001 | +0.05 | +0.00 | +0.05 ± 0.01 | +0.02 | +0.05 |
| B4 | +0.001 | +0.04 | +0.00 | +0.04 ± <0.01 | +0.02 | +0.04 |
| B5 | +0.000 | +0.01 | +0.00 | +0.01 ± <0.01 | +0.02 | +0.01 |
| B6 | +0.000 | +0.00 | +0.00 | +0.00 ± <0.01 | +0.02 | +0.00 |
| Cu1 | +0.565 | +5.46 | -20.70 | -15.25 ± 3.40 | -19.44 | -18.64 |
| Cu2 | +0.563 | +5.33 | -20.67 | -15.34 ± 3.39 | -19.40 | -18.73 |
| Cu3 | +0.562 | +5.35 | -20.64 | -15.29 ± 3.43 | -19.38 | -18.72 |
| Cu4 | +0.564 | +5.32 | -20.71 | -15.40 ± 3.37 | -19.45 | -18.76 |
| Cu5 | +0.565 | +5.45 | -20.72 | -15.26 ± 3.42 | -19.44 | -18.68 |
| Cu6 | +0.565 | +5.46 | -20.72 | -15.26 ± 3.42 | -19.45 | -18.68 |
| Br1 | +0.000 | +0.03 | +0.00 | +0.03 ± 0.02 | +0.07 | +0.05 |
| Br2 | +0.001 | +0.10 | +0.00 | +0.10 ± 0.09 | +0.13 | +0.19 |
| Br3 | +0.002 | +0.62 | +0.00 | +0.61 ± 0.19 | +0.25 | +0.81 |
| Br4 | +0.000 | +0.01 | +0.00 | +0.01 ± 0.01 | +0.03 | +0.01 |
| Br5 | +0.095 | +10.97 | -0.29 | +10.67 ± 4.45 | -10.27 | +15.12 |
| Br6 | +0.000 | +0.10 | +0.00 | +0.10 ± 0.07 | +0.11 | +0.16 |
| Br7 | +0.000 | +0.00 | +0.00 | +0.00 ± 0.03 | +0.03 | +0.03 |
| Br8 | +0.003 | +0.97 | -0.01 | +0.97 ± 0.28 | +0.50 | +1.25 |
| Br9 | +0.000 | +0.00 | +0.00 | +0.00 ± 0.01 | +0.02 | +0.01 |
| Br10 | +0.000 | +0.00 | +0.00 | +0.00 ± <0.01 | +0.02 | +0.00 |
| Br11 | +0.094 | +11.22 | -0.29 | +10.93 ± 4.28 | -10.04 | +15.22 |
| Br12 | +0.094 | +11.13 | -0.29 | +10.84 ± 4.36 | -10.13 | +15.19 |
| Br13 | +0.097 | +10.79 | -0.30 | +10.49 ± 4.47 | -10.52 | +14.96 |
| Br14 | +0.000 | +0.01 | +0.00 | +0.01 ± 0.01 | +0.02 | +0.00 |
| Br15 | +0.000 | +0.02 | +0.00 | +0.02 ± 0.04 | +0.06 | +0.05 |
| Br16 | +0.001 | +0.20 | +0.00 | +0.20 ± 0.17 | +0.27 | +0.37 |
| Br17 | +0.002 | +0.70 | +0.00 | +0.70 ± 0.19 | +0.32 | +0.88 |
| Br18 | +0.000 | +0.00 | +0.00 | +0.00 ± 0.01 | +0.03 | +0.01 |
| Br19 | +0.094 | +10.97 | -0.29 | +10.68 ± 4.37 | -10.24 | +15.05 |
| Br20 | +0.001 | +0.06 | +0.00 | +0.06 ± 0.11 | +0.13 | +0.17 |
| Br21 | +0.000 | +0.02 | +0.00 | +0.02 ± 0.04 | +0.06 | +0.06 |
| Br22 | +0.002 | +0.71 | +0.00 | +0.71 ± 0.22 | +0.25 | +0.92 |
| Br23 | +0.000 | +0.00 | +0.00 | +0.00 ± 0.01 | +0.02 | +0.01 |
| Br24 | +0.000 | +0.01 | +0.00 | +0.01 ± 0.01 | +0.03 | +0.00 |
| Br25 | +0.093 | +11.40 | -0.28 | +11.12 ± 4.22 | -10.01 | +15.34 |
| Br26 | +0.091 | +11.63 | -0.28 | +11.35 ± 4.25 | -9.83 | +15.60 |
| Br27 | +0.095 | +11.24 | -0.29 | +10.95 ± 4.42 | -10.23 | +15.37 |
| Br28 | +0.000 | +0.01 | +0.00 | +0.01 ± 0.01 | +0.03 | +0.00 |
| Br29 | +0.000 | +0.01 | +0.00 | +0.01 ± 0.03 | -0.03 | +0.04 |
| Br30 | +0.001 | +0.16 | +0.00 | +0.16 ± 0.13 | +0.16 | +0.29 |
| Br31 | +0.001 | +0.99 | +0.00 | +0.99 ± 0.21 | +0.16 | +1.20 |
| Br32 | +0.000 | +0.00 | +0.00 | +0.00 ± 0.01 | +0.02 | +0.00 |
| Br33 | +0.094 | +11.07 | -0.29 | +10.79 ± 4.39 | -10.17 | +15.17 |
| Br34 | +0.001 | +0.23 | +0.00 | +0.23 ± 0.16 | +0.24 | +0.39 |
| Br35 | +0.000 | +0.05 | +0.00 | +0.05 ± 0.03 | +0.07 | +0.07 |
| Br36 | +0.001 | +1.05 | +0.00 | +1.05 ± 0.28 | +0.16 | +1.33 |
| Br37 | +0.000 | +0.01 | +0.00 | +0.01 ± 0.01 | +0.03 | +0.01 |
| Br38 | +0.000 | +0.00 | +0.00 | +0.00 ± <0.01 | +0.02 | +0.00 |
| Br39 | +0.093 | +11.50 | -0.28 | +11.22 ± 4.29 | -10.00 | +15.51 |
| Br40 | +0.094 | +11.54 | -0.29 | +11.25 ± 4.30 | -10.06 | +15.55 |
| Br41 | +0.093 | +10.97 | -0.29 | +10.69 ± 4.33 | -10.09 | +15.02 |
| Br42 | +0.000 | +0.00 | +0.00 | +0.00 ± <0.01 | +0.02 | +0.00 |
| Pb1 | +0.000 | -0.02 | +0.00 | -0.02 ± 0.07 | +0.02 | +0.05 |
| Pb2 | +0.000 | -0.01 | +0.00 | -0.01 ± 0.04 | +0.02 | +0.04 |
| Pb3 | +0.000 | +0.01 | +0.00 | +0.01 ± 0.01 | +0.02 | +0.02 |
| Pb4 | +0.000 | +0.00 | +0.00 | +0.00 ± 0.02 | +0.02 | +0.03 |
| Pb5 | +0.000 | +0.00 | +0.00 | +0.00 ± 0.04 | +0.02 | +0.05 |
| Pb6 | +0.000 | +0.01 | +0.00 | +0.01 ± 0.04 | +0.03 | +0.05 |

### BBr3, a competing phase

Within 0.02 Å its space group is P63/m, and its cell of 8 atoms has these vectors in Å, which fix x, y and z: a₁ = (6.3977, 0.0000, 0.0000); a₂ = (-3.1988, 5.5405, 0.0000); a₃ = (0.0000, 0.0000, 6.7436). Each atom's number in VASP's tables for this cell (a supercell has its own), its site and its fractional coordinates are:

```
  1 B1    0.33333 0.66667 0.75000
  2 B1    0.66667 0.33333 0.25000
  3 Br1   0.04519 0.36151 0.75000
  4 Br1   0.68368 0.04519 0.25000
  5 Br1   0.36151 0.31633 0.25000
  6 Br1   0.63849 0.68368 0.75000
  7 Br1   0.31633 0.95481 0.75000
  8 Br1   0.95481 0.63849 0.25000
```

| Site | Atoms in the cell | Neighbours (within 1.2 times either atom's nearest, as they are or scaled by covalent radii, with no atom but hydrogen between; a cation among anions lists only those) |
| --- | --- | --- |
| B1 | 2 | 3 Br at 1.90 Å |
| Br1 | 6 | 1 B at 1.90 Å |

The main run is in r²SCAN, on a 4×4×4 mesh of k-points. Its settings, its last cycles and its gradients are:

```
ENCUT = 600
LASPH = True
EDIFF = 1.6e-06
ISMEAR = 0
SIGMA = 0.03
METAGGA = R2SCAN
LEFG = True

       N       E                     dE             d eps       ncg     rms          rms(c)
DAV:   6    -0.989440130193E+02   -0.73762E-05   -0.20666E-05   936   0.311E-02    0.459E-03
DAV:   7    -0.989440149145E+02   -0.18952E-05   -0.22816E-06   656   0.961E-03    0.965E-04
DAV:   8    -0.989440145466E+02    0.36794E-06   -0.29092E-07   648   0.529E-03
   1 F= -.98944015E+02 E0= -.98944015E+02  d E =-.645368E-23

Electric field gradients (V/A^2)
---------------------------------------------------------------------
 ion       V_xx      V_yy      V_zz      V_xy      V_xz      V_yz
---------------------------------------------------------------------
   1     -11.905   -11.905    23.811    -0.000     0.000     0.000
   2     -11.905   -11.906    23.811    -0.001    -0.000    -0.000
   3    -176.538   293.289  -116.750   329.677    -0.000    -0.000
   4    -109.676   226.427  -116.750  -368.279    -0.000     0.000
   5     461.340  -344.590  -116.750    38.603     0.000     0.000
   6     461.340  -344.590  -116.750    38.603    -0.000    -0.000
   7    -109.677   226.427  -116.751  -368.279    -0.000    -0.000
   8    -176.539   293.289  -116.750   329.677     0.000     0.000
```

For an error bar it is repeated in LAK, on a 4×4×4 mesh of k-points. Its settings, its last cycles and its gradients are:

```
ENCUT = 600
LASPH = True
EDIFF = 1.6e-06
ISMEAR = 0
SIGMA = 0.03
METAGGA = LAK
LEFG = True

       N       E                     dE             d eps       ncg     rms          rms(c)
DAV:   6     0.861597936142E+02   -0.27117E-04   -0.79306E-05   992   0.651E-02    0.157E-02
DAV:   7     0.861597717199E+02   -0.21894E-04   -0.36757E-05   920   0.383E-02    0.537E-03
DAV:   8     0.861597721675E+02    0.44767E-06   -0.15959E-06   680   0.120E-02
   1 F= 0.86159772E+02 E0= 0.86159772E+02  d E =-.884228E-18

Electric field gradients (V/A^2)
---------------------------------------------------------------------
 ion       V_xx      V_yy      V_zz      V_xy      V_xz      V_yz
---------------------------------------------------------------------
   1     -12.193   -12.193    24.386    -0.000     0.000     0.000
   2     -12.193   -12.193    24.386    -0.001    -0.000    -0.000
   3    -173.918   293.395  -119.477   328.115    -0.000    -0.000
   4    -107.589   227.066  -119.478  -366.409     0.000     0.000
   5     460.722  -341.245  -119.477    38.296     0.000     0.000
   6     460.723  -341.245  -119.478    38.295    -0.000    -0.000
   7    -107.589   227.067  -119.478  -366.409    -0.000    -0.000
   8    -173.918   293.396  -119.478   328.115     0.000     0.000
```

At Br1, atom 3 of the table, the tensor's principal values are -116.75, -346.43 and 463.19 V/Å². As 1 V/Å² is 10²⁰ V/m², Vzz = 46.319×10²¹ V/m², and η = |-11.675 − (-34.643)|/46.319 = 0.50. Its coupling is C_Q = eQVzz/h = 0.02418 × (308.7) × (46.319) = 345.737 MHz.

| Site | Atoms | Vzz (10²¹ V/m²) | η |
| --- | --- | --- | --- |
| B1 | 2 | +2.381 ± 0.058 | 0.00 ± <0.01 |
| Br1 | 6 | +46.319 ± 0.064 | 0.50 ± 0.01 |

| Site | Nucleus | C_Q (MHz) | Lines with no applied or hyperfine field (MHz) |
| --- | --- | --- | --- |
| B1 | ¹¹B | +2.34 ± 0.06 | 1.17 |
| Br1 | ⁷⁹Br | +345.7 ± 0.5 | 179.8 |

### PbBr2, a competing phase

Within 0.02 Å its space group is Pnma, and its cell of 12 atoms has these vectors in Å, which fix x, y and z: a₁ = (0.0000, -4.7358, 0.0000); a₂ = (-8.0114, 0.0000, 0.0000); a₃ = (0.0000, 0.0000, -9.5835). Each atom's number in VASP's tables for this cell (a supercell has its own), its site and its fractional coordinates are:

```
  1 Br1   0.75000 0.48316 0.83819
  2 Br1   0.25000 0.51684 0.16181
  3 Br1   0.75000 0.98316 0.66181
  4 Br1   0.25000 0.01684 0.33819
  5 Br2   0.25000 0.64194 0.57937
  6 Br2   0.75000 0.35806 0.42063
  7 Br2   0.25000 0.14194 0.92063
  8 Br2   0.75000 0.85806 0.07937
  9 Pb1   0.75000 0.26567 0.08921
 10 Pb1   0.25000 0.73433 0.91079
 11 Pb1   0.75000 0.76567 0.41079
 12 Pb1   0.25000 0.23433 0.58921
```

| Site | Atoms in the cell | Neighbours (within 1.2 times either atom's nearest, as they are or scaled by covalent radii, with no atom but hydrogen between; a cation among anions lists only those) |
| --- | --- | --- |
| Br1 | 4 | 3 Pb at 2.97–3.18 Å |
| Br2 | 4 | 4 Pb at 3.03–3.27 Å; 2 Br at 3.62 Å |
| Pb1 | 4 | 7 Br at 2.97–3.27 Å |

The main run is in r²SCAN, on a 5×3×3 mesh of k-points. Its settings, its last cycles and its gradients are:

```
ENCUT = 600
LASPH = True
EDIFF = 2.4e-06
ISMEAR = 0
SIGMA = 0.03
METAGGA = R2SCAN
LEFG = True

       N       E                     dE             d eps       ncg     rms          rms(c)
DAV:   7    -0.343019724023E+03    0.56190E-05   -0.23123E-05  2016   0.579E-02    0.470E-03
DAV:   8    -0.343019728421E+03   -0.43977E-05   -0.94308E-06  1224   0.142E-02    0.186E-03
DAV:   9    -0.343019728747E+03   -0.32594E-06   -0.60816E-07   864   0.122E-02
   1 F= -.34301973E+03 E0= -.34301973E+03  d E =-.267266E-52

Electric field gradients (V/A^2)
---------------------------------------------------------------------
 ion       V_xx      V_yy      V_zz      V_xy      V_xz      V_yz
---------------------------------------------------------------------
   1      10.518   -12.409     1.891    -0.000   -48.081    -0.000
   2      10.518   -12.409     1.891    -0.000   -48.081     0.000
   3      10.518   -12.409     1.891    -0.000    48.081    -0.000
   4      10.518   -12.409     1.891    -0.000    48.081     0.000
   5     -50.901    34.882    16.019     0.000   -51.889     0.000
   6     -50.901    34.882    16.019     0.000   -51.889    -0.000
   7     -50.901    34.882    16.019     0.000    51.889    -0.000
   8     -50.901    34.882    16.019     0.000    51.889     0.000
   9      38.579    -2.781   -35.798    -0.000    24.808     0.000
  10      38.579    -2.781   -35.798    -0.000    24.808    -0.000
  11      38.579    -2.781   -35.798    -0.000   -24.808     0.000
  12      38.579    -2.781   -35.798     0.000   -24.808     0.000
```

For an error bar it is repeated in LAK, on a 5×3×3 mesh of k-points. Its settings, its last cycles and its gradients are:

```
ENCUT = 600
LASPH = True
EDIFF = 2.4e-06
ISMEAR = 0
SIGMA = 0.03
METAGGA = LAK
LEFG = True

       N       E                     dE             d eps       ncg     rms          rms(c)
DAV:   7     0.343828911326E+03    0.12960E-04   -0.92064E-05  2432   0.792E-02    0.119E-02
DAV:   8     0.343828908426E+03   -0.29001E-05   -0.21514E-05  1560   0.236E-02    0.585E-03
DAV:   9     0.343828909422E+03    0.99632E-06   -0.18383E-06   864   0.163E-02
   1 F= 0.34382891E+03 E0= 0.34382891E+03  d E =-.257456-114

Electric field gradients (V/A^2)
---------------------------------------------------------------------
 ion       V_xx      V_yy      V_zz      V_xy      V_xz      V_yz
---------------------------------------------------------------------
   1       9.532   -13.609     4.077    -0.000   -45.244    -0.000
   2       9.532   -13.609     4.077     0.000   -45.244     0.000
   3       9.532   -13.609     4.077    -0.000    45.244    -0.000
   4       9.532   -13.609     4.077     0.000    45.244     0.000
   5     -48.560    35.098    13.462     0.000   -48.765     0.000
   6     -48.560    35.098    13.462     0.000   -48.765    -0.000
   7     -48.560    35.098    13.462     0.000    48.765     0.000
   8     -48.560    35.098    13.462     0.000    48.765     0.000
   9      39.023    -0.057   -38.966    -0.000    27.025     0.000
  10      39.023    -0.057   -38.966    -0.000    27.025    -0.000
  11      39.023    -0.057   -38.966    -0.000   -27.025    -0.000
  12      39.023    -0.057   -38.966     0.000   -27.025    -0.000
```

At Br2, atom 5 of the table, the tensor's principal values are 34.88, 44.30 and -79.18 V/Å². As 1 V/Å² is 10²⁰ V/m², Vzz = -7.918×10²¹ V/m², and η = |3.488 − (4.430)|/7.918 = 0.12. Its coupling is C_Q = eQVzz/h = 0.02418 × (308.7) × (-7.918) = -59.105 MHz.

| Site | Atoms | Vzz (10²¹ V/m²) | η |
| --- | --- | --- | --- |
| Br1 | 4 | +5.448 ± 0.235 | 0.54 ± 0.07 |
| Br2 | 4 | -7.918 ± 0.384 | 0.12 ± 0.05 |
| Pb1 | 4 | +4.609 ± 0.138 | 0.88 ± 0.12 |

| Site | Nucleus | C_Q (MHz) | Lines with no applied or hyperfine field (MHz) |
| --- | --- | --- | --- |
| Br1 | ⁷⁹Br | +40.7 ± 1.8 | 21.3 |
| Br2 | ⁷⁹Br | -59.1 ± 2.9 | 29.6 |

### CuBr2, a competing phase

Within 0.02 Å its space group is C2/m, and its cell of 3 atoms has these vectors in Å, which fix x, y and z: a₁ = (0.0000, -3.5036, 0.0000); a₂ = (-3.5380, 1.7518, -0.0386); a₃ = (-0.2576, 1.7518, -6.1209). Each atom's number in VASP's tables for this cell (a supercell has its own), its site and its fractional coordinates are:

```
  1 Cu1   0.00000 0.00000 0.00000
  2 Br1   0.72397 0.20888 0.23906
  3 Br1   0.27603 0.79112 0.76094
```

| Site | Atoms in the cell | Neighbours (within 1.2 times either atom's nearest, as they are or scaled by covalent radii, with no atom but hydrogen between; a cation among anions lists only those) |
| --- | --- | --- |
| Cu1 | 1 | 4 Br at 2.42 Å |
| Br1 | 2 | 2 Cu at 2.42 Å |

The main run is in r²SCAN+U, on a 8×7×4 mesh of k-points. Its settings, its last cycles and its gradients are:

```
ENCUT = 600
LASPH = True
EDIFF = 6e-07
ISMEAR = 0
SIGMA = 0.03
ISPIN = 2
LDAU = True
LDAUL = 2 -1
LDAUU = 3.1 0.0
METAGGA = R2SCAN
LEFG = True
LHYPERFINE = True
NGYROMAG = 1 1

       N       E                     dE             d eps       ncg     rms          rms(c)
DAV:  16    -0.375893729181E+02    0.22935E-04   -0.46799E-05 16888   0.183E-01    0.947E-03
DAV:  17    -0.375893720154E+02    0.90276E-06   -0.62327E-06 17504   0.119E-01    0.302E-03
DAV:  18    -0.375893720200E+02   -0.46166E-08   -0.34786E-07  8672   0.223E-02
   1 F= -.37589372E+02 E0= -.37589372E+02  d E =-.116163E-16  mag=     1.0000

Electric field gradients (V/A^2)
---------------------------------------------------------------------
 ion       V_xx      V_yy      V_zz      V_xy      V_xz      V_yz
---------------------------------------------------------------------
   1     -83.665    62.251    21.414    -0.017    80.934    -0.001
   2    -140.102   138.513     1.589     0.000   125.574    -0.000
   3    -140.102   138.513     1.589     0.000   125.574    -0.000
```

For an error bar it is repeated in LAK+U, on a 8×7×4 mesh of k-points. Its settings, its last cycles and its gradients are:

```
ENCUT = 600
LASPH = True
EDIFF = 6e-07
ISMEAR = 0
SIGMA = 0.03
ISPIN = 2
LDAU = True
LDAUL = 2 -1
LDAUU = 3.1 0.0
METAGGA = LAK
LEFG = True
LHYPERFINE = True
NGYROMAG = 1 1

       N       E                     dE             d eps       ncg     rms          rms(c)
DAV:  20     0.459388134027E+02    0.32966E-05   -0.19518E-07  7832   0.168E-02    0.794E-04
DAV:  21     0.459388125369E+02   -0.86588E-06   -0.14256E-07  7488   0.110E-02    0.600E-04
DAV:  22     0.459388131260E+02    0.58917E-06   -0.12063E-07  6816   0.104E-02
   1 F= 0.45938813E+02 E0= 0.45938813E+02  d E =-.109028E-24  mag=     1.0000

Electric field gradients (V/A^2)
---------------------------------------------------------------------
 ion       V_xx      V_yy      V_zz      V_xy      V_xz      V_yz
---------------------------------------------------------------------
   1     -91.771    68.811    22.960    -0.018    89.079    -0.001
   2    -131.303   135.109    -3.806     0.000   115.077    -0.000
   3    -131.303   135.109    -3.806     0.000   115.077    -0.000
```

In r²SCAN, every nucleus was given a gyromagnetic ratio of 1 MHz/T, so a coupling in MHz, times half of the cell's moment of 1.000 μB, is a field in tesla.

```
Fermi contact (isotropic) hyperfine coupling parameter (MHz)
 -------------------------------------------------------------
  ion      A_pw      A_1PS     A_1AE     A_1c      A_tot
 -------------------------------------------------------------
   1      21.085    21.069    11.907   -41.691    11.923
   2      -0.772    -0.808    21.821    -0.580    21.857
   3      -0.772    -0.808    21.821    -0.580    21.857

Dipolar hyperfine coupling parameters (MHz)
 ---------------------------------------------------------------------
  ion      A_xx      A_yy      A_zz      A_xy      A_xz      A_yz
 ---------------------------------------------------------------------
   1     -25.795    19.652     6.143     0.000    24.695    -0.000
   2     -12.472     8.406     4.065    -0.000    13.083    -0.000
   3     -12.472     8.406     4.065    -0.000    13.083    -0.000
```

In LAK, every nucleus was given a gyromagnetic ratio of 1 MHz/T, so a coupling in MHz, times half of the cell's moment of 1.000 μB, is a field in tesla.

```
Fermi contact (isotropic) hyperfine coupling parameter (MHz)
 -------------------------------------------------------------
  ion      A_pw      A_1PS     A_1AE     A_1c      A_tot
 -------------------------------------------------------------
   1      23.114    23.084     9.221   -45.798     9.251
   2      -0.784    -0.741    30.717    -0.457    30.673
   3      -0.784    -0.741    30.717    -0.457    30.673

Dipolar hyperfine coupling parameters (MHz)
 ---------------------------------------------------------------------
  ion      A_xx      A_yy      A_zz      A_xy      A_xz      A_yz
 ---------------------------------------------------------------------
   1     -26.939    20.525     6.414     0.000    25.794     0.000
   2     -11.543     8.540     3.002    -0.000    11.589    -0.000
   3     -11.543     8.540     3.002    -0.000    11.589    -0.000
```

At Br1, atom 2 of the table, the tensor's principal values are 74.92, 138.51 and -213.44 V/Å². As 1 V/Å² is 10²⁰ V/m², Vzz = -21.344×10²¹ V/m², and η = |7.492 − (13.851)|/21.344 = 0.30. Its coupling is C_Q = eQVzz/h = 0.02418 × (308.7) × (-21.344) = -159.316 MHz.

| Site | Atoms | Vzz (10²¹ V/m²) | η |
| --- | --- | --- | --- |
| Cu1 | 1 | -12.762 ± 1.274 | 0.02 ± <0.01 |
| Br1 | 2 | -21.344 ± 1.433 | 0.30 ± 0.06 |

| Site | Nucleus | C_Q (MHz) | Lines with no applied or hyperfine field (MHz) |
| --- | --- | --- | --- |
| Cu1 | ⁶³Cu | +67.9 ± 6.8 | 33.9 |
| Br1 | ⁷⁹Br | -159.3 ± 10.7 | 80.8 |

A contact field is the valence coupling A_tot and the core's A_1c together. The table's values are r²SCAN's, but for its last column. At Cu1 the field is (11.923 + (-41.691)) × 0.500 = -14.88 T. A negative field opposes the cell's net magnetic moment. Moments are those inside a sphere round each atom.

| Site | Moment (μB) | Valence part (T) | Core part (T) | Contact field (T) | Largest dipolar part (T) | Contact field in LAK (T) |
| --- | --- | --- | --- | --- | --- | --- |
| Cu1 | +0.570 | +5.96 | -20.85 | -14.88 ± 3.39 | -19.62 | -18.27 |
| Br1 | +0.157 | +10.93 | -0.29 | +10.64 ± 4.47 | -9.84 | +15.11 |

### Pictures

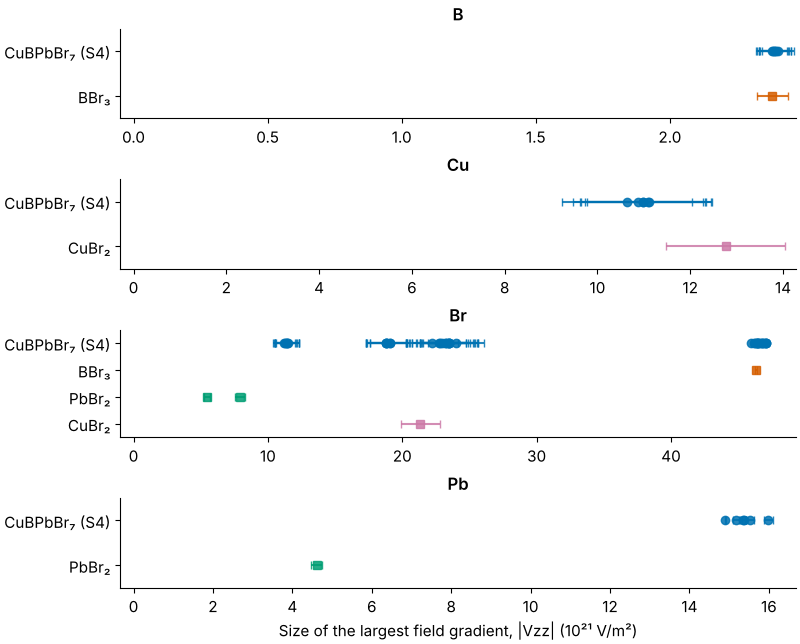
The size of the largest principal field gradient, |Vzz|, at each site of CuBPbBr7 (S4), as circles, and of its competing phases, as squares, in VASP's r²SCAN+U. A bar is the change to LAK. Each element has its own scale.

### Wall times

Each is the whole time from the start to the converged result. Like runs can differ several times over from one machine to another.

```
VASP, r²SCAN+U, field gradients and hyperfine couplings, CuBPbBr7 (S4), 60 atoms, 600 eV, 6×2×1 k-points: 40.0 min on 60 virtual CPU cores (AMD EPYC)
VASP, LAK+U, field gradients and hyperfine couplings, CuBPbBr7 (S4), 60 atoms, 600 eV, 6×2×1 k-points: 38.6 min on 60 virtual CPU cores (AMD EPYC)
VASP, r²SCAN+U, field gradients and hyperfine couplings with parallel spins, CuBPbBr7 (S4), 60 atoms, 600 eV, 6×2×1 k-points: 58.8 min on 60 virtual CPU cores (AMD EPYC)
VASP, LAK+U, field gradients and hyperfine couplings with parallel spins, CuBPbBr7 (S4), 60 atoms, 600 eV, 6×2×1 k-points: 36.6 min on 60 virtual CPU cores (AMD EPYC)
VASP, r²SCAN, field gradients, BBr3, 8 atoms, 600 eV, 4×4×4 k-points: 0.72 min on 16 virtual CPU cores (AMD EPYC)
VASP, LAK, field gradients, BBr3, 8 atoms, 600 eV, 4×4×4 k-points: 0.57 min on 16 virtual CPU cores (AMD EPYC)
VASP, r²SCAN, field gradients, PbBr2, 12 atoms, 600 eV, 5×3×3 k-points: 1.3 min on 16 virtual CPU cores (AMD EPYC)
VASP, LAK, field gradients, PbBr2, 12 atoms, 600 eV, 5×3×3 k-points: 0.57 min on 16 virtual CPU cores (AMD EPYC)
VASP, r²SCAN+U, field gradients and hyperfine couplings with parallel spins, CuBr2, 3 atoms, 600 eV, 8×7×4 k-points: 2.8 min on 16 virtual CPU cores (Intel(R) Xeon(R) Processor @ 2.80GHz)
VASP, LAK+U, field gradients and hyperfine couplings with parallel spins, CuBr2, 3 atoms, 600 eV, 8×7×4 k-points: 3.7 min on 16 virtual CPU cores (AMD EPYC)
```

Further known sources of error: the PAW files or their frozen cores.

## Valence photoemission of CuBPbBr7, polymorph S4

An X-ray ejects a valence electron from close to a nucleus, where its orbital is much as in the free atom. So the spectrum is the density of filled states, with each element's s, p, d and f parts weighted by that atomic shell's cross-section: I(E) = Σ (σ/s) × D(E), with s the share that is explained below. The weights fall at different rates as the photons harden, so two photon energies tell the orbitals apart.

The states are from r²SCAN+U, at a cutoff of 500 eV, on the structure that r²SCAN+rVV10 relaxed, and are repeated in LAK, a meta-GGA of another design, for an error bar. Their energies are Kohn–Sham levels, which put localised bands at too small a binding energy. Spin–orbit splitting, satellites, lifetimes and the angle of emission are left out. Spectra are broadened to 0.6 eV at half height.

A cross-section is for a whole electron, while D(E) counts only the part of each state that lies inside the atoms' spheres. So each cross-section is divided by the share of the free atom's orbital that lies inside the same sphere. That is rough where the share is small, as for a cation's empty outer shells.

Nothing bound by more than 34 eV is shown.

Polymorph S4 has the space group P1 and 60 atoms in its cell.

Spins in S4 are collinear and opposed, the lowest order found in this cell; in CuBr2 are parallel (ferromagnetic), as relaxed, which need not be the lowest order. The atoms of S4 stay where they were relaxed with parallel spins, and ± leaves out relaxing them again. U − J is 3.1 eV on Cu (set by HSE06's moment), in r²SCAN and LAK alike. The orbitals' filling isn't controlled, so a shell that can be filled in several ways need not be in the lowest, or in the same one in every run.

For reference, BBr3, PbBr2 and CuBr2 are relaxed in the same way and put through the same calculation. They made up the lowest mixture of competing phases at 0 K in the learned potential of the structure search. DFT may favour another mixture, so a sample that split could hold other phases, with other spectra.

The cross-sections are calculated for free atoms in their ground configurations, in the Hartree–Fock–Slater model, without relativity. For each electron of a shell l they are σ = (4π²αω/3)[l R(l − 1)² + (l + 1) R(l + 1)²]/(2l + 1), with R the radial dipole integral to the continuum. Each orbital is given the cross-section of the element's outermost shell of that kind. Where the filled s or p shell beneath is in the valence too, states within 6 eV of that deep band's peak are given the deep shell's cross-section instead. A d or f part with no such shell in the valence is mostly the neighbours' tails, and gets no weight.

| Shell | Level in the free atom (eV) | Barns per electron at 1.5 keV | Barns per electron at 6 keV | Radius set for the sphere (Å) | Share inside it |
| --- | --- | --- | --- | --- | --- |
| B 2s | -12.6 | 146 | 2.13 | 0.85 | 0.422 |
| B 2p | -6.7 | 2.68 | 0.00998 | 0.85 | 0.358 |
| Cu 4s | -6.9 | 288 | 15.4 | 1.32 | 0.382 |
| Cu 4p | -3.4 | 62.2 | 1.28 | 1.32 | 0.0978 |
| Cu 3d | -10.2 | 784 | 3.57 | 1.32 | 0.975 |
| Br 4s | -23.4 | 1240 | 75.1 | 1.2 | 0.854 |
| Br 4p | -11.2 | 868 | 23.5 | 1.2 | 0.684 |
| Pb 6s | -12.1 | 567 | 44.1 | 1.45 | 0.658 |
| Pb 6p | -5.8 | 339 | 24.6 | 1.45 | 0.385 |
| Pb 5d | -30.8 | 3830 | 153 | 1.45 | 0.992 |

### CuBPbBr7, polymorph S4

In r²SCAN+U, on a 6×2×2 mesh, the highest filled level is at -0.4805 eV. The settings and the last cycles are below, and then, as a sample of VASP's projections, those of the highest filled band of spin up at the first k-point. The atoms are 6 B, 6 Cu, 42 Br, 6 Pb, in that order.

```
ENCUT = 500
ISMEAR = 0
SIGMA = 0.03
ISPIN = 2
LDAU = True
LDAUL = -1 2 -1 -1
LDAUU = 0.0 3.1 0.0 0.0
METAGGA = R2SCAN
LORBIT = 1
RWIGS = 0.85 1.32 1.2 1.45

       N       E                     dE             d eps       ncg     rms          rms(c)
DAV:  19    -0.103562555853E+04    0.87602E-04   -0.13173E-04 18840   0.182E-01    0.148E-02
DAV:  20    -0.103562554829E+04    0.10239E-04   -0.44544E-04 24435   0.128E-01
   1 F= -.10356255E+04 E0= -.10356255E+04  d E =-.224134E-17  mag=     1.9990

band   262 # energy   -0.48103054 # occ.  1.00000000
ion      s     py     pz     px    dxy    dyz    dz2    dxz  x2-y2  fy3x2   fxyz   fyz2    fz3   fxz2   fzx2    fx3    tot
    1  0.000  0.000  0.000  0.000  0.000  0.000  0.000  0.000  0.000  0.000  0.000  0.000  0.000  0.000  0.000  0.000  0.000
    2  0.000  0.000  0.000  0.000  0.000  0.000  0.000  0.000  0.000  0.000  0.000  0.000  0.000  0.000  0.000  0.000  0.000
    3  0.000  0.000  0.000  0.000  0.000  0.000  0.000  0.000  0.000  0.000  0.000  0.000  0.000  0.000  0.000  0.000  0.000
    4  0.000  0.000  0.000  0.000  0.000  0.000  0.000  0.000  0.000  0.000  0.000  0.000  0.000  0.000  0.000  0.000  0.000
    5  0.000  0.000  0.000  0.000  0.000  0.000  0.000  0.000  0.000  0.000  0.000  0.000  0.000  0.000  0.000  0.000  0.000
    6  0.000  0.000  0.000  0.000  0.000  0.000  0.000  0.000  0.000  0.000  0.000  0.000  0.000  0.000  0.000  0.000  0.000
    7  0.000  0.000  0.000  0.000  0.000  0.000  0.000  0.000  0.000  0.000  0.000  0.000  0.000  0.000  0.000  0.000  0.000
    8  0.000  0.000  0.000  0.000  0.000  0.000  0.000  0.000  0.000  0.000  0.000  0.000  0.000  0.000  0.000  0.000  0.000
    9  0.000  0.000  0.000  0.000  0.000  0.000  0.000  0.000  0.000  0.000  0.000  0.000  0.000  0.000  0.000  0.000  0.001
   10  0.000  0.000  0.000  0.000  0.000  0.000  0.000  0.000  0.000  0.000  0.000  0.000  0.000  0.000  0.000  0.000  0.000
   11  0.000  0.000  0.000  0.000  0.000  0.000  0.000  0.000  0.000  0.000  0.000  0.000  0.000  0.000  0.000  0.000  0.000
   12  0.000  0.000  0.000  0.000  0.000  0.000  0.000  0.000  0.000  0.000  0.000  0.000  0.000  0.000  0.000  0.000  0.001
   13  0.000  0.008  0.001  0.000  0.000  0.000  0.000  0.000  0.000  0.000  0.000  0.000  0.000  0.000  0.000  0.000  0.009
   14  0.000  0.000  0.001  0.000  0.000  0.000  0.000  0.000  0.000  0.000  0.000  0.000  0.000  0.000  0.000  0.000  0.001
   15  0.000  0.000  0.000  0.000  0.000  0.000  0.000  0.000  0.000  0.000  0.000  0.000  0.000  0.000  0.000  0.000  0.001
   16  0.000  0.061  0.002  0.000  0.000  0.000  0.000  0.000  0.000  0.000  0.000  0.000  0.000  0.000  0.000  0.000  0.063
   17  0.000  0.000  0.000  0.000  0.000  0.000  0.000  0.000  0.000  0.000  0.000  0.000  0.000  0.000  0.000  0.000  0.000
   18  0.000  0.000  0.001  0.000  0.000  0.000  0.000  0.000  0.000  0.000  0.000  0.000  0.000  0.000  0.000  0.000  0.001
   19  0.000  0.010  0.001  0.000  0.000  0.000  0.000  0.000  0.000  0.000  0.000  0.000  0.000  0.000  0.000  0.000  0.010
   20  0.000  0.000  0.001  0.000  0.000  0.000  0.000  0.000  0.000  0.000  0.000  0.000  0.000  0.000  0.000  0.000  0.001
   21  0.000  0.037  0.002  0.000  0.000  0.000  0.000  0.000  0.000  0.000  0.000  0.000  0.000  0.000  0.000  0.000  0.039
   22  0.000  0.000  0.020  0.000  0.000  0.000  0.000  0.000  0.000  0.000  0.000  0.000  0.000  0.000  0.000  0.000  0.020
   23  0.000  0.000  0.000  0.000  0.000  0.000  0.000  0.000  0.000  0.000  0.000  0.000  0.000  0.000  0.000  0.000  0.001
   24  0.000  0.000  0.000  0.000  0.000  0.000  0.000  0.000  0.000  0.000  0.000  0.000  0.000  0.000  0.000  0.000  0.001
   25  0.000  0.000  0.000  0.000  0.000  0.000  0.000  0.000  0.000  0.000  0.000  0.000  0.000  0.000  0.000  0.000  0.001
   26  0.000  0.003  0.035  0.000  0.000  0.000  0.000  0.000  0.000  0.000  0.000  0.000  0.000  0.000  0.000  0.000  0.038
   27  0.000  0.018  0.001  0.002  0.000  0.000  0.000  0.000  0.000  0.000  0.000  0.000  0.000  0.000  0.000  0.000  0.020
   28  0.000  0.000  0.002  0.000  0.000  0.000  0.000  0.000  0.000  0.000  0.000  0.000  0.000  0.000  0.000  0.000  0.003
   29  0.000  0.000  0.000  0.000  0.000  0.000  0.000  0.000  0.000  0.000  0.000  0.000  0.000  0.000  0.000  0.000  0.000
   30  0.000  0.052  0.008  0.000  0.000  0.000  0.000  0.000  0.000  0.000  0.000  0.000  0.000  0.000  0.000  0.000  0.060
   31  0.000  0.000  0.000  0.000  0.000  0.000  0.000  0.000  0.000  0.000  0.000  0.000  0.000  0.000  0.000  0.000  0.000
   32  0.000  0.000  0.003  0.000  0.000  0.000  0.000  0.000  0.000  0.000  0.000  0.000  0.000  0.000  0.000  0.000  0.003
   33  0.000  0.020  0.001  0.002  0.000  0.000  0.000  0.000  0.000  0.000  0.000  0.000  0.000  0.000  0.000  0.000  0.023
   34  0.000  0.001  0.000  0.000  0.000  0.000  0.000  0.000  0.000  0.000  0.000  0.000  0.000  0.000  0.000  0.000  0.001
   35  0.000  0.072  0.014  0.000  0.000  0.000  0.000  0.000  0.000  0.000  0.000  0.000  0.000  0.000  0.000  0.000  0.086
   36  0.000  0.004  0.025  0.000  0.000  0.000  0.000  0.000  0.000  0.000  0.000  0.000  0.000  0.000  0.000  0.000  0.029
   37  0.000  0.000  0.000  0.000  0.000  0.000  0.000  0.000  0.000  0.000  0.000  0.000  0.000  0.000  0.000  0.000  0.001
   38  0.000  0.000  0.000  0.000  0.000  0.000  0.000  0.000  0.000  0.000  0.000  0.000  0.000  0.000  0.000  0.000  0.001
   39  0.000  0.000  0.000  0.000  0.000  0.000  0.000  0.000  0.000  0.000  0.000  0.000  0.000  0.000  0.000  0.000  0.000
   40  0.000  0.002  0.018  0.000  0.000  0.000  0.000  0.000  0.000  0.000  0.000  0.000  0.000  0.000  0.000  0.000  0.020
   41  0.000  0.009  0.001  0.000  0.000  0.000  0.000  0.000  0.000  0.000  0.000  0.000  0.000  0.000  0.000  0.000  0.010
   42  0.000  0.000  0.002  0.000  0.000  0.000  0.000  0.000  0.000  0.000  0.000  0.000  0.000  0.000  0.000  0.000  0.002
   43  0.000  0.000  0.001  0.000  0.000  0.000  0.000  0.000  0.000  0.000  0.000  0.000  0.000  0.000  0.000  0.000  0.002
   44  0.000  0.034  0.002  0.000  0.000  0.000  0.000  0.000  0.000  0.000  0.000  0.000  0.000  0.000  0.000  0.000  0.036
   45  0.000  0.000  0.000  0.000  0.000  0.000  0.000  0.000  0.000  0.000  0.000  0.000  0.000  0.000  0.000  0.000  0.001
   46  0.000  0.000  0.002  0.000  0.000  0.000  0.000  0.000  0.000  0.000  0.000  0.000  0.000  0.000  0.000  0.000  0.003
   47  0.000  0.010  0.000  0.001  0.000  0.000  0.000  0.000  0.000  0.000  0.000  0.000  0.000  0.000  0.000  0.000  0.011
   48  0.000  0.000  0.001  0.000  0.000  0.000  0.000  0.000  0.000  0.000  0.000  0.000  0.000  0.000  0.000  0.000  0.002
   49  0.000  0.048  0.001  0.000  0.000  0.000  0.000  0.000  0.000  0.000  0.000  0.000  0.000  0.000  0.000  0.000  0.049
   50  0.000  0.001  0.023  0.000  0.000  0.000  0.000  0.000  0.000  0.000  0.000  0.000  0.000  0.000  0.000  0.000  0.024
   51  0.000  0.000  0.000  0.001  0.000  0.000  0.000  0.000  0.000  0.000  0.000  0.000  0.000  0.000  0.000  0.000  0.001
   52  0.000  0.000  0.000  0.000  0.000  0.000  0.000  0.000  0.000  0.000  0.000  0.000  0.000  0.000  0.000  0.000  0.001
   53  0.000  0.001  0.000  0.000  0.000  0.000  0.000  0.000  0.000  0.000  0.000  0.000  0.000  0.000  0.000  0.000  0.001
   54  0.000  0.000  0.018  0.000  0.000  0.000  0.000  0.000  0.000  0.000  0.000  0.000  0.000  0.000  0.000  0.000  0.018
   55  0.006  0.000  0.000  0.000  0.000  0.000  0.000  0.000  0.000  0.000  0.000  0.000  0.000  0.000  0.000  0.000  0.007
   56  0.010  0.001  0.000  0.000  0.000  0.000  0.000  0.000  0.000  0.000  0.000  0.000  0.000  0.000  0.000  0.000  0.011
   57  0.019  0.001  0.000  0.000  0.000  0.000  0.000  0.000  0.001  0.000  0.000  0.000  0.000  0.000  0.000  0.000  0.021
   58  0.012  0.000  0.000  0.000  0.000  0.000  0.000  0.000  0.000  0.000  0.000  0.000  0.000  0.000  0.000  0.000  0.014
   59  0.006  0.000  0.000  0.000  0.000  0.000  0.000  0.000  0.000  0.000  0.000  0.000  0.000  0.000  0.000  0.000  0.007
   60  0.006  0.000  0.000  0.000  0.000  0.000  0.000  0.000  0.000  0.000  0.000  0.000  0.000  0.000  0.000  0.000  0.007
tot    0.060  0.393  0.191  0.010  0.000  0.001  0.000  0.000  0.004  0.000  0.000  0.000  0.000  0.000  0.000  0.000  0.661
```

In LAK+U, on a 6×2×2 mesh, the highest filled level is at -0.4233 eV. The settings and the last cycles are below, and then, as a sample of VASP's projections, those of the highest filled band of spin up at the first k-point. The atoms are 6 B, 6 Cu, 42 Br, 6 Pb, in that order.

```
ENCUT = 500
ISMEAR = 0
SIGMA = 0.03
ISPIN = 2
LDAU = True
LDAUL = -1 2 -1 -1
LDAUU = 0.0 3.1 0.0 0.0
METAGGA = LAK
LORBIT = 1
RWIGS = 0.85 1.32 1.2 1.45

       N       E                     dE             d eps       ncg     rms          rms(c)
DAV:  18     0.105128524481E+04    0.20201E-03   -0.10017E-04 18735   0.224E-01    0.232E-02
DAV:  19     0.105128523981E+04   -0.50018E-05   -0.59084E-04 26625   0.168E-01
   1 F= 0.10512852E+04 E0= 0.10512852E+04  d E =-.387197-132  mag=     1.9991

band   262 # energy   -0.42401117 # occ.  1.00000000
ion      s     py     pz     px    dxy    dyz    dz2    dxz  x2-y2  fy3x2   fxyz   fyz2    fz3   fxz2   fzx2    fx3    tot
    1  0.000  0.000  0.000  0.000  0.000  0.000  0.000  0.000  0.000  0.000  0.000  0.000  0.000  0.000  0.000  0.000  0.000
    2  0.000  0.000  0.000  0.000  0.000  0.000  0.000  0.000  0.000  0.000  0.000  0.000  0.000  0.000  0.000  0.000  0.000
    3  0.000  0.000  0.000  0.000  0.000  0.000  0.000  0.000  0.000  0.000  0.000  0.000  0.000  0.000  0.000  0.000  0.000
    4  0.000  0.000  0.000  0.000  0.000  0.000  0.000  0.000  0.000  0.000  0.000  0.000  0.000  0.000  0.000  0.000  0.000
    5  0.000  0.000  0.000  0.000  0.000  0.000  0.000  0.000  0.000  0.000  0.000  0.000  0.000  0.000  0.000  0.000  0.000
    6  0.000  0.000  0.000  0.000  0.000  0.000  0.000  0.000  0.000  0.000  0.000  0.000  0.000  0.000  0.000  0.000  0.000
    7  0.000  0.000  0.000  0.000  0.000  0.000  0.000  0.000  0.000  0.000  0.000  0.000  0.000  0.000  0.000  0.000  0.000
    8  0.000  0.000  0.000  0.000  0.000  0.000  0.000  0.000  0.000  0.000  0.000  0.000  0.000  0.000  0.000  0.000  0.000
    9  0.000  0.000  0.000  0.000  0.000  0.000  0.000  0.000  0.000  0.000  0.000  0.000  0.000  0.000  0.000  0.000  0.000
   10  0.000  0.000  0.000  0.000  0.000  0.000  0.000  0.000  0.000  0.000  0.000  0.000  0.000  0.000  0.000  0.000  0.000
   11  0.000  0.000  0.000  0.000  0.000  0.000  0.000  0.000  0.000  0.000  0.000  0.000  0.000  0.000  0.000  0.000  0.000
   12  0.000  0.000  0.000  0.000  0.000  0.000  0.000  0.000  0.000  0.000  0.000  0.000  0.000  0.000  0.000  0.000  0.000
   13  0.000  0.009  0.001  0.000  0.000  0.000  0.000  0.000  0.000  0.000  0.000  0.000  0.000  0.000  0.000  0.000  0.009
   14  0.000  0.000  0.001  0.000  0.000  0.000  0.000  0.000  0.000  0.000  0.000  0.000  0.000  0.000  0.000  0.000  0.001
   15  0.000  0.000  0.000  0.000  0.000  0.000  0.000  0.000  0.000  0.000  0.000  0.000  0.000  0.000  0.000  0.000  0.001
   16  0.000  0.060  0.002  0.000  0.000  0.000  0.000  0.000  0.000  0.000  0.000  0.000  0.000  0.000  0.000  0.000  0.062
   17  0.000  0.000  0.000  0.000  0.000  0.000  0.000  0.000  0.000  0.000  0.000  0.000  0.000  0.000  0.000  0.000  0.000
   18  0.000  0.000  0.001  0.000  0.000  0.000  0.000  0.000  0.000  0.000  0.000  0.000  0.000  0.000  0.000  0.000  0.001
   19  0.000  0.010  0.001  0.000  0.000  0.000  0.000  0.000  0.000  0.000  0.000  0.000  0.000  0.000  0.000  0.000  0.011
   20  0.000  0.000  0.001  0.000  0.000  0.000  0.000  0.000  0.000  0.000  0.000  0.000  0.000  0.000  0.000  0.000  0.001
   21  0.000  0.036  0.002  0.000  0.000  0.000  0.000  0.000  0.000  0.000  0.000  0.000  0.000  0.000  0.000  0.000  0.039
   22  0.000  0.000  0.019  0.000  0.000  0.000  0.000  0.000  0.000  0.000  0.000  0.000  0.000  0.000  0.000  0.000  0.019
   23  0.000  0.000  0.000  0.000  0.000  0.000  0.000  0.000  0.000  0.000  0.000  0.000  0.000  0.000  0.000  0.000  0.000
   24  0.000  0.000  0.000  0.000  0.000  0.000  0.000  0.000  0.000  0.000  0.000  0.000  0.000  0.000  0.000  0.000  0.000
   25  0.000  0.000  0.000  0.000  0.000  0.000  0.000  0.000  0.000  0.000  0.000  0.000  0.000  0.000  0.000  0.000  0.000
   26  0.000  0.002  0.034  0.000  0.000  0.000  0.000  0.000  0.000  0.000  0.000  0.000  0.000  0.000  0.000  0.000  0.037
   27  0.000  0.018  0.001  0.002  0.000  0.000  0.000  0.000  0.000  0.000  0.000  0.000  0.000  0.000  0.000  0.000  0.021
   28  0.000  0.000  0.002  0.000  0.000  0.000  0.000  0.000  0.000  0.000  0.000  0.000  0.000  0.000  0.000  0.000  0.003
   29  0.000  0.000  0.000  0.000  0.000  0.000  0.000  0.000  0.000  0.000  0.000  0.000  0.000  0.000  0.000  0.000  0.000
   30  0.000  0.053  0.009  0.000  0.000  0.000  0.000  0.000  0.000  0.000  0.000  0.000  0.000  0.000  0.000  0.000  0.062
   31  0.000  0.000  0.000  0.000  0.000  0.000  0.000  0.000  0.000  0.000  0.000  0.000  0.000  0.000  0.000  0.000  0.000
   32  0.000  0.000  0.003  0.000  0.000  0.000  0.000  0.000  0.000  0.000  0.000  0.000  0.000  0.000  0.000  0.000  0.003
   33  0.000  0.020  0.001  0.002  0.000  0.000  0.000  0.000  0.000  0.000  0.000  0.000  0.000  0.000  0.000  0.000  0.023
   34  0.000  0.001  0.000  0.000  0.000  0.000  0.000  0.000  0.000  0.000  0.000  0.000  0.000  0.000  0.000  0.000  0.001
   35  0.000  0.072  0.015  0.000  0.000  0.000  0.000  0.000  0.000  0.000  0.000  0.000  0.000  0.000  0.000  0.000  0.088
   36  0.000  0.004  0.023  0.000  0.000  0.000  0.000  0.000  0.000  0.000  0.000  0.000  0.000  0.000  0.000  0.000  0.027
   37  0.000  0.000  0.000  0.000  0.000  0.000  0.000  0.000  0.000  0.000  0.000  0.000  0.000  0.000  0.000  0.000  0.000
   38  0.000  0.000  0.000  0.000  0.000  0.000  0.000  0.000  0.000  0.000  0.000  0.000  0.000  0.000  0.000  0.000  0.000
   39  0.000  0.000  0.000  0.000  0.000  0.000  0.000  0.000  0.000  0.000  0.000  0.000  0.000  0.000  0.000  0.000  0.000
   40  0.000  0.002  0.018  0.000  0.000  0.000  0.000  0.000  0.000  0.000  0.000  0.000  0.000  0.000  0.000  0.000  0.020
   41  0.000  0.009  0.001  0.000  0.000  0.000  0.000  0.000  0.000  0.000  0.000  0.000  0.000  0.000  0.000  0.000  0.010
   42  0.000  0.000  0.002  0.000  0.000  0.000  0.000  0.000  0.000  0.000  0.000  0.000  0.000  0.000  0.000  0.000  0.002
   43  0.000  0.000  0.001  0.000  0.000  0.000  0.000  0.000  0.000  0.000  0.000  0.000  0.000  0.000  0.000  0.000  0.002
   44  0.000  0.034  0.002  0.000  0.000  0.000  0.000  0.000  0.000  0.000  0.000  0.000  0.000  0.000  0.000  0.000  0.036
   45  0.000  0.000  0.000  0.000  0.000  0.000  0.000  0.000  0.000  0.000  0.000  0.000  0.000  0.000  0.000  0.000  0.000
   46  0.000  0.000  0.002  0.000  0.000  0.000  0.000  0.000  0.000  0.000  0.000  0.000  0.000  0.000  0.000  0.000  0.003
   47  0.000  0.010  0.000  0.001  0.000  0.000  0.000  0.000  0.000  0.000  0.000  0.000  0.000  0.000  0.000  0.000  0.011
   48  0.000  0.000  0.001  0.000  0.000  0.000  0.000  0.000  0.000  0.000  0.000  0.000  0.000  0.000  0.000  0.000  0.002
   49  0.000  0.049  0.001  0.000  0.000  0.000  0.000  0.000  0.000  0.000  0.000  0.000  0.000  0.000  0.000  0.000  0.050
   50  0.000  0.001  0.023  0.000  0.000  0.000  0.000  0.000  0.000  0.000  0.000  0.000  0.000  0.000  0.000  0.000  0.024
   51  0.000  0.000  0.000  0.000  0.000  0.000  0.000  0.000  0.000  0.000  0.000  0.000  0.000  0.000  0.000  0.000  0.000
   52  0.000  0.000  0.000  0.000  0.000  0.000  0.000  0.000  0.000  0.000  0.000  0.000  0.000  0.000  0.000  0.000  0.001
   53  0.000  0.000  0.000  0.000  0.000  0.000  0.000  0.000  0.000  0.000  0.000  0.000  0.000  0.000  0.000  0.000  0.000
   54  0.000  0.000  0.017  0.000  0.000  0.000  0.000  0.000  0.000  0.000  0.000  0.000  0.000  0.000  0.000  0.000  0.017
   55  0.006  0.000  0.000  0.000  0.000  0.000  0.000  0.000  0.000  0.000  0.000  0.000  0.000  0.000  0.000  0.000  0.007
   56  0.009  0.001  0.000  0.000  0.000  0.000  0.000  0.000  0.000  0.000  0.000  0.000  0.000  0.000  0.000  0.000  0.011
   57  0.020  0.001  0.000  0.000  0.000  0.000  0.000  0.000  0.001  0.000  0.000  0.000  0.000  0.000  0.000  0.000  0.022
   58  0.013  0.000  0.000  0.000  0.000  0.000  0.000  0.000  0.000  0.000  0.000  0.000  0.000  0.000  0.000  0.000  0.014
   59  0.006  0.000  0.000  0.000  0.000  0.000  0.000  0.000  0.000  0.000  0.000  0.000  0.000  0.000  0.000  0.000  0.007
   60  0.006  0.000  0.000  0.000  0.000  0.000  0.000  0.000  0.000  0.000  0.000  0.000  0.000  0.000  0.000  0.000  0.007
tot    0.060  0.396  0.187  0.009  0.000  0.001  0.000  0.000  0.003  0.000  0.000  0.000  0.000  0.000  0.000  0.000  0.658
```

The filled states of r²SCAN+U, per eV and atom, summed from VASP's projections with a Gaussian of standard deviation 0.15 eV, and the two spectra in barns per eV and atom, are below. Rows with next to no filled states are left out.

| Binding energy (eV) | B s | B p | Cu s | Cu p | Cu d | Br s | Br p | Br d | Pb s | Pb p | Pb d | At 1.5 keV | At 6 keV |
| --- | --- | --- | --- | --- | --- | --- | --- | --- | --- | --- | --- | --- | --- |
| -0.4 | 0.000 | 0.000 | 0.000 | 0.000 | 0.000 | 0.000 | 0.001 | 0.000 | 0.000 | 0.000 | 0.000 | 30.5 | 0.941 |
| -0.2 | 0.000 | 0.000 | 0.000 | 0.000 | 0.002 | 0.000 | 0.030 | 0.000 | 0.004 | 0.000 | 0.000 | 120 | 3.67 |
| 0.0 | 0.000 | 0.000 | 0.000 | 0.000 | 0.012 | 0.000 | 0.182 | 0.000 | 0.024 | 0.003 | 0.001 | 304 | 9.08 |
| 0.2 | 0.000 | 0.000 | 0.000 | 0.000 | 0.027 | 0.001 | 0.400 | 0.000 | 0.038 | 0.005 | 0.001 | 534 | 15.5 |
| 0.4 | 0.000 | 0.001 | 0.000 | 0.000 | 0.032 | 0.001 | 0.566 | 0.000 | 0.024 | 0.005 | 0.002 | 729 | 20.4 |
| 0.6 | 0.000 | 0.001 | 0.001 | 0.001 | 0.037 | 0.001 | 0.648 | 0.000 | 0.010 | 0.003 | 0.002 | 866 | 23.6 |
| 0.8 | 0.000 | 0.001 | 0.002 | 0.002 | 0.061 | 0.001 | 0.684 | 0.000 | 0.005 | 0.004 | 0.002 | 997 | 26.7 |
| 1.0 | 0.000 | 0.002 | 0.002 | 0.006 | 0.066 | 0.001 | 0.874 | 0.000 | 0.005 | 0.007 | 0.004 | 1140 | 30.6 |
| 1.2 | 0.000 | 0.003 | 0.002 | 0.010 | 0.051 | 0.002 | 0.978 | 0.000 | 0.005 | 0.011 | 0.004 | 1210 | 32.8 |
| 1.4 | 0.000 | 0.004 | 0.002 | 0.011 | 0.044 | 0.002 | 0.891 | 0.000 | 0.004 | 0.012 | 0.003 | 1150 | 31.1 |
| 1.6 | 0.000 | 0.004 | 0.002 | 0.010 | 0.045 | 0.003 | 0.717 | 0.000 | 0.003 | 0.013 | 0.002 | 988 | 26.8 |
| 1.8 | 0.000 | 0.004 | 0.002 | 0.011 | 0.049 | 0.003 | 0.564 | 0.000 | 0.003 | 0.015 | 0.001 | 826 | 22.2 |
| 2.0 | 0.000 | 0.004 | 0.002 | 0.010 | 0.074 | 0.003 | 0.459 | 0.000 | 0.002 | 0.020 | 0.001 | 714 | 18.7 |
| 2.2 | 0.000 | 0.004 | 0.005 | 0.008 | 0.155 | 0.003 | 0.375 | 0.000 | 0.002 | 0.025 | 0.001 | 657 | 16.1 |
| 2.4 | 0.000 | 0.005 | 0.009 | 0.008 | 0.246 | 0.003 | 0.309 | 0.001 | 0.001 | 0.021 | 0.001 | 637 | 14.4 |
| 2.6 | 0.000 | 0.008 | 0.009 | 0.009 | 0.258 | 0.003 | 0.285 | 0.001 | 0.001 | 0.016 | 0.001 | 647 | 13.5 |
| 2.8 | 0.000 | 0.011 | 0.012 | 0.010 | 0.362 | 0.004 | 0.318 | 0.001 | 0.001 | 0.018 | 0.001 | 669 | 12.9 |
| 3.0 | 0.000 | 0.008 | 0.009 | 0.010 | 0.403 | 0.003 | 0.242 | 0.001 | 0.000 | 0.011 | 0.000 | 657 | 11.5 |
| 3.2 | 0.000 | 0.010 | 0.005 | 0.009 | 0.404 | 0.003 | 0.192 | 0.002 | 0.000 | 0.003 | 0.000 | 635 | 9.86 |
| 3.4 | 0.000 | 0.012 | 0.006 | 0.009 | 0.511 | 0.003 | 0.201 | 0.002 | 0.000 | 0.001 | 0.000 | 618 | 8.81 |
| 3.6 | 0.000 | 0.007 | 0.006 | 0.009 | 0.469 | 0.003 | 0.158 | 0.002 | 0.000 | 0.000 | 0.000 | 558 | 7.9 |
| 3.8 | 0.000 | 0.006 | 0.007 | 0.007 | 0.304 | 0.003 | 0.118 | 0.001 | 0.000 | 0.000 | 0.000 | 482 | 7.98 |
| 4.0 | 0.000 | 0.037 | 0.008 | 0.004 | 0.136 | 0.009 | 0.207 | 0.004 | 0.000 | 0.000 | 0.000 | 482 | 10.4 |
| 4.2 | 0.000 | 0.097 | 0.008 | 0.002 | 0.081 | 0.020 | 0.439 | 0.008 | 0.001 | 0.000 | 0.000 | 519 | 12.9 |
| 4.4 | 0.000 | 0.071 | 0.009 | 0.002 | 0.074 | 0.014 | 0.338 | 0.006 | 0.001 | 0.000 | 0.000 | 455 | 11.6 |
| 4.6 | 0.000 | 0.015 | 0.013 | 0.001 | 0.082 | 0.005 | 0.118 | 0.002 | 0.000 | 0.000 | 0.000 | 316 | 7.64 |
| 4.8 | 0.000 | 0.002 | 0.017 | 0.001 | 0.094 | 0.004 | 0.076 | 0.001 | 0.000 | 0.000 | 0.000 | 223 | 4.79 |
| 5.0 | 0.000 | 0.000 | 0.017 | 0.000 | 0.105 | 0.003 | 0.065 | 0.001 | 0.000 | 0.000 | 0.000 | 195 | 3.56 |
| 5.2 | 0.000 | 0.000 | 0.010 | 0.001 | 0.165 | 0.002 | 0.052 | 0.001 | 0.000 | 0.000 | 0.000 | 181 | 2.72 |
| 5.4 | 0.000 | 0.000 | 0.002 | 0.000 | 0.158 | 0.001 | 0.028 | 0.001 | 0.000 | 0.000 | 0.000 | 138 | 1.72 |
| 5.6 | 0.000 | 0.000 | 0.000 | 0.000 | 0.045 | 0.000 | 0.006 | 0.000 | 0.000 | 0.000 | 0.000 | 71.5 | 0.779 |
| 5.8 | 0.000 | 0.000 | 0.000 | 0.000 | 0.003 | 0.000 | 0.000 | 0.000 | 0.000 | 0.000 | 0.000 | 24.8 | 0.321 |
| 6.2 | 0.003 | 0.000 | 0.000 | 0.000 | 0.000 | 0.003 | 0.007 | 0.000 | 0.005 | 0.000 | 0.000 | 72.1 | 3.08 |
| 6.4 | 0.033 | 0.000 | 0.000 | 0.000 | 0.000 | 0.026 | 0.070 | 0.002 | 0.035 | 0.000 | 0.000 | 179 | 7.73 |
| 6.6 | 0.077 | 0.000 | 0.000 | 0.000 | 0.000 | 0.057 | 0.164 | 0.006 | 0.070 | 0.000 | 0.000 | 273 | 12.4 |
| 6.8 | 0.042 | 0.000 | 0.000 | 0.000 | 0.000 | 0.034 | 0.097 | 0.003 | 0.120 | 0.000 | 0.000 | 281 | 14.3 |
| 7.0 | 0.008 | 0.000 | 0.000 | 0.000 | 0.000 | 0.014 | 0.040 | 0.001 | 0.196 | 0.000 | 0.000 | 222 | 13 |
| 7.2 | 0.002 | 0.000 | 0.000 | 0.000 | 0.000 | 0.005 | 0.018 | 0.001 | 0.122 | 0.000 | 0.000 | 136 | 8.75 |
| 7.4 | 0.000 | 0.000 | 0.000 | 0.000 | 0.000 | 0.001 | 0.003 | 0.000 | 0.021 | 0.000 | 0.000 | 58 | 3.87 |
| 7.6 | 0.000 | 0.000 | 0.000 | 0.000 | 0.000 | 0.000 | 0.000 | 0.000 | 0.001 | 0.000 | 0.000 | 15.3 | 1.04 |
| 13.0 | 0.000 | 0.000 | 0.000 | 0.000 | 0.000 | 0.007 | 0.000 | 0.000 | 0.000 | 0.000 | 0.000 | 78.8 | 4.55 |
| 13.2 | 0.000 | 0.000 | 0.000 | 0.000 | 0.000 | 0.097 | 0.000 | 0.000 | 0.000 | 0.000 | 0.006 | 232 | 13.5 |
| 13.4 | 0.000 | 0.000 | 0.000 | 0.000 | 0.000 | 0.317 | 0.000 | 0.000 | 0.002 | 0.001 | 0.017 | 422 | 24.6 |
| 13.6 | 0.000 | 0.000 | 0.000 | 0.000 | 0.000 | 0.366 | 0.000 | 0.000 | 0.003 | 0.001 | 0.015 | 524 | 30.6 |
| 13.8 | 0.000 | 0.000 | 0.000 | 0.000 | 0.000 | 0.326 | 0.000 | 0.000 | 0.002 | 0.001 | 0.009 | 527 | 31.1 |
| 14.0 | 0.000 | 0.000 | 0.000 | 0.001 | 0.003 | 0.311 | 0.000 | 0.000 | 0.003 | 0.001 | 0.003 | 542 | 32.2 |
| 14.2 | 0.000 | 0.001 | 0.000 | 0.003 | 0.005 | 0.376 | 0.001 | 0.000 | 0.003 | 0.000 | 0.001 | 678 | 40.5 |
| 14.4 | 0.000 | 0.007 | 0.001 | 0.006 | 0.004 | 0.613 | 0.002 | 0.000 | 0.001 | 0.000 | 0.000 | 941 | 56.4 |
| 14.6 | 0.000 | 0.023 | 0.003 | 0.006 | 0.002 | 1.024 | 0.006 | 0.001 | 0.000 | 0.000 | 0.000 | 1100 | 65.7 |
| 14.8 | 0.000 | 0.015 | 0.005 | 0.003 | 0.001 | 0.668 | 0.004 | 0.000 | 0.000 | 0.000 | 0.000 | 884 | 53 |
| 15.0 | 0.000 | 0.002 | 0.005 | 0.001 | 0.001 | 0.202 | 0.001 | 0.000 | 0.000 | 0.000 | 0.000 | 483 | 28.9 |
| 15.2 | 0.000 | 0.000 | 0.003 | 0.000 | 0.001 | 0.072 | 0.000 | 0.000 | 0.000 | 0.000 | 0.000 | 234 | 13.9 |
| 15.4 | 0.005 | 0.000 | 0.001 | 0.000 | 0.000 | 0.063 | 0.002 | 0.000 | 0.000 | 0.000 | 0.000 | 265 | 14.5 |
| 15.6 | 0.024 | 0.000 | 0.000 | 0.000 | 0.000 | 0.254 | 0.008 | 0.001 | 0.000 | 0.000 | 0.003 | 745 | 35 |
| 15.8 | 0.025 | 0.000 | 0.000 | 0.000 | 0.000 | 0.270 | 0.008 | 0.001 | 0.000 | 0.000 | 0.124 | 2210 | 93.2 |
| 16.0 | 0.006 | 0.000 | 0.000 | 0.000 | 0.000 | 0.065 | 0.002 | 0.000 | 0.000 | 0.000 | 1.248 | 4630 | 187 |
| 16.2 | 0.000 | 0.000 | 0.000 | 0.000 | 0.000 | 0.019 | 0.001 | 0.000 | 0.000 | 0.000 | 2.412 | 5760 | 230 |
| 16.4 | 0.000 | 0.000 | 0.000 | 0.000 | 0.000 | 0.011 | 0.001 | 0.000 | 0.000 | 0.000 | 0.934 | 4030 | 161 |
| 16.6 | 0.000 | 0.000 | 0.000 | 0.000 | 0.000 | 0.001 | 0.000 | 0.000 | 0.000 | 0.000 | 0.075 | 1570 | 62.5 |
| 16.8 | 0.000 | 0.000 | 0.000 | 0.000 | 0.000 | 0.000 | 0.000 | 0.000 | 0.000 | 0.000 | 0.001 | 338 | 13.5 |

The peaks at 1.5 keV are below. A peak's place in LAK is the energy that has the same share of the electrons above it.

| Phase | Binding energy (eV) | In LAK (eV) | Height (b/eV per atom) | Made of |
| --- | --- | --- | --- | --- |
| S4 | 1.2 ± <0.1 | 1.2 | 1210 | Br p 94% |
| S4 | 6.7 ± <0.1 | 6.7 | 289 | Br p 46%, Pb s 30%, Br s 19% |
| S4 | 14.6 ± <0.1 | 14.6 | 1100 | Br s 99% |
| S4 | 16.2 ± 0.1 | 16.3 | 5760 | Pb d 99% |

### BBr3, a competing phase

In r²SCAN, on a 5×5×4 mesh, the highest filled level is at -1.2268 eV. The settings and the last cycles are below, and then, as a sample of VASP's projections, those of the highest filled band at the first k-point. The atoms are 2 B, 6 Br, in that order.

```
ENCUT = 500
ISMEAR = 0
SIGMA = 0.03
METAGGA = R2SCAN
LORBIT = 1
RWIGS = 0.85 1.2

       N       E                     dE             d eps       ncg     rms          rms(c)
DAV:   6    -0.989208904967E+02   -0.11262E-04   -0.30865E-05  1064   0.351E-02    0.580E-03
DAV:   7    -0.989208929068E+02   -0.24101E-05   -0.51646E-06   824   0.147E-02
   1 F= -.98920893E+02 E0= -.98920893E+02  d E =-.195087E-16

band    24 # energy   -1.64603586 # occ.  2.00000000
ion      s     py     pz     px    dxy    dyz    dz2    dxz  x2-y2    tot
    1  0.000  0.003  0.000  0.003  0.001  0.000  0.000  0.000  0.002  0.009
    2  0.000  0.003  0.000  0.003  0.001  0.000  0.000  0.000  0.002  0.009
    3  0.000  0.020  0.000  0.041  0.001  0.000  0.000  0.000  0.000  0.062
    4  0.000  0.065  0.000  0.091  0.000  0.000  0.000  0.000  0.000  0.156
    5  0.000  0.081  0.000  0.024  0.000  0.000  0.000  0.000  0.000  0.106
    6  0.000  0.081  0.000  0.024  0.000  0.000  0.000  0.000  0.000  0.106
    7  0.000  0.065  0.000  0.091  0.000  0.000  0.000  0.000  0.000  0.156
    8  0.000  0.020  0.000  0.041  0.001  0.000  0.000  0.000  0.000  0.062
tot    0.001  0.339  0.000  0.317  0.003  0.000  0.000  0.000  0.005  0.665
```

In LAK, on a 5×5×4 mesh, the highest filled level is at -1.2297 eV. The settings and the last cycles are below, and then, as a sample of VASP's projections, those of the highest filled band at the first k-point. The atoms are 2 B, 6 Br, in that order.

```
ENCUT = 500
ISMEAR = 0
SIGMA = 0.03
METAGGA = LAK
LORBIT = 1
RWIGS = 0.85 1.2

       N       E                     dE             d eps       ncg     rms          rms(c)
DAV:   7     0.861934112215E+02   -0.25311E-04   -0.48183E-05  1168   0.440E-02    0.576E-03
DAV:   8     0.861934120271E+02    0.80559E-06   -0.18585E-06   784   0.139E-02
   1 F= 0.86193412E+02 E0= 0.86193412E+02  d E =-.269124E-12

band    24 # energy   -1.63055248 # occ.  2.00000000
ion      s     py     pz     px    dxy    dyz    dz2    dxz  x2-y2    tot
    1  0.000  0.003  0.000  0.003  0.001  0.000  0.000  0.000  0.002  0.009
    2  0.000  0.003  0.000  0.003  0.001  0.000  0.000  0.000  0.002  0.009
    3  0.000  0.020  0.000  0.039  0.001  0.000  0.000  0.000  0.000  0.061
    4  0.000  0.065  0.000  0.090  0.000  0.000  0.000  0.000  0.000  0.155
    5  0.000  0.082  0.000  0.023  0.000  0.000  0.000  0.000  0.000  0.106
    6  0.000  0.082  0.000  0.023  0.000  0.000  0.000  0.000  0.000  0.106
    7  0.000  0.065  0.000  0.090  0.000  0.000  0.000  0.000  0.000  0.155
    8  0.000  0.020  0.000  0.039  0.001  0.000  0.000  0.000  0.000  0.061
tot    0.001  0.342  0.000  0.310  0.003  0.000  0.000  0.000  0.005  0.662
```

The filled states of r²SCAN, per eV and atom, summed from VASP's projections with a Gaussian of standard deviation 0.15 eV, and the two spectra in barns per eV and atom, are below. Rows with next to no filled states are left out.

| Binding energy (eV) | B s | B p | B d | Br s | Br p | Br d | At 1.5 keV | At 6 keV |
| --- | --- | --- | --- | --- | --- | --- | --- | --- |
| -0.4 | 0.000 | 0.000 | 0.000 | 0.000 | 0.005 | 0.000 | 72.7 | 1.97 |
| -0.2 | 0.000 | 0.000 | 0.000 | 0.000 | 0.100 | 0.000 | 248 | 6.71 |
| 0.0 | 0.000 | 0.001 | 0.000 | 0.000 | 0.469 | 0.000 | 519 | 14.1 |
| 0.2 | 0.000 | 0.002 | 0.001 | 0.000 | 0.651 | 0.001 | 760 | 20.6 |
| 0.4 | 0.000 | 0.003 | 0.003 | 0.000 | 0.681 | 0.001 | 955 | 25.9 |
| 0.6 | 0.000 | 0.006 | 0.004 | 0.001 | 0.960 | 0.001 | 1160 | 31.5 |
| 0.8 | 0.001 | 0.012 | 0.005 | 0.002 | 1.077 | 0.002 | 1340 | 36.3 |
| 1.0 | 0.001 | 0.019 | 0.006 | 0.003 | 1.181 | 0.003 | 1400 | 38.2 |
| 1.2 | 0.002 | 0.018 | 0.007 | 0.005 | 1.139 | 0.004 | 1290 | 35 |
| 1.4 | 0.001 | 0.011 | 0.005 | 0.005 | 0.800 | 0.003 | 955 | 26 |
| 1.6 | 0.000 | 0.005 | 0.002 | 0.002 | 0.336 | 0.001 | 540 | 14.7 |
| 1.8 | 0.000 | 0.004 | 0.000 | 0.000 | 0.086 | 0.001 | 245 | 6.67 |
| 2.0 | 0.000 | 0.009 | 0.000 | 0.000 | 0.064 | 0.001 | 140 | 3.82 |
| 2.2 | 0.000 | 0.016 | 0.000 | 0.001 | 0.107 | 0.002 | 166 | 4.53 |
| 2.4 | 0.000 | 0.028 | 0.000 | 0.002 | 0.203 | 0.003 | 233 | 6.39 |
| 2.6 | 0.000 | 0.036 | 0.000 | 0.003 | 0.257 | 0.004 | 262 | 7.2 |
| 2.8 | 0.000 | 0.024 | 0.000 | 0.002 | 0.169 | 0.002 | 227 | 6.23 |
| 3.0 | 0.000 | 0.017 | 0.000 | 0.001 | 0.127 | 0.002 | 177 | 4.85 |
| 3.2 | 0.000 | 0.012 | 0.000 | 0.001 | 0.086 | 0.001 | 184 | 5.11 |
| 3.4 | 0.000 | 0.029 | 0.000 | 0.004 | 0.126 | 0.003 | 339 | 9.64 |
| 3.6 | 0.000 | 0.130 | 0.001 | 0.022 | 0.514 | 0.012 | 643 | 18.4 |
| 3.8 | 0.000 | 0.210 | 0.001 | 0.038 | 0.853 | 0.018 | 852 | 24.4 |
| 4.0 | 0.001 | 0.162 | 0.001 | 0.030 | 0.679 | 0.014 | 730 | 20.9 |
| 4.2 | 0.000 | 0.045 | 0.000 | 0.008 | 0.192 | 0.004 | 393 | 11.2 |
| 4.4 | 0.000 | 0.003 | 0.000 | 0.001 | 0.013 | 0.000 | 128 | 3.66 |
| 5.6 | 0.000 | 0.000 | 0.000 | 0.000 | 0.000 | 0.000 | 36.7 | 1.26 |
| 5.8 | 0.010 | 0.000 | 0.000 | 0.007 | 0.021 | 0.001 | 155 | 5.29 |
| 6.0 | 0.099 | 0.000 | 0.000 | 0.065 | 0.199 | 0.008 | 364 | 12.4 |
| 6.2 | 0.199 | 0.000 | 0.001 | 0.128 | 0.401 | 0.015 | 481 | 16.4 |
| 6.4 | 0.095 | 0.000 | 0.000 | 0.059 | 0.192 | 0.007 | 359 | 12.2 |
| 6.6 | 0.012 | 0.000 | 0.000 | 0.007 | 0.023 | 0.001 | 152 | 5.15 |
| 6.8 | 0.000 | 0.000 | 0.000 | 0.000 | 0.001 | 0.000 | 36.8 | 1.24 |
| 13.6 | 0.000 | 0.000 | 0.000 | 0.001 | 0.000 | 0.000 | 86.5 | 5.2 |
| 13.8 | 0.000 | 0.001 | 0.000 | 0.044 | 0.000 | 0.000 | 420 | 25.2 |
| 14.0 | 0.000 | 0.021 | 0.001 | 0.642 | 0.005 | 0.001 | 1120 | 67.4 |
| 14.2 | 0.000 | 0.059 | 0.004 | 1.826 | 0.015 | 0.003 | 1650 | 99.5 |
| 14.4 | 0.000 | 0.034 | 0.002 | 1.054 | 0.009 | 0.002 | 1350 | 81.3 |
| 14.6 | 0.000 | 0.004 | 0.000 | 0.128 | 0.001 | 0.000 | 631 | 37.9 |
| 14.8 | 0.001 | 0.000 | 0.000 | 0.009 | 0.000 | 0.000 | 273 | 16.2 |
| 15.0 | 0.013 | 0.000 | 0.000 | 0.139 | 0.004 | 0.001 | 407 | 23.9 |
| 15.2 | 0.062 | 0.000 | 0.001 | 0.656 | 0.021 | 0.003 | 693 | 40.6 |
| 15.4 | 0.060 | 0.000 | 0.001 | 0.641 | 0.020 | 0.003 | 691 | 40.4 |
| 15.6 | 0.014 | 0.000 | 0.000 | 0.147 | 0.004 | 0.001 | 388 | 22.7 |
| 15.8 | 0.001 | 0.000 | 0.000 | 0.009 | 0.000 | 0.000 | 123 | 7.2 |

The peaks at 1.5 keV are below. A peak's place in LAK is the energy that has the same share of the electrons above it.

| Phase | Binding energy (eV) | In LAK (eV) | Height (b/eV per atom) | Made of |
| --- | --- | --- | --- | --- |
| BBr3 | 1.0 ± <0.1 | 1.0 | 1400 | Br p 100% |
| BBr3 | 2.6 ± <0.1 | 2.6 | 262 | Br p 99% |
| BBr3 | 3.8 ± <0.1 | 3.8 | 852 | Br p 95% |
| BBr3 | 6.2 ± <0.1 | 6.2 | 481 | Br p 67%, Br s 24% |
| BBr3 | 14.2 ± <0.1 | 14.2 | 1650 | Br s 99% |
| BBr3 | 15.3 ± <0.1 | 15.3 | 744 | Br s 95% |

### PbBr2, a competing phase

In r²SCAN, on a 6×4×3 mesh, the highest filled level is at 0.5532 eV. The settings and the last cycles are below, and then, as a sample of VASP's projections, those of the highest filled band at the first k-point. The atoms are 8 Br, 4 Pb, in that order.

```
ENCUT = 500
ISMEAR = 0
SIGMA = 0.03
METAGGA = R2SCAN
LORBIT = 1
RWIGS = 1.2 1.45

       N       E                     dE             d eps       ncg     rms          rms(c)
DAV:   5    -0.343005052852E+03   -0.31356E-03   -0.69055E-04  4896   0.235E-01    0.159E-02
DAV:   6    -0.343005050957E+03    0.18946E-05   -0.21851E-05  2896   0.769E-02
   1 F= -.34300505E+03 E0= -.34300505E+03  d E =-.700790E-23

band    60 # energy    0.35174634 # occ.  2.00000000
ion      s     py     pz     px    dxy    dyz    dz2    dxz  x2-y2  fy3x2   fxyz   fyz2    fz3   fxz2   fzx2    fx3    tot
    1  0.000  0.000  0.028  0.004  0.000  0.000  0.000  0.000  0.000  0.000  0.000  0.000  0.000  0.000  0.000  0.000  0.032
    2  0.000  0.000  0.028  0.004  0.000  0.000  0.000  0.000  0.000  0.000  0.000  0.000  0.000  0.000  0.000  0.000  0.032
    3  0.000  0.000  0.028  0.004  0.000  0.000  0.000  0.000  0.000  0.000  0.000  0.000  0.000  0.000  0.000  0.000  0.032
    4  0.000  0.000  0.028  0.004  0.000  0.000  0.000  0.000  0.000  0.000  0.000  0.000  0.000  0.000  0.000  0.000  0.032
    5  0.000  0.000  0.103  0.000  0.000  0.000  0.000  0.000  0.000  0.000  0.000  0.000  0.000  0.000  0.000  0.000  0.104
    6  0.000  0.000  0.103  0.000  0.000  0.000  0.000  0.000  0.000  0.000  0.000  0.000  0.000  0.000  0.000  0.000  0.104
    7  0.000  0.000  0.103  0.000  0.000  0.000  0.000  0.000  0.000  0.000  0.000  0.000  0.000  0.000  0.000  0.000  0.104
    8  0.000  0.000  0.103  0.000  0.000  0.000  0.000  0.000  0.000  0.000  0.000  0.000  0.000  0.000  0.000  0.000  0.104
    9  0.028  0.000  0.001  0.000  0.000  0.000  0.000  0.000  0.000  0.000  0.000  0.000  0.000  0.000  0.000  0.000  0.031
   10  0.028  0.000  0.001  0.000  0.000  0.000  0.000  0.000  0.000  0.000  0.000  0.000  0.000  0.000  0.000  0.000  0.031
   11  0.028  0.000  0.001  0.000  0.000  0.000  0.000  0.000  0.000  0.000  0.000  0.000  0.000  0.000  0.000  0.000  0.031
   12  0.028  0.000  0.001  0.000  0.000  0.000  0.000  0.000  0.000  0.000  0.000  0.000  0.000  0.000  0.000  0.000  0.031
tot    0.114  0.000  0.532  0.018  0.000  0.000  0.000  0.000  0.000  0.000  0.000  0.000  0.002  0.001  0.000  0.001  0.668
```

In LAK, on a 6×4×3 mesh, the highest filled level is at 0.6690 eV. The settings and the last cycles are below, and then, as a sample of VASP's projections, those of the highest filled band at the first k-point. The atoms are 8 Br, 4 Pb, in that order.

```
ENCUT = 500
ISMEAR = 0
SIGMA = 0.03
METAGGA = LAK
LORBIT = 1
RWIGS = 1.2 1.45

       N       E                     dE             d eps       ncg     rms          rms(c)
DAV:   6     0.343862552041E+03   -0.15287E-04   -0.27722E-04  5024   0.128E-01    0.221E-02
DAV:   7     0.343862552334E+03    0.29209E-06   -0.63085E-05  3736   0.592E-02
   1 F= 0.34386255E+03 E0= 0.34386255E+03  d E =-.134234E-66

band    60 # energy    0.47271173 # occ.  2.00000000
ion      s     py     pz     px    dxy    dyz    dz2    dxz  x2-y2  fy3x2   fxyz   fyz2    fz3   fxz2   fzx2    fx3    tot
    1  0.000  0.000  0.028  0.004  0.000  0.000  0.000  0.000  0.000  0.000  0.000  0.000  0.000  0.000  0.000  0.000  0.032
    2  0.000  0.000  0.028  0.004  0.000  0.000  0.000  0.000  0.000  0.000  0.000  0.000  0.000  0.000  0.000  0.000  0.032
    3  0.000  0.000  0.028  0.004  0.000  0.000  0.000  0.000  0.000  0.000  0.000  0.000  0.000  0.000  0.000  0.000  0.032
    4  0.000  0.000  0.028  0.004  0.000  0.000  0.000  0.000  0.000  0.000  0.000  0.000  0.000  0.000  0.000  0.000  0.032
    5  0.000  0.000  0.104  0.000  0.000  0.000  0.000  0.000  0.000  0.000  0.000  0.000  0.000  0.000  0.000  0.000  0.104
    6  0.000  0.000  0.104  0.000  0.000  0.000  0.000  0.000  0.000  0.000  0.000  0.000  0.000  0.000  0.000  0.000  0.104
    7  0.000  0.000  0.104  0.000  0.000  0.000  0.000  0.000  0.000  0.000  0.000  0.000  0.000  0.000  0.000  0.000  0.104
    8  0.000  0.000  0.104  0.000  0.000  0.000  0.000  0.000  0.000  0.000  0.000  0.000  0.000  0.000  0.000  0.000  0.104
    9  0.028  0.000  0.001  0.000  0.000  0.000  0.000  0.000  0.000  0.000  0.000  0.000  0.000  0.000  0.000  0.000  0.030
   10  0.028  0.000  0.001  0.000  0.000  0.000  0.000  0.000  0.000  0.000  0.000  0.000  0.000  0.000  0.000  0.000  0.030
   11  0.028  0.000  0.001  0.000  0.000  0.000  0.000  0.000  0.000  0.000  0.000  0.000  0.000  0.000  0.000  0.000  0.030
   12  0.028  0.000  0.001  0.000  0.000  0.000  0.000  0.000  0.000  0.000  0.000  0.000  0.000  0.000  0.000  0.000  0.030
tot    0.112  0.000  0.530  0.019  0.000  0.000  0.000  0.000  0.000  0.000  0.000  0.000  0.002  0.001  0.000  0.001  0.665
```

The filled states of r²SCAN, per eV and atom, summed from VASP's projections with a Gaussian of standard deviation 0.15 eV, and the two spectra in barns per eV and atom, are below. Rows with next to no filled states are left out.

| Binding energy (eV) | Br s | Br p | Pb s | Pb p | Pb d | At 1.5 keV | At 6 keV |
| --- | --- | --- | --- | --- | --- | --- | --- |
| -0.4 | 0.000 | 0.003 | 0.000 | 0.000 | 0.000 | 65.1 | 2 |
| -0.2 | 0.000 | 0.069 | 0.007 | 0.001 | 0.000 | 253 | 7.76 |
| 0.0 | 0.000 | 0.417 | 0.042 | 0.004 | 0.002 | 613 | 18.8 |
| 0.2 | 0.001 | 0.822 | 0.078 | 0.010 | 0.005 | 1020 | 31.2 |
| 0.4 | 0.002 | 1.006 | 0.076 | 0.017 | 0.008 | 1320 | 39.9 |
| 0.6 | 0.002 | 1.146 | 0.064 | 0.024 | 0.011 | 1440 | 43.3 |
| 0.8 | 0.002 | 1.078 | 0.051 | 0.027 | 0.011 | 1370 | 40.8 |
| 1.0 | 0.002 | 0.817 | 0.037 | 0.024 | 0.009 | 1150 | 34.2 |
| 1.2 | 0.002 | 0.613 | 0.027 | 0.027 | 0.007 | 910 | 27.4 |
| 1.4 | 0.003 | 0.491 | 0.018 | 0.030 | 0.005 | 757 | 23.1 |
| 1.6 | 0.004 | 0.486 | 0.014 | 0.038 | 0.005 | 689 | 21.2 |
| 1.8 | 0.005 | 0.461 | 0.012 | 0.041 | 0.005 | 656 | 20.3 |
| 2.0 | 0.005 | 0.433 | 0.009 | 0.042 | 0.005 | 629 | 19.6 |
| 2.2 | 0.005 | 0.429 | 0.006 | 0.046 | 0.004 | 609 | 19 |
| 2.4 | 0.004 | 0.403 | 0.004 | 0.046 | 0.003 | 605 | 18.9 |
| 2.6 | 0.005 | 0.436 | 0.004 | 0.052 | 0.004 | 618 | 19.4 |
| 2.8 | 0.005 | 0.468 | 0.004 | 0.058 | 0.004 | 607 | 19.1 |
| 3.0 | 0.004 | 0.406 | 0.003 | 0.054 | 0.003 | 504 | 15.9 |
| 3.2 | 0.002 | 0.210 | 0.001 | 0.030 | 0.001 | 317 | 10 |
| 3.4 | 0.000 | 0.047 | 0.000 | 0.007 | 0.000 | 139 | 4.4 |
| 3.6 | 0.000 | 0.004 | 0.000 | 0.001 | 0.000 | 39.9 | 1.27 |
| 5.6 | 0.000 | 0.000 | 0.001 | 0.000 | 0.000 | 5.51 | 0.397 |
| 5.8 | 0.001 | 0.000 | 0.008 | 0.000 | 0.000 | 20.3 | 1.46 |
| 6.0 | 0.005 | 0.002 | 0.039 | 0.000 | 0.000 | 51.5 | 3.69 |
| 6.2 | 0.009 | 0.005 | 0.085 | 0.000 | 0.000 | 101 | 7.19 |
| 6.4 | 0.012 | 0.010 | 0.133 | 0.000 | 0.000 | 177 | 12.5 |
| 6.6 | 0.018 | 0.023 | 0.249 | 0.000 | 0.000 | 291 | 20.6 |
| 6.8 | 0.021 | 0.044 | 0.419 | 0.000 | 0.000 | 415 | 29.2 |
| 7.0 | 0.018 | 0.065 | 0.571 | 0.000 | 0.000 | 449 | 31.5 |
| 7.2 | 0.007 | 0.041 | 0.346 | 0.000 | 0.000 | 330 | 23.1 |
| 7.4 | 0.001 | 0.008 | 0.066 | 0.000 | 0.000 | 153 | 10.7 |
| 7.6 | 0.000 | 0.000 | 0.003 | 0.000 | 0.000 | 42.7 | 2.99 |
| 13.0 | 0.016 | 0.000 | 0.000 | 0.000 | 0.001 | 225 | 13.2 |
| 13.2 | 0.262 | 0.000 | 0.000 | 0.000 | 0.009 | 723 | 42.4 |
| 13.4 | 1.079 | 0.000 | 0.002 | 0.002 | 0.039 | 1400 | 82 |
| 13.6 | 1.370 | 0.000 | 0.004 | 0.004 | 0.046 | 1730 | 101 |
| 13.8 | 0.998 | 0.001 | 0.007 | 0.004 | 0.024 | 1500 | 88.8 |
| 14.0 | 0.640 | 0.001 | 0.010 | 0.003 | 0.010 | 1030 | 61.1 |
| 14.2 | 0.332 | 0.000 | 0.009 | 0.001 | 0.003 | 582 | 34.8 |
| 14.4 | 0.116 | 0.000 | 0.004 | 0.000 | 0.001 | 263 | 15.8 |
| 14.6 | 0.017 | 0.000 | 0.001 | 0.000 | 0.000 | 87.9 | 5.3 |
| 14.8 | 0.001 | 0.000 | 0.000 | 0.000 | 0.000 | 19.8 | 1.2 |
| 15.6 | 0.000 | 0.000 | 0.000 | 0.000 | 0.006 | 1480 | 58.9 |
| 15.8 | 0.001 | 0.000 | 0.000 | 0.000 | 0.367 | 6420 | 255 |
| 16.0 | 0.015 | 0.001 | 0.000 | 0.000 | 4.167 | 15100 | 601 |
| 16.2 | 0.041 | 0.002 | 0.000 | 0.000 | 8.332 | 19300 | 768 |
| 16.4 | 0.020 | 0.001 | 0.000 | 0.000 | 2.970 | 13400 | 534 |
| 16.6 | 0.002 | 0.000 | 0.000 | 0.000 | 0.191 | 5060 | 202 |
| 16.8 | 0.000 | 0.000 | 0.000 | 0.000 | 0.002 | 1040 | 41.4 |

The peaks at 1.5 keV are below. A peak's place in LAK is the energy that has the same share of the electrons above it.

| Phase | Binding energy (eV) | In LAK (eV) | Height (b/eV per atom) | Made of |
| --- | --- | --- | --- | --- |
| PbBr2 | 0.6 ± <0.1 | 0.6 | 1440 | Br p 92% |
| PbBr2 | 6.9 ± 0.1 | 6.8 | 451 | Pb s 81%, Br p 13% |
| PbBr2 | 13.6 ± <0.1 | 13.6 | 1730 | Br s 92% |
| PbBr2 | 16.2 ± 0.1 | 16.3 | 19300 | Pb d 100% |

### CuBr2, a competing phase

In r²SCAN+U, on a 9×8×5 mesh, the highest filled level is at 1.0886 eV. The settings and the last cycles are below, and then, as a sample of VASP's projections, those of the highest filled band of spin up at the first k-point. The atoms are 1 Cu, 2 Br, in that order.

```
ENCUT = 500
ISMEAR = 0
SIGMA = 0.03
ISPIN = 2
LDAU = True
LDAUL = 2 -1
LDAUU = 3.1 0.0
METAGGA = R2SCAN
LORBIT = 1
RWIGS = 1.32 1.2

       N       E                     dE             d eps       ncg     rms          rms(c)
DAV:  16    -0.375834589306E+02    0.29075E-04   -0.43524E-05 26040   0.161E-01    0.960E-03
DAV:  17    -0.375834595047E+02   -0.57408E-06   -0.63069E-06 17176   0.108E-01
   1 F= -.37583460E+02 E0= -.37583460E+02  d E =-.138393E-19  mag=     1.0000

band    17 # energy    1.00804983 # occ.  1.00000000
ion      s     py     pz     px    dxy    dyz    dz2    dxz  x2-y2  fy3x2   fxyz   fyz2    fz3   fxz2   fzx2    fx3    tot
    1  0.000  0.000  0.000  0.000  0.053  0.109  0.000  0.000  0.000  0.000  0.000  0.000  0.000  0.000  0.000  0.000  0.162
    2  0.000  0.297  0.000  0.000  0.000  0.000  0.000  0.000  0.000  0.000  0.000  0.000  0.000  0.000  0.000  0.000  0.297
    3  0.000  0.297  0.000  0.000  0.000  0.000  0.000  0.000  0.000  0.000  0.000  0.000  0.000  0.000  0.000  0.000  0.297
tot    0.000  0.594  0.000  0.000  0.053  0.109  0.000  0.000  0.000  0.000  0.000  0.000  0.000  0.000  0.000  0.000  0.756
```

In LAK+U, on a 9×8×5 mesh, the highest filled level is at 1.1718 eV. The settings and the last cycles are below, and then, as a sample of VASP's projections, those of the highest filled band of spin up at the first k-point. The atoms are 1 Cu, 2 Br, in that order.

```
ENCUT = 500
ISMEAR = 0
SIGMA = 0.03
ISPIN = 2
LDAU = True
LDAUL = 2 -1
LDAUU = 3.1 0.0
METAGGA = LAK
LORBIT = 1
RWIGS = 1.32 1.2

       N       E                     dE             d eps       ncg     rms          rms(c)
DAV:  18     0.459530649891E+02    0.39163E-05   -0.45310E-06 14672   0.128E-01    0.323E-03
DAV:  19     0.459530657971E+02    0.80797E-06   -0.16128E-06 11888   0.206E-02
   1 F= 0.45953066E+02 E0= 0.45953066E+02  d E =-.926903E-12  mag=     1.0000

band    17 # energy    1.09060082 # occ.  1.00000000
ion      s     py     pz     px    dxy    dyz    dz2    dxz  x2-y2  fy3x2   fxyz   fyz2    fz3   fxz2   fzx2    fx3    tot
    1  0.000  0.000  0.000  0.000  0.050  0.105  0.000  0.000  0.000  0.000  0.000  0.000  0.000  0.000  0.000  0.000  0.155
    2  0.000  0.298  0.000  0.000  0.000  0.000  0.000  0.000  0.000  0.000  0.000  0.000  0.000  0.000  0.000  0.000  0.298
    3  0.000  0.298  0.000  0.000  0.000  0.000  0.000  0.000  0.000  0.000  0.000  0.000  0.000  0.000  0.000  0.000  0.298
tot    0.000  0.596  0.000  0.000  0.050  0.105  0.000  0.000  0.000  0.000  0.000  0.000  0.000  0.000  0.000  0.000  0.752
```

The filled states of r²SCAN+U, per eV and atom, summed from VASP's projections with a Gaussian of standard deviation 0.15 eV, and the two spectra in barns per eV and atom, are below. Rows with next to no filled states are left out.

| Binding energy (eV) | Cu s | Cu p | Cu d | Cu f | Br s | Br p | Br d | At 1.5 keV | At 6 keV |
| --- | --- | --- | --- | --- | --- | --- | --- | --- | --- |
| -0.4 | 0.000 | 0.000 | 0.000 | 0.000 | 0.000 | 0.001 | 0.000 | 10.7 | 0.256 |
| -0.2 | 0.000 | 0.000 | 0.003 | 0.000 | 0.000 | 0.012 | 0.000 | 41 | 0.977 |
| 0.0 | 0.000 | 0.000 | 0.015 | 0.000 | 0.000 | 0.058 | 0.000 | 109 | 2.59 |
| 0.2 | 0.000 | 0.000 | 0.033 | 0.000 | 0.000 | 0.123 | 0.000 | 232 | 5.53 |
| 0.4 | 0.001 | 0.001 | 0.072 | 0.001 | 0.001 | 0.254 | 0.001 | 432 | 10.2 |
| 0.6 | 0.003 | 0.002 | 0.137 | 0.001 | 0.001 | 0.451 | 0.001 | 695 | 16.4 |
| 0.8 | 0.005 | 0.005 | 0.210 | 0.003 | 0.002 | 0.678 | 0.001 | 937 | 22.2 |
| 1.0 | 0.006 | 0.011 | 0.226 | 0.004 | 0.002 | 0.750 | 0.001 | 1050 | 25.1 |
| 1.2 | 0.005 | 0.020 | 0.185 | 0.004 | 0.002 | 0.695 | 0.001 | 1040 | 25 |
| 1.4 | 0.005 | 0.029 | 0.144 | 0.005 | 0.002 | 0.650 | 0.002 | 966 | 23.5 |
| 1.6 | 0.005 | 0.034 | 0.123 | 0.005 | 0.003 | 0.587 | 0.002 | 891 | 21.7 |
| 1.8 | 0.005 | 0.039 | 0.141 | 0.005 | 0.004 | 0.538 | 0.002 | 831 | 19.9 |
| 2.0 | 0.005 | 0.039 | 0.175 | 0.004 | 0.005 | 0.480 | 0.002 | 784 | 17.9 |
| 2.2 | 0.005 | 0.031 | 0.235 | 0.003 | 0.004 | 0.385 | 0.002 | 775 | 16 |
| 2.4 | 0.011 | 0.026 | 0.399 | 0.002 | 0.004 | 0.325 | 0.002 | 872 | 15.4 |
| 2.6 | 0.024 | 0.028 | 0.781 | 0.001 | 0.005 | 0.347 | 0.002 | 1070 | 16.7 |
| 2.8 | 0.023 | 0.034 | 0.936 | 0.001 | 0.006 | 0.405 | 0.003 | 1280 | 18.6 |
| 3.0 | 0.029 | 0.034 | 1.090 | 0.001 | 0.007 | 0.400 | 0.003 | 1460 | 19.9 |
| 3.2 | 0.039 | 0.031 | 1.427 | 0.001 | 0.009 | 0.398 | 0.004 | 1580 | 20 |
| 3.4 | 0.024 | 0.023 | 1.336 | 0.001 | 0.007 | 0.327 | 0.004 | 1630 | 19.3 |
| 3.6 | 0.018 | 0.022 | 1.609 | 0.001 | 0.007 | 0.324 | 0.005 | 1660 | 19 |
| 3.8 | 0.020 | 0.028 | 1.527 | 0.001 | 0.007 | 0.370 | 0.005 | 1580 | 18.8 |
| 4.0 | 0.027 | 0.028 | 1.066 | 0.001 | 0.009 | 0.364 | 0.005 | 1300 | 17.1 |
| 4.2 | 0.030 | 0.019 | 0.606 | 0.001 | 0.010 | 0.263 | 0.004 | 914 | 13.4 |
| 4.4 | 0.021 | 0.009 | 0.271 | 0.000 | 0.007 | 0.141 | 0.002 | 609 | 10.1 |
| 4.6 | 0.033 | 0.006 | 0.245 | 0.000 | 0.009 | 0.150 | 0.002 | 511 | 9.55 |
| 4.8 | 0.054 | 0.005 | 0.317 | 0.000 | 0.012 | 0.221 | 0.004 | 544 | 10.8 |
| 5.0 | 0.056 | 0.003 | 0.304 | 0.000 | 0.011 | 0.221 | 0.003 | 577 | 11.3 |
| 5.2 | 0.054 | 0.002 | 0.334 | 0.000 | 0.009 | 0.204 | 0.003 | 578 | 10.4 |
| 5.4 | 0.032 | 0.002 | 0.438 | 0.000 | 0.006 | 0.149 | 0.003 | 550 | 8.28 |
| 5.6 | 0.007 | 0.002 | 0.538 | 0.000 | 0.003 | 0.092 | 0.003 | 448 | 5.47 |
| 5.8 | 0.000 | 0.000 | 0.227 | 0.000 | 0.001 | 0.031 | 0.001 | 264 | 2.73 |
| 6.0 | 0.000 | 0.000 | 0.020 | 0.000 | 0.000 | 0.002 | 0.000 | 97.5 | 0.919 |
| 13.8 | 0.000 | 0.000 | 0.000 | 0.000 | 0.004 | 0.000 | 0.000 | 72.3 | 4.3 |
| 14.0 | 0.000 | 0.000 | 0.002 | 0.000 | 0.080 | 0.000 | 0.000 | 271 | 16.1 |
| 14.2 | 0.000 | 0.003 | 0.009 | 0.000 | 0.392 | 0.001 | 0.000 | 667 | 39.7 |
| 14.4 | 0.001 | 0.011 | 0.014 | 0.002 | 0.842 | 0.001 | 0.000 | 1150 | 68.5 |
| 14.6 | 0.004 | 0.018 | 0.015 | 0.003 | 1.177 | 0.003 | 0.000 | 1450 | 86.4 |
| 14.8 | 0.010 | 0.017 | 0.009 | 0.002 | 1.039 | 0.003 | 0.000 | 1380 | 82.2 |
| 15.0 | 0.015 | 0.009 | 0.005 | 0.001 | 0.670 | 0.003 | 0.000 | 1040 | 62.1 |
| 15.2 | 0.015 | 0.003 | 0.003 | 0.000 | 0.411 | 0.002 | 0.000 | 667 | 39.8 |
| 15.4 | 0.009 | 0.001 | 0.002 | 0.000 | 0.214 | 0.001 | 0.000 | 368 | 22 |
| 15.6 | 0.003 | 0.000 | 0.001 | 0.000 | 0.069 | 0.000 | 0.000 | 164 | 9.77 |
| 15.8 | 0.000 | 0.000 | 0.000 | 0.000 | 0.009 | 0.000 | 0.000 | 52.9 | 3.16 |

The peaks at 1.5 keV are below. A peak's place in LAK is the energy that has the same share of the electrons above it.

| Phase | Binding energy (eV) | In LAK (eV) | Height (b/eV per atom) | Made of |
| --- | --- | --- | --- | --- |
| CuBr2 | 1.1 ± <0.1 | 1.1 | 1060 | Br p 84%, Cu d 15% |
| CuBr2 | 3.6 ± 0.2 | 3.8 | 1660 | Cu d 71%, Br p 26% |
| CuBr2 | 14.7 ± <0.1 | 14.7 | 1460 | Br s 98% |

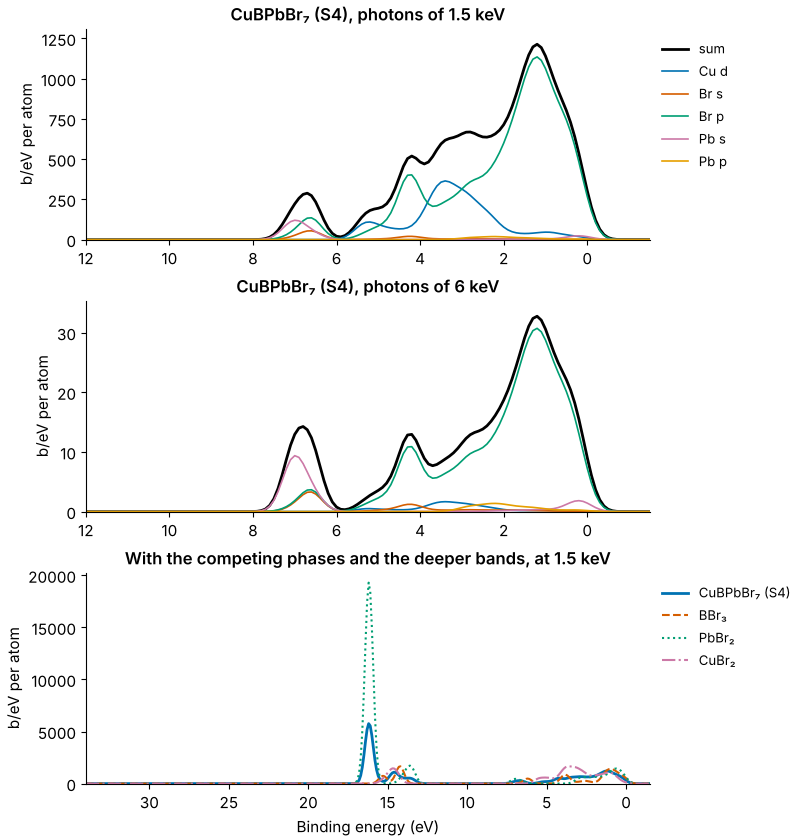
The valence photoemission of CuBPbBr7 (S4) in r²SCAN+U without spin–orbit coupling, by orbital at two photon energies, and beside its competing phases. Each crystal's energies are counted from its own valence top, or Fermi level if it has no gap, and lines are drawn 0.6 eV wide. The first two panels are scaled to the upper band, so a deeper peak may run off them.

### Wall times

Each is the whole time from the start to the converged result. Like runs can differ several times over from one machine to another.

```
VASP, r²SCAN+U, valence states, CuBPbBr7 (S4), 60 atoms, 500 eV, 6×2×2 k-points: 45.4 min on 60 virtual CPU cores (AMD EPYC)
VASP, LAK+U, valence states, CuBPbBr7 (S4), 60 atoms, 500 eV, 6×2×2 k-points: 40.5 min on 60 virtual CPU cores (AMD EPYC)
VASP, r²SCAN, valence states, BBr3, 8 atoms, 500 eV, 5×5×4 k-points: 0.40 min on 16 virtual CPU cores (AMD EPYC)
VASP, LAK, valence states, BBr3, 8 atoms, 500 eV, 5×5×4 k-points: 0.23 min on 16 virtual CPU cores (AMD EPYC)
VASP, r²SCAN, valence states, PbBr2, 12 atoms, 500 eV, 6×4×3 k-points: 1.6 min on 16 virtual CPU cores (AMD EPYC)
VASP, LAK, valence states, PbBr2, 12 atoms, 500 eV, 6×4×3 k-points: 1.2 min on 16 virtual CPU cores (AMD EPYC)
VASP, r²SCAN+U, valence states, CuBr2, 3 atoms, 500 eV, 9×8×5 k-points: 2.5 min on 16 virtual CPU cores (Intel(R) Xeon(R) Processor @ 2.80GHz)
VASP, LAK+U, valence states, CuBr2, 3 atoms, 500 eV, 9×8×5 k-points: 2.3 min on 16 virtual CPU cores (AMD EPYC)
```

## Surface energies, cleavage and equilibrium shape of CuBPbBr₇, polymorph S4

### Set-up

The slabs are cut from polymorph S4, as DFT relaxed it. Some spins start up and the others down, as in the lowest order that fits the crystal's cell. No other order or filling of the orbitals was tried in the slabs. U is 3.1 eV on Cu, as calculated for this crystal. The crystal's cell and atoms were relaxed without U, and are kept. Miller indices refer to the conventional P1 cell with a = 4.273, b = 18.612 and c = 24.183 Å, α = 103.8°, β = 91.2° and γ = 92.2°.

A face's energy γ is what it costs to make a unit of its area, found from a slab with two faces: γ = (E_slab − N e_crystal)/2A, where the slab has N atoms and A is the area of one side. It sets which faces a crystal shows, where it cleaves, and how much small particles or thin films pay for their surface.

The many faces and cuts are ranked first in PET-OMat, an open machine-learned potential trained on PBE and PBE+U, with the D3 dispersion correction added. The faces tried are the lattice's densest planes and those whose planes of atoms lie furthest apart. Each is cut between every two planes of atoms, through a plane whose atoms can be shared between the two sides, and along the path that breaks the weakest bonds, which needn't be flat. Every slab has the crystal's own composition. The lowest cuts are relaxed with their middle held, first in their own symmetry and then after a random shake of 0.1 Å.

### The ranking in PET-OMat

| Face | Spacing of lattice planes (Å) | Widest empty space between planes of atoms (Å) | Faces of its kind, with their opposites |
| --- | --- | --- | --- |
| (001) | 23.47 | 3.03 | 2 |
| (010) | 18.06 | 0.82 | 2 |
| (0 1 −1) | 16.33 | 1.25 | 2 |
| (011) | 12.90 | 0.60 | 2 |
| (0 1 −2) | 11.13 | 0.53 | 2 |
| (0 2 −1) | 9.20 | 0.95 | 2 |
| (012) | 8.91 | 0.44 | 2 |
| (0 1 −3) | 7.90 | 0.34 | 2 |
| (021) | 7.82 | 0.38 | 2 |
| (0 2 −3) | 6.77 | 0.42 | 2 |
| (0 3 −2) | 5.97 | 1.04 | 2 |
| (061) | 2.90 | 1.02 | 2 |
| (031) | 5.52 | 0.97 | 2 |

(061) gave no usable slab, being too large or rejected as below.

For the cuts that were relaxed the program returned the following, with energies in J/m². Each relaxation has at most 90 steps, and a shake is kept only if it gains over 0.02 J/m² and 4%. A result is rejected if an atom moves over 3 Å, atoms come too close, the slab swells by 2.4 Å or its surface energy falls below −0.03 J/m², which may also drop a real reconstruction. Broken bonds are counted for one surface cell, whose area is given. A bond's cutoff is put in the widest gap among that pair's distances in the crystal, between 1.15 and 1.4 times the shortest, which gives 2.41 Å for B–Br, 2.98 Å for Cu–Br and 3.85 Å for Pb–Br.

| Face | Atoms | Area (Å²) | Like sides | Broken bonds | Largest move (Å) | As cut | Relaxed | Shaken |
| --- | --- | --- | --- | --- | --- | --- | --- | --- |
| (001) | 60 | 79.5 | no | none | 0.91 | 0.085 | 0.081 | 0.081 |
| (001) | 60 | 79.5 | no | none | 0.89 | 0.088 | 0.082 | 0.082 |
| (001) | 60 | 79.5 | no | 3 Pb–Br | 0.99 | 0.107 | 0.091 | 0.091 |
| (001) | 60 | 79.5 | no | 3 Pb–Br | 0.98 | 0.107 | 0.094 | 0.094 |
| (0 1 −1) | 60 | 114.3 | no | 2 Cu–Br, 4 Pb–Br | 0.90 | 0.233 | 0.162 | 0.162 |
| (0 1 −1) | 60 | 114.3 | no | 4 Pb–Br, 2 Cu–Br | 1.03 | 0.235 | 0.164 | 0.164 |
| (010) | 60 | 103.3 | no | 2 Cu–Br, 2 Pb–Br | 0.84 | 0.231 | 0.166 | 0.166 |
| (0 1 −1) | 60 | 114.3 | no | 4 Pb–Br, 2 Cu–Br | 0.88 | 0.236 | 0.166 | 0.166 |
| (0 1 −1) | 60 | 114.3 | no | 4 Pb–Br, 2 Cu–Br | 0.84 | 0.233 | 0.167 | 0.167 |
| (021) | 120 | 238.5 | no | 4 Cu–Br, 4 Pb–Br | 2.62 | 0.273 | 0.169 | 0.169 |
| (010) | 120 | 206.6 | no | 4 Cu–Br, 4 Pb–Br | 1.62 | 0.261 | 0.171 | 0.171 |
| (011) | 60 | 144.6 | no | 2 Pb–Br, 2 Cu–Br | 1.73 | 0.247 | 0.171 | 0.171 |
| (011) | 60 | 144.6 | no | 2 Pb–Br, 2 Cu–Br | 0.82 | 0.212 | 0.176 | 0.176 |
| (0 3 −2) | 120 | 312.6 | no | 6 Cu–Br, 12 Pb–Br | 1.06 | 0.252 | 0.181 | 0.181 |
| (010) | 120 | 206.6 | no | 4 Cu–Br, 4 Pb–Br | 2.11 | 0.262 | 0.182 | 0.182 |
| (010) | 120 | 206.6 | no | 4 Cu–Br, 4 Pb–Br | 2.24 | 0.263 | 0.182 | 0.182 |
| (0 1 −2) | 60 | 167.5 | no | 8 Pb–Br, 2 Cu–Br | 2.90 | 0.360 | 0.187 | 0.187 |
| (031) | 120 | 337.9 | no | 6 Cu–Br, 6 Pb–Br | 1.82 | 0.279 | 0.187 | 0.187 |
| (031) | 120 | 337.9 | no | 6 Cu–Br, 6 Pb–Br | 2.04 | 0.260 | 0.189 | 0.189 |
| (0 3 −2) | 120 | 312.6 | no | 6 Cu–Br, 6 Pb–Br | 1.41 | 0.281 | 0.191 | 0.191 |
| (031) | 120 | 337.9 | no | 6 Cu–Br, 6 Pb–Br | 0.60 | 0.246 | 0.191 | 0.191 |
| (010) | 60 | 103.3 | no | 2 Cu–Br, 2 Pb–Br | 0.57 | 0.268 | 0.200 | 0.199 |
| (0 1 −1) | 60 | 114.3 | no | 2 Cu–Br, 4 Pb–Br | 0.58 | 0.276 | 0.212 | 0.212 |
| (0 1 −2) | 60 | 167.5 | no | 8 Pb–Br, 2 Cu–Br | 1.22 | 0.354 | 0.215 (cut to 40 steps, as more were rejected) | rejected |
| (0 1 −2) | 60 | 167.5 | no | 8 Pb–Br, 2 Cu–Br | 1.50 | 0.360 | 0.230 (cut to 40 steps, as more were rejected) | rejected |
| (011) | 60 | 144.6 | no | 6 Pb–Br, 2 Cu–Br | 0.78 | 0.323 | 0.232 | 0.232 |
| (011) | 60 | 144.6 | no | 2 Cu–Br, 2 Pb–Br | 0.82 | 0.248 | 0.235 | 0.235 |
| (011) | 60 | 144.6 | no | 6 Pb–Br, 2 Cu–Br | 0.57 | 0.326 | 0.236 | 0.236 |
| (0 1 −2) | 120 | 335.1 | no | 15 Pb–Br, 1 B–Br, 4 Cu–Br | 2.92 | 0.460 | 0.301 (cut to 40 steps, as more were rejected) | 0.265 |
| (0 2 −1) | 120 | 405.7 | no | 3 B–Br, 12 Pb–Br, 8 Cu–Br | 2.60 | 0.478 | 0.318 (cut to 40 steps, as more were rejected) | 0.296 |
| (012) | 120 | 209.3 | no | 2 Cu–Br, 6 Pb–Br, 2 B–Br | 2.28 | 0.562 | 0.365 | 0.303 |
| (012) | 120 | 209.3 | no | 2 Cu–Br, 6 Pb–Br, 2 B–Br | 2.20 | 0.563 | 0.307 | 0.297 |
| (0 2 −1) | 60 | 202.8 | no | 1 B–Br, 6 Pb–Br, 4 Cu–Br | 2.63 | 0.436 | 0.317 | 0.317 |
| (0 2 −1) | 60 | 202.8 | no | 1 B–Br, 6 Pb–Br, 4 Cu–Br | 1.14 | 0.435 | 0.337 | 0.337 |
| (0 2 −1) | 60 | 202.8 | no | 1 B–Br, 6 Pb–Br, 4 Cu–Br | 0.97 | 0.439 | 0.340 | 0.340 |
| (021) | 120 | 238.5 | no | 2 B–Br, 8 Pb–Br, 4 Cu–Br | 1.97 | 0.698 | 0.356 (cut to 40 steps, as more were rejected) | rejected |
| (0 1 −3) | 120 | 236.0 | no | 4 Cu–Br, 2 B–Br, 8 Pb–Br | 1.94 | 0.636 | 0.359 (cut to 40 steps, as more were rejected) | rejected |
| (0 1 −3) | 120 | 236.0 | no | 4 Cu–Br, 8 Pb–Br, 2 B–Br | 1.51 | 0.637 | 0.377 (cut to 40 steps, as more were rejected) | rejected |
| (0 2 −3) | 120 | 275.6 | no | 9 Pb–Br, 4 Cu–Br, 3 B–Br | 2.13 | 0.621 | 0.437 | 0.436 |
| (0 2 −3) | 120 | 275.6 | no | 9 Pb–Br, 3 B–Br, 4 Cu–Br | 2.42 | 0.622 | 0.443 | 0.443 |

A face's best cut is its lowest, though a tie within 5% goes to one with like sides, and then to the one with fewest atoms. The whole ranking took 8 minutes on a machine with 16 CPU cores.

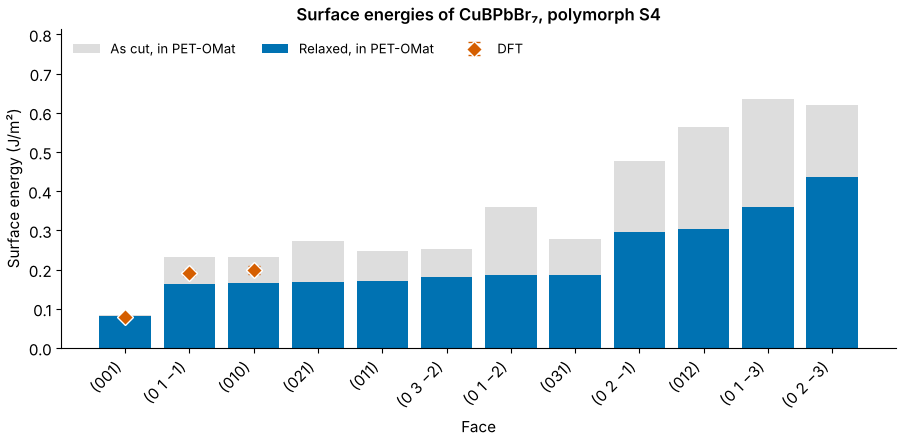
The energy of each face's best cut, before and after relaxing in PET-OMat, and in DFT for the faces that were run there, with their numerical errors where those are larger than the markers.

### Slabs in DFT

The faces (001), (0 1 −1) and (010) are calculated in r²SCAN+rVV10+U, in VASP with a 600 eV cutoff. Each run starts from PET-OMat's slab. After each DFT point, the next geometry is the least of PET-OMat's energy with its slope corrected to DFT's forces, within 0.2 Å.

#### The (001) face

The slab has 60 atoms in 1 repeat of the crystal, and as cut is 20.5 Å thick between its outermost atoms, with 14.4 Å of vacuum. Its surface cell is 4.273 by 18.612 Å at 92.2°, with an area of 79.47 Å², and its k-mesh is 6×2×1. The cut breaks no bond of the crystal's first shells. For speed the projectors are applied in real space, here and in the crystal's run. Its two sides differ, so a dipole correction is applied, and the energy is the mean of the two. The 27 atoms nearest the middle are held.

The crystal itself is calculated first, in a cell with the same surface vectors and a 6×2×1 mesh, so that errors of the mesh cancel. VASP printed:

```
  FREE ENERGIE OF THE ION-ELECTRON SYSTEM (eV)
  ---------------------------------------------------
  free  energy   TOTEN  =     -1019.37316513 eV

  energy  without entropy=    -1019.37316513  energy(sigma->0) =    -1019.37316513

 POSITION                                       TOTAL-FORCE (eV/Angst)
 -----------------------------------------------------------------------------------
      3.12600     -0.06082     14.82167         0.002980     -0.006783      0.004690
      0.23319     -0.15613      2.71022        -0.007121      0.014375      0.006777
      1.92949      6.07450     14.80854         0.001075     -0.014940     -0.018079
      0.85798      6.07321      2.71667        -0.008161     -0.013773      0.010720
      1.60024     12.27534     14.67312         0.006818     -0.005780      0.007075
      3.68346     12.27585      2.62414        -0.005351     -0.009660      0.004248
      1.28454      7.41143     20.45602        -0.001569      0.030773     -0.003194
     -0.27408     10.51333     20.46274         0.001277     -0.001085     -0.016978
      3.10503     -5.00625     20.47450         0.025426     -0.081372     -0.007877
      1.61986     -1.87812     20.47982        -0.026362      0.063412     -0.001645
      0.11103      1.22299     20.46818         0.031006     -0.045288     -0.011164
      2.91126      4.35424     20.49644        -0.028402      0.038599      0.001986
      0.66180      0.52563      4.43806         0.006820     -0.004949      0.001749
      0.06787     16.71908      2.15434        -0.009640      0.008187      0.002217
      2.65300     13.43389      1.51578         0.003239      0.005333      0.003731
      2.54359      3.54452      5.38760        -0.001271      0.003309     -0.001108
      2.42191     11.65706     21.89675        -0.074949      0.016584      0.062312
      1.98599     14.01524     15.30243         0.004620     -0.013725     -0.006526
      2.62429     -0.76706     13.12448        -0.007417      0.010445      0.008545
      0.62860     11.04871     15.75684        -0.002491      0.003848     -0.012481
     -0.02678     14.87933     12.08516         0.000722      0.009170      0.008687
      2.80753     -1.69802      9.46533        -0.000926     -0.007786     -0.009423
      1.23882      9.32007     18.99459         0.048401      0.027833     -0.070120
     -0.18610      8.62452     21.94647        -0.039564     -0.034994      0.064839
     -0.36411     12.42226     19.00590         0.023414      0.081058     -0.070625
      0.40457      1.49064      7.99498        -0.010372      0.009290      0.015534
      0.26294      6.75220      4.39527         0.000569     -0.001233      0.005598
      0.51964      4.27994      2.21931         0.007161      0.007512      0.008680
      3.51921      0.96660      1.52974         0.006127     -0.002393      0.004932
      2.29866      9.74415      5.32927        -0.002354     -0.000867     -0.001234
      0.08215     -0.70017     21.90760        -0.033841     -0.009120      0.057599
      2.64454      1.69182     15.34720         0.002563     -0.004316      0.006497
      2.44211      5.41083     13.09892        -0.005395     -0.003910      0.001551
     -0.17105     -1.18222     16.01334        -0.002697     -0.008543     -0.011254
      0.39209      2.41937     12.12736        -0.009234      0.005876     -0.000822
      2.53885      4.49141      9.51843         0.008426     -0.017120     -0.014802
      3.09350     -3.09438     19.01557         0.057278      0.014953     -0.052573
      1.52908     -3.82822     21.89079        -0.045404     -0.017202      0.053287
      1.72455      0.07942     19.08177         0.037740      0.011029     -0.054997
      0.17016      7.68856      7.96935        -0.004365      0.013273      0.001170
     -0.00297     12.92950      4.31684        -0.000625     -0.000731     -0.006711
     -0.13367     10.53765      2.02828        -0.002968     -0.003219     -0.003161
      1.78197      7.24474      1.53315        -0.001176     -0.000739     -0.007397
      2.10527     15.90482      5.34042        -0.008177     -0.014683      0.009465
      1.30546      5.48884     21.90156        -0.011913     -0.068288      0.058559
      2.40895      7.81665     15.36955        -0.004932      0.013027      0.008274
      2.19842     11.67493     12.96369        -0.008229     -0.003100     -0.010422
      0.92996      4.93764     15.96606         0.010494      0.010200     -0.002123
      0.17367      8.61887     12.11537         0.008464      0.010453      0.012688
      2.30531     10.68507      9.46303         0.003134     -0.016391     -0.004168
      0.09516      3.12793     19.00377         0.057712      0.028538     -0.046430
      2.93730      2.45142     21.95807        -0.050808     -0.013395      0.060159
      2.90988      6.28070     19.05987         0.056696     -0.027279     -0.068985
     -0.01959     13.87886      7.96000         0.003695      0.010180      0.013876
      2.11191     14.06806     10.32927        -0.002445      0.015592      0.009561
      0.40061      4.33217      7.14971         0.000745     -0.014060     -0.005341
      2.53666      1.64091     10.35992        -0.000429      0.014530      0.006496
      0.15638     10.52555      7.09649        -0.000689     -0.012194     -0.003562
      2.31502      7.85132     10.33983         0.000804      0.015366      0.008309
     -0.03682     16.71609      7.09504         0.001870     -0.013828     -0.006613
 -----------------------------------------------------------------------------------
    total drift:                                0.046380     -0.046988     -0.025608
```

Its 60 atoms have −1019.3732 eV, or −16.98955 eV each, and its largest force is 0.110 eV/Å. Those leftover forces are taken off the slab's, and the work that they do is added back to its energy, so that only the face moves the atoms.

The slab's point 1:

```
       N       E                     dE             d eps       ncg     rms          rms(c)
DAV:   1    -0.101858092006E+04   -0.10186E+04   -0.10217E+01 14608   0.203E+01    0.264E+00
DAV:   2    -0.101856835796E+04    0.12562E-01   -0.76546E-01 20376   0.704E+00    0.207E+00
DAV:   3    -0.101855044582E+04    0.17912E-01   -0.27080E-01 20256   0.494E+00    0.105E+00
DAV:   4    -0.101855741848E+04   -0.69727E-02   -0.14243E-01 19504   0.553E+00    0.768E-01
DAV:   5    -0.101855942011E+04   -0.20016E-02   -0.52225E-02 19984   0.194E+00    0.510E-01
DAV:   6    -0.101856312072E+04   -0.37006E-02   -0.13051E-02 18640   0.166E+00    0.205E-01
DAV:   7    -0.101856323646E+04   -0.11574E-03   -0.34715E-03 20056   0.963E-01    0.916E-02
DAV:   8    -0.101856313566E+04    0.10081E-03   -0.12183E-03 18704   0.305E-01    0.606E-02
DAV:   9    -0.101856289892E+04    0.23674E-03   -0.18554E-04 14168   0.161E-01    0.207E-02
DAV:  10    -0.101856292132E+04   -0.22404E-04   -0.12579E-04 11896   0.101E-01    0.123E-02
DAV:  11    -0.101856297432E+04   -0.53002E-04   -0.81162E-05  9432   0.604E-02    0.833E-03
DAV:  12    -0.101856298465E+04   -0.10331E-04   -0.16549E-05  7856   0.459E-02
   1 F= -.10185630E+04 E0= -.10185630E+04  d E =-.223139E-72  mag=     2.0000

  FREE ENERGIE OF THE ION-ELECTRON SYSTEM (eV)
  ---------------------------------------------------
  free  energy   TOTEN  =     -1018.56298465 eV

  energy  without entropy=    -1018.56298465  energy(sigma->0) =    -1018.56298465

 dipolmoment           0.000000      0.000000     -0.000809 electrons x Angstroem

 POSITION                                       TOTAL-FORCE (eV/Angst)
 -----------------------------------------------------------------------------------
      3.15667      6.48595     14.31340        -0.011978      0.004859      0.007600
      3.26953     12.65217     14.39947        -0.006380      0.002314      0.005459
      0.33119      0.28332     14.40593        -0.005002      0.017994      0.016696
      1.24247      6.83952     26.67815        -0.033873      0.006384      0.069304
      1.35410      0.58393     26.56344        -0.055161      0.019319      0.128110
      1.88821     13.04781     26.61145         0.051403      0.009729      0.111549
      1.34544      7.42462      8.70301         0.007731      0.019465      0.001245
     -0.20767     10.52278      8.68716         0.011396     -0.003778      0.014057
      0.18143      1.24119      8.70322         0.020253     -0.058887     -0.007858
      2.48068     13.61506      8.67504         0.034593     -0.079727     -0.013981
      0.95451     16.72095      8.67278        -0.039365      0.079863     -0.011272
      2.95009      4.35296      8.73271        -0.035352      0.039214     -0.011872
      1.31159      9.32895      7.23577         0.063970      0.025715     -0.060151
      0.17689      3.16125      7.26106         0.048818      0.011149     -0.061282
     -0.27010     12.42111      7.21814         0.034054      0.097563     -0.068603
      2.46886     15.53165      7.22343         0.062081      0.019172     -0.072531
      2.92880      6.27066      7.28583         0.050492     -0.000932     -0.063152
      1.71015      0.06400      7.25870         0.041015      0.019696     -0.068878
      0.89948     14.78651     10.09638        -0.041852     -0.038525      0.058264
      2.50919     11.69074     10.11519        -0.081992      0.017927      0.079276
      1.36826      5.50197     10.14989        -0.027293     -0.053891      0.081487
     -0.56590     17.90243     10.12215        -0.051008     -0.011157      0.052464
     -0.12200      8.64474     10.18562        -0.052216     -0.048966      0.062545
      2.97620      2.44041     10.18289        -0.060018     -0.017085      0.058450
      2.12621      7.64399     13.20503         0.008676      0.014762      0.001698
      2.28267     13.77490     13.21900         0.005727     -0.007130      0.022150
      1.25518      1.45484     13.22240        -0.011205      0.004339      0.008473
      3.61242      4.74775     13.71754         0.004829      0.022404      0.010097
      3.81396     10.92918     13.84359         0.000746      0.008326     -0.001399
      3.55598     17.08824     13.90857         0.003088      0.003834      0.011620
      3.74311      7.13960     16.00609        -0.003342     -0.004069     -0.015319
      4.00903      0.96231     16.08452         0.002216     -0.006134     -0.004991
      3.69814     13.33393     16.12731        -0.009127     -0.010715     -0.002003
      1.77187      3.95425     17.01852        -0.021283     -0.004643     -0.011256
      1.57848     10.11493     17.02967         0.011801     -0.012173      0.001874
      1.30705     16.35282     17.07685        -0.000037     -0.008022      0.013550
      3.72650      8.08896     19.64926         0.017358      0.017580      0.024520
      3.91625      1.89867     19.65860        -0.008542      0.010279      0.014932
      3.44091     14.29894     19.68423         0.003624      0.003431      0.020090
      1.77853      4.89518     21.15229        -0.014698      0.009390      0.011731
      1.57100     11.11027     21.15459         0.013598     -0.029700      0.003352
      1.30231     17.29971     21.20769         0.003221     -0.032188      0.007268
      3.73383      9.09698     23.77545         0.015679      0.000290     -0.043962
      3.91470      2.91503     23.76898         0.011512     -0.009345     -0.039079
      3.43206     15.27807     23.79479        -0.004392     -0.005552     -0.045493
      1.63095      5.94265     25.03719         0.007667      0.042131      0.059053
      1.14803     18.32222     24.93783         0.009178      0.010134     -0.032706
      1.43988     12.11290     25.01109        -0.015054      0.009656     -0.013485
      1.72360      8.65395     26.95064        -0.047161     -0.127819     -0.004059
      1.37585     14.85074     26.88691         0.019678     -0.106199      0.020089
      1.77011      2.40036     26.89807        -0.013343     -0.104294      0.002570
      0.36394      5.86772     28.07186         0.058730      0.053038     -0.152760
     -0.29958     18.16068     27.87705         0.070357      0.042633     -0.097958
      2.85549     12.11459     27.97314        -0.063426      0.032354     -0.109319
      3.70927     10.92620     18.78429        -0.001077     -0.015073     -0.011673
      3.90247      4.73565     18.78575         0.002354     -0.009515      0.012580
      3.43695     17.14047     18.83896         0.000860     -0.005580      0.001154
      1.58512      8.27817     22.01852         0.017406      0.027086      0.013460
      1.78823      2.06142     22.02908        -0.005701      0.061414      0.017438
      1.30012     14.44920     22.04918         0.005767      0.047652      0.000836
 -----------------------------------------------------------------------------------
    total drift:                                0.026646      0.011384      0.089868
```

The slab's point 2, which is its lowest:

```
       N       E                     dE             d eps       ncg     rms          rms(c)
DAV:   1    -0.986593867536E+03   -0.98659E+03   -0.71686E+02 12768   0.498E+02    0.121E+01
DAV:   2    -0.101751901933E+04   -0.30925E+02   -0.32397E+02 19424   0.643E+01    0.314E+00
DAV:   3    -0.101857798064E+04   -0.10590E+01   -0.12595E+01 20656   0.239E+01    0.255E+00
DAV:   4    -0.101864606330E+04   -0.68083E-01   -0.89257E-01 20232   0.681E+00    0.211E+00
DAV:   5    -0.101857414122E+04    0.71922E-01   -0.18241E-01 20032   0.527E+00    0.888E-01
DAV:   6    -0.101858210645E+04   -0.79652E-02   -0.17521E-01 19312   0.331E+00    0.339E-01
DAV:   7    -0.101858980864E+04   -0.77022E-02   -0.49855E-02 19824   0.154E+00    0.310E-01
DAV:   8    -0.101858996728E+04   -0.15864E-03   -0.52380E-03 18288   0.680E-01    0.218E-01
DAV:   9    -0.101858974524E+04    0.22204E-03   -0.41254E-03 18344   0.667E-01    0.823E-02
DAV:  10    -0.101858990438E+04   -0.15915E-03   -0.15104E-03 18784   0.291E-01    0.436E-02
DAV:  11    -0.101858991160E+04   -0.72202E-05   -0.13584E-04 14456   0.164E-01
   1 F= -.10185899E+04 E0= -.10185899E+04  d E =-.288105E-48  mag=     2.0000

  FREE ENERGIE OF THE ION-ELECTRON SYSTEM (eV)
  ---------------------------------------------------
  free  energy   TOTEN  =     -1018.58991160 eV

  energy  without entropy=    -1018.58991160  energy(sigma->0) =    -1018.58991160

 dipolmoment           0.000000      0.000000     -0.013490 electrons x Angstroem

 POSITION                                       TOTAL-FORCE (eV/Angst)
 -----------------------------------------------------------------------------------
      3.15667      6.48595     14.31340        -0.010302      0.001359      0.010251
      3.26953     12.65217     14.39947        -0.005782      0.002667      0.008658
      0.33119      0.28332     14.40593        -0.004543      0.016983      0.018522
      1.18543      6.76237     26.59112        -0.006904     -0.013320      0.001922
      1.37194      0.49876     26.54591         0.005405     -0.023621     -0.014960
      1.90875     12.94243     26.56898         0.013064     -0.015233      0.012941
      1.34744      7.43103      8.73887         0.001275      0.042423      0.036401
     -0.18143     10.54128      8.73690         0.019715     -0.002736      0.011424
      0.12595      1.22349      8.66903        -0.008551     -0.025742     -0.044983
      2.48993     13.62635      8.68201         0.033855     -0.065221      0.015836
      0.92586     16.71996      8.64718        -0.039646      0.044666     -0.008216
      2.90640      4.34531      8.71970        -0.065319      0.038178     -0.018467
      1.34186      9.34731      7.28768         0.033740      0.023636     -0.060023
      0.11947      3.15159      7.23526         0.067593      0.031569     -0.046686
     -0.23462     12.43401      7.25314         0.002913      0.085366     -0.067911
      2.45807     15.53010      7.20790         0.048760      0.006452     -0.038883
      2.91353      6.28500      7.30364         0.064318     -0.050646     -0.079128
      1.66928      0.05972      7.22574         0.048180     -0.002047     -0.052426
      0.90194     14.79830     10.09544        -0.034425     -0.004782      0.043571
      2.51554     11.71007     10.14217        -0.055659      0.016543      0.036846
      1.34034      5.49122     10.16063        -0.021822     -0.068349      0.050338
     -0.61206     17.89063     10.09285        -0.018752     -0.019218      0.051603
     -0.13555      8.64196     10.21175        -0.040572     -0.041127      0.063478
      2.92352      2.42143     10.15443        -0.045066     -0.013701      0.059294
      2.12621      7.64399     13.20503         0.006432      0.007427      0.009939
      2.28267     13.77490     13.21900         0.004667     -0.000627      0.034533
      1.25518      1.45484     13.22240        -0.015427     -0.002698      0.003995
      3.61242      4.74775     13.71754         0.004103      0.024321      0.014867
      3.81396     10.92918     13.84359         0.002076      0.007205      0.002967
      3.55598     17.08824     13.90857         0.004903      0.006359      0.011013
      3.74311      7.13960     16.00609        -0.003319     -0.006163     -0.013389
      4.00903      0.96231     16.08452         0.003710     -0.007832     -0.002346
      3.69814     13.33393     16.12731        -0.009198     -0.012568     -0.002002
      1.77187      3.95425     17.01852        -0.019832     -0.004644     -0.005288
      1.57848     10.11493     17.02967         0.012487     -0.012947      0.006613
      1.30705     16.35282     17.07685         0.001077     -0.007709      0.019250
      3.72650      8.08896     19.64926         0.017510      0.017226      0.022715
      3.91625      1.89867     19.65860        -0.004396      0.010659      0.013394
      3.44091     14.29894     19.68423         0.006316      0.003323      0.020114
      1.77853      4.89518     21.15229        -0.011038      0.007405      0.006730
      1.57100     11.11027     21.15459         0.014116     -0.025100     -0.010791
      1.30231     17.29971     21.20769         0.005390     -0.031286      0.001259
      3.73402      9.10590     23.76133        -0.002159      0.001308     -0.004108
      3.91911      2.90532     23.76567         0.006521      0.005790      0.004907
      3.43441     15.27251     23.79277        -0.007325     -0.000045     -0.009959
      1.70303      5.94489     24.94697        -0.018511     -0.018830     -0.020671
      1.17503     18.30751     24.88549        -0.008983      0.002136     -0.000037
      1.43980     12.09134     24.92729         0.000475      0.027239     -0.007160
      1.59772      8.56965     26.96299         0.003309     -0.020408     -0.035748
      1.39700     14.72409     26.94068         0.006316      0.003896     -0.015075
      1.78843      2.29685     26.94796         0.000911     -0.001423     -0.007649
      0.26061      5.70766     27.87972        -0.016403     -0.002946      0.008294
     -0.27875     18.02099     27.80672         0.004367      0.005877     -0.003088
      2.88472     11.93806     27.86264        -0.007935      0.011809     -0.003495
      3.70927     10.92620     18.78429         0.000213     -0.014374     -0.004319
      3.90247      4.73565     18.78575         0.002686     -0.009980      0.016450
      3.43695     17.14047     18.83896         0.001751     -0.004724      0.005388
      1.58512      8.27817     22.01852         0.021322      0.001994     -0.020802
      1.78823      2.06142     22.02908         0.001840      0.042043     -0.009861
      1.30012     14.44920     22.04918         0.010554      0.034186     -0.016042
 -----------------------------------------------------------------------------------
    total drift:                               -0.024873      0.068481     -0.034911

 magnetization (x)

# of ion       s       p       d       f       tot
--------------------------------------------------
    1        0.000   0.000   0.000   0.000   0.000
    2       -0.000  -0.000   0.000   0.000  -0.000
    3       -0.000  -0.000   0.000   0.000  -0.000
    4       -0.000  -0.000   0.000   0.000  -0.000
    5       -0.000  -0.000   0.000   0.000  -0.000
    6       -0.000  -0.000   0.000   0.000  -0.000
    7       -0.006  -0.010   0.573  -0.000   0.557
    8       -0.006  -0.010   0.574  -0.000   0.558
    9        0.005   0.009  -0.567   0.000  -0.553
   10       -0.005  -0.008   0.579  -0.000   0.566
   11        0.005   0.009  -0.569   0.000  -0.556
   12       -0.005  -0.008   0.576  -0.000   0.564
   13        0.007   0.168  -0.000   0.000   0.174
   14        0.000   0.002  -0.000   0.000   0.002
   15        0.006   0.167  -0.000   0.000   0.173
   16        0.000   0.001   0.000   0.000   0.001
   17        0.006   0.163  -0.000   0.000   0.168
   18       -0.006  -0.159   0.000   0.000  -0.164
   19       -0.000  -0.000  -0.000   0.000  -0.000
   20        0.006   0.165  -0.000   0.000   0.171
   21        0.006   0.164  -0.000   0.000   0.170
   22       -0.005  -0.162   0.001   0.000  -0.167
   23        0.006   0.165  -0.000   0.000   0.172
   24        0.000   0.001  -0.000   0.000   0.001
   25        0.000   0.004   0.000   0.000   0.004
   26       -0.000   0.002  -0.000   0.000   0.001
   27        0.000   0.001  -0.000   0.000   0.001
   28        0.000   0.001   0.000   0.000   0.001
   29        0.000   0.001   0.000   0.000   0.001
   30       -0.000  -0.002  -0.000   0.000  -0.002
   31        0.000   0.000   0.000   0.000   0.000
   32        0.000  -0.000   0.000   0.000  -0.000
   33       -0.000  -0.000  -0.000   0.000  -0.000
   34        0.000   0.000   0.000   0.000   0.000
   35        0.000   0.000   0.000   0.000   0.000
   36       -0.000  -0.000  -0.000   0.000  -0.000
   37        0.000   0.000   0.000   0.000   0.000
   38        0.000   0.000   0.000   0.000   0.000
   39        0.000   0.000  -0.000   0.000   0.000
   40        0.000   0.000  -0.000   0.000   0.000
   41        0.000   0.000  -0.000   0.000   0.000
   42        0.000   0.000  -0.000   0.000   0.000
   43        0.000   0.000  -0.000   0.000   0.000
   44        0.000   0.000   0.000   0.000   0.000
   45       -0.000  -0.000  -0.000   0.000  -0.000
   46       -0.000   0.000   0.000   0.000   0.000
   47       -0.000   0.000   0.000   0.000   0.000
   48        0.000   0.000   0.000   0.000   0.000
   49        0.000  -0.000  -0.000   0.000  -0.000
   50        0.000  -0.000  -0.000   0.000  -0.000
   51        0.000  -0.000  -0.000   0.000  -0.000
   52       -0.000   0.000  -0.000   0.000   0.000
   53       -0.000   0.000  -0.000   0.000   0.000
   54       -0.000   0.000  -0.000   0.000   0.000
   55        0.000  -0.000   0.000   0.000   0.000
   56        0.000   0.000   0.000   0.000   0.000
   57        0.000  -0.000  -0.000  -0.000  -0.000
   58        0.000  -0.000   0.000  -0.000  -0.000
   59        0.000  -0.000   0.000   0.000   0.000
   60        0.000  -0.000   0.000  -0.000  -0.000
--------------------------------------------------
tot          0.015   0.663   1.166  -0.000   1.844
```

The whole job in r²SCAN+rVV10+U, with the crystal's run, took 118 minutes on a machine with 16 CPU cores. For each point the relaxation's driver returned the following. Its force is the largest on a free atom, after the crystal's are taken off.

| Point | Energy (eV) | Work added back (eV) | Largest force (eV/Å) | Surface energy (J/m²) | Expected further fall (J/m²) | Electronic cycles |
| --- | --- | --- | --- | --- | --- | --- |
| 1 | −1018.5630 | −0.0094 | 0.171 | 0.0807 | 0.0029 | 12 |
| 2 | −1018.5899 | −0.0108 | 0.056 | 0.0779 | 0.0010 | 11 |

At the lowest point, γ = (E_slab + W − N e_crystal)/2A = (−1018.5899 + (−0.0108) − 60 × (−16.98955))/(2 × 79.47) = 0.00486 eV/Å², or 0.078 J/m². PET-OMat gave 0.081. The largest force on a held atom is 0.04 eV/Å. The relaxation ends here, since a further step is expected to gain under 0.004 J/m².

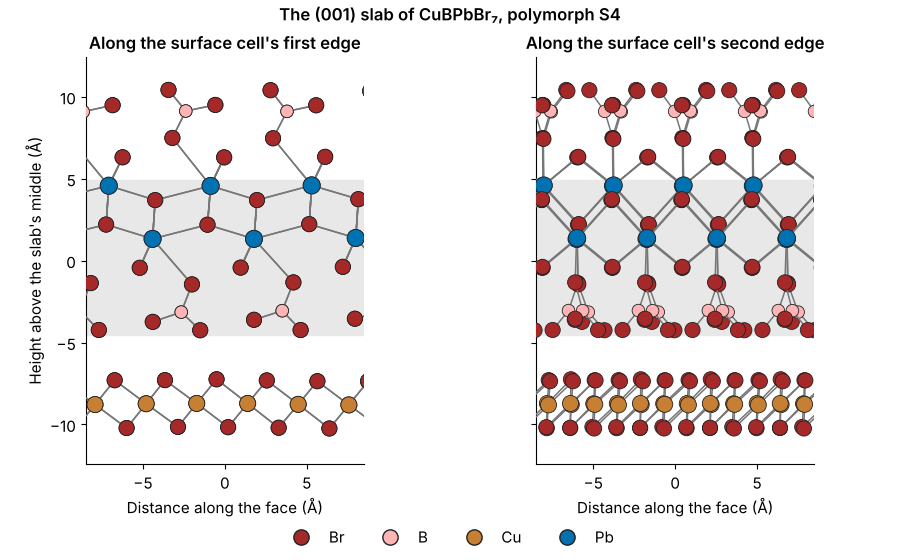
The (001) slab at its lowest point in DFT, seen edge on from two directions, with vacuum above and below. The grey band spans the atoms that were held where the crystal has them.

To test the thickness, the same cut is relaxed in PET-OMat with more repeats and a deeper skin of free atoms, in the cut's own symmetry. It returned:

| Atoms | Thickness (Å) | Energy (eV) | Crystal's energy per atom (eV) | γ (J/m²) |
| --- | --- | --- | --- | --- |
| 60 | 20.49 | −198.3670 | −3.319470 | 0.0808 |
| 120 | 43.97 | −397.5515 | −3.319470 | 0.0791 |
| 180 | 67.44 | −596.7486 | −3.319470 | 0.0762 |

To test the mesh, the first point is run again on 7×3×1, with the crystal on 7×3×2. The crystal's energy and then the slab's:

```
  FREE ENERGIE OF THE ION-ELECTRON SYSTEM (eV)
  ---------------------------------------------------
  free  energy   TOTEN  =     -1019.37351432 eV

  energy  without entropy=    -1019.37351432  energy(sigma->0) =    -1019.37351432

  FREE ENERGIE OF THE ION-ELECTRON SYSTEM (eV)
  ---------------------------------------------------
  free  energy   TOTEN  =     -1018.56317584 eV

  energy  without entropy=    -1018.56317584  energy(sigma->0) =    -1018.56317584
```

With −0.0095 eV of work added back, they give 0.0807 J/m² against 0.0807, a change of 0.0000.

Once relaxed it has Br outermost. The atom that moved most is Br 52, by 0.64 Å. The atoms are numbered in the order of VASP's output. In the table x and y lie in the face and z is the height above the slab's middle, all in Å. The move is from the atom's place in the crystal, and a positive outward move is away from the middle. Neighbours are counted out to the bonds' cutoffs.

| Atom | x | y | z | Move | Outward | Neighbours in the crystal, as cut and relaxed |
| --- | --- | --- | --- | --- | --- | --- |
| B 1 | 3.157 | 6.486 | −3.143 | held |  | 3, 3, 3 |
| B 2 | 3.270 | 12.652 | −3.057 | held |  | 3, 3, 3 |
| B 3 | 0.331 | 0.283 | −3.050 | held |  | 3, 3, 3 |
| B 4 | 1.185 | 6.762 | 9.135 | 0.376 | +0.229 | 3, 3, 3 |
| B 5 | 1.372 | 0.499 | 9.090 | 0.222 | +0.048 | 3, 3, 3 |
| B 6 | 1.909 | 12.942 | 9.113 | 0.204 | +0.058 | 3, 3, 3 |
| Cu 7 | 1.347 | 7.431 | −8.717 | 0.094 | −0.067 | 4, 4, 4 |
| Cu 8 | −0.181 | 10.541 | −8.719 | 0.113 | −0.059 | 4, 4, 4 |
| Cu 9 | 0.126 | 1.223 | −8.787 | 0.021 | +0.015 | 4, 4, 4 |
| Cu 10 | 2.490 | 13.626 | −8.774 | 0.101 | +0.008 | 4, 4, 4 |
| Cu 11 | 0.926 | 16.720 | −8.809 | 0.051 | +0.048 | 4, 4, 4 |
| Cu 12 | 2.906 | 4.345 | −8.737 | 0.013 | −0.008 | 4, 4, 4 |
| Br 13 | 1.342 | 9.347 | −10.169 | 0.132 | −0.078 | 2, 2, 2 |
| Br 14 | 0.119 | 3.152 | −10.221 | 0.038 | −0.016 | 2, 2, 2 |
| Br 15 | −0.235 | 12.434 | −10.203 | 0.134 | −0.032 | 2, 2, 2 |
| Br 16 | 2.458 | 15.530 | −10.248 | 0.082 | +0.023 | 2, 2, 2 |
| Br 17 | 2.914 | 6.285 | −10.153 | 0.029 | −0.028 | 2, 2, 2 |
| Br 18 | 1.669 | 0.060 | −10.231 | 0.092 | +0.071 | 2, 2, 2 |
| Br 19 | 0.902 | 14.798 | −7.361 | 0.088 | +0.011 | 2, 2, 2 |
| Br 20 | 2.516 | 11.710 | −7.314 | 0.112 | −0.030 | 2, 2, 2 |
| Br 21 | 1.340 | 5.491 | −7.296 | 0.056 | −0.044 | 2, 2, 2 |
| Br 22 | −0.612 | 17.891 | −7.363 | 0.035 | +0.030 | 2, 2, 2 |
| Br 23 | −0.136 | 8.642 | −7.245 | 0.073 | −0.050 | 2, 2, 2 |
| Br 24 | 2.924 | 2.421 | −7.302 | 0.038 | +0.019 | 2, 2, 2 |
| Br 25 | 2.126 | 7.644 | −4.251 | held |  | 1, 1, 1 |
| Br 26 | 2.283 | 13.775 | −4.237 | held |  | 1, 1, 1 |
| Br 27 | 1.255 | 1.455 | −4.234 | held |  | 1, 1, 1 |
| Br 28 | 3.612 | 4.748 | −3.739 | held |  | 1, 1, 1 |
| Br 29 | 3.814 | 10.929 | −3.613 | held |  | 1, 1, 1 |
| Br 30 | 3.556 | 17.088 | −3.548 | held |  | 1, 1, 1 |
| Br 31 | 3.743 | 7.140 | −1.450 | held |  | 2, 2, 2 |
| Br 32 | 4.009 | 0.962 | −1.372 | held |  | 2, 2, 2 |
| Br 33 | 3.698 | 13.334 | −1.329 | held |  | 2, 2, 2 |
| Br 34 | 1.772 | 3.954 | −0.438 | held |  | 2, 2, 2 |
| Br 35 | 1.578 | 10.115 | −0.427 | held |  | 2, 2, 2 |
| Br 36 | 1.307 | 16.353 | −0.379 | held |  | 2, 2, 2 |
| Br 37 | 3.727 | 8.089 | 2.193 | held |  | 4, 4, 4 |
| Br 38 | 3.916 | 1.899 | 2.202 | held |  | 4, 4, 4 |
| Br 39 | 3.441 | 14.299 | 2.228 | held |  | 4, 4, 4 |
| Br 40 | 1.779 | 4.895 | 3.696 | held |  | 4, 4, 4 |
| Br 41 | 1.571 | 11.110 | 3.698 | held |  | 4, 4, 4 |
| Br 42 | 1.302 | 17.300 | 3.751 | held |  | 4, 4, 4 |
| Br 43 | 3.734 | 9.106 | 6.305 | 0.026 | −0.013 | 2, 2, 2 |
| Br 44 | 3.919 | 2.905 | 6.309 | 0.086 | −0.039 | 2, 2, 2 |
| Br 45 | 3.434 | 15.273 | 6.336 | 0.051 | −0.024 | 2, 2, 2 |
| Br 46 | 1.703 | 5.945 | 7.491 | 0.302 | +0.294 | 2, 2, 2 |
| Br 47 | 1.175 | 18.308 | 7.429 | 0.135 | +0.097 | 2, 2, 2 |
| Br 48 | 1.440 | 12.091 | 7.471 | 0.135 | +0.114 | 2, 2, 2 |
| Br 49 | 1.598 | 8.570 | 9.507 | 0.372 | −0.029 | 1, 1, 1 |
| Br 50 | 1.397 | 14.724 | 9.484 | 0.244 | −0.096 | 1, 1, 1 |
| Br 51 | 1.788 | 2.297 | 9.492 | 0.307 | −0.111 | 1, 1, 1 |
| Br 52 | 0.261 | 5.708 | 10.423 | 0.644 | +0.434 | 1, 1, 1 |
| Br 53 | −0.279 | 18.021 | 10.350 | 0.315 | +0.151 | 1, 1, 1 |
| Br 54 | 2.885 | 11.938 | 10.406 | 0.351 | +0.160 | 1, 1, 1 |
| Pb 55 | 3.709 | 10.926 | 1.328 | held |  | 7, 7, 7 |
| Pb 56 | 3.902 | 4.736 | 1.329 | held |  | 7, 7, 7 |
| Pb 57 | 3.437 | 17.140 | 1.383 | held |  | 7, 7, 7 |
| Pb 58 | 1.585 | 8.278 | 4.562 | held |  | 7, 7, 7 |
| Pb 59 | 1.788 | 2.061 | 4.573 | held |  | 7, 7, 7 |
| Pb 60 | 1.300 | 14.449 | 4.593 | held |  | 7, 7, 7 |

These are the cut slab's bonds that have an atom within 2 Å of the outermost ones, with the same pairs of atoms after relaxing.

| Bond | Count | Mean and range as cut (Å) | Relaxed (Å) |
| --- | --- | --- | --- |
| B–Br | 9 | 1.901 (1.89 to 1.91) | 1.901 (1.89 to 1.91) |
| Cu–Br | 24 | 2.410 (2.40 to 2.42) | 2.410 (2.40 to 2.43) |

The surface stress f is the face's pull on the crystal along it. VASP printed these stresses for the slab's lowest point and then for the crystal, where a negative one is tension. x and y are those of the coordinates above, in which the surface cell's edges are (4.273, 0.000) and (−0.710, 18.598) Å.

```
  Direction    XX          YY          ZZ          XY          YZ          ZX
  in kB      -2.03468    -2.04412    -0.62641     0.13733    -0.33256    -0.47893

  Direction    XX          YY          ZZ          XY          YZ          ZX
  in kB      -3.32913    -2.48898    -1.22485     0.20519    -0.32081    -0.64198
```

With the slab's cell of 2774.4 Å³, and the 1865.4 Å³ that its atoms fill in the crystal, f = −0.01 (σ_slab V_slab − σ_crystal V_crystal)/2A in N/m. So f_xx = −0.01 × (−2.035 × 2774.4 − (−3.329) × 1865.4)/(2 × 79.47) = −0.04 N/m, and likewise f_yy = 0.06 and f_xy = 0.00. Its principal values are −0.04 and 0.06 N/m. A positive value means that the face would shrink, and each is the mean of the slab's two sides.

At point 1, one step from the lowest, the slab's stress was:

```
  Direction    XX          YY          ZZ          XY          YZ          ZX
  in kB      -2.28964    -2.61886    -0.99036     0.03283    -0.47615    -0.48285
```

That step changes a principal value by at most 0.10 N/m.

At the starting geometry the slab's stress and the crystal's on the finer mesh were:

```
  Direction    XX          YY          ZZ          XY          YZ          ZX
  in kB      -2.26036    -2.58886    -0.98247     0.02717    -0.48413    -0.48984

  Direction    XX          YY          ZZ          XY          YZ          ZX
  in kB      -3.35001    -2.50514    -1.24328     0.20586    -0.32175    -0.64175
```

There f_xx, f_yy and f_xy are 0.01, 0.17 and 0.02 N/m on the usual mesh, and 0.00, 0.16 and 0.02 on the finer. The largest change of a principal value is 0.01 N/m.

The error bar of this face's principal stresses, in N/m, is 0.102 for the last step and 0.008 for the mesh, which combine as √(0.102² + 0.008²) = 0.102. It leaves out the thickness and the held atoms.

By Tersoff and Hamann's rule, an STM's current follows the density of the states between the Fermi level and the bias, at the tip. The tip is set to follow the density that those states have on average 2.5 Å above the outermost atom, or 8 times their largest near 5 Å if that is more. From VASP's partial densities the program returned:

| States | Window on the slab's zero (eV) | Levels in it | Density followed (e/Å³) | Lowest and highest tip (Å) | Corrugation (Å) |
| --- | --- | --- | --- | --- | --- |
| filled | −3.06 to −2.55 | 188 | 1.29e−05 | 1.60 and 3.10 | 1.50 |

The tip is kept between −2.0 and 5 Å. An image that rests on few levels depends on the k-mesh. A crystal with a gap would have to be doped, or be a thin film on a conductor, to be imaged.

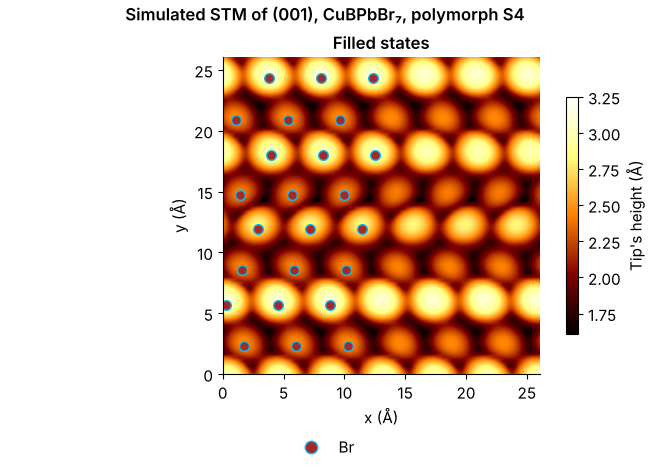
The (001) slab's upper side in a simulated constant-current STM, from its filled states within 0.5 eV of the gap. Heights are from the outermost atom, and the atoms within 1.2 Å of that are marked in the left half.

#### The (0 1 −1) face

The slab has 60 atoms in 1 repeat of the crystal, and as cut is 15.1 Å thick between its outermost atoms, with 14.4 Å of vacuum. Its surface cell is 4.273 by 26.769 Å at 87.4°, with an area of 114.26 Å², and its k-mesh is 6×1×1. The cut breaks 2 Cu–Br bonds and 4 Pb–Br bonds in each surface cell. For speed the projectors are applied in real space, here and in the crystal's run. Its two sides differ, so a dipole correction is applied, and the energy is the mean of the two. The 20 atoms nearest the middle are held.

The crystal itself is calculated first, in a cell with the same surface vectors and a 6×1×2 mesh, so that errors of the mesh cancel. VASP printed:

```
  FREE ENERGIE OF THE ION-ELECTRON SYSTEM (eV)
  ---------------------------------------------------
  free  energy   TOTEN  =     -1019.37053418 eV

  energy  without entropy=    -1019.37053418  energy(sigma->0) =    -1019.37053418

 POSITION                                       TOTAL-FORCE (eV/Angst)
 -----------------------------------------------------------------------------------
      4.17958      9.67418      2.54483         0.004269     -0.006723     -0.001026
      1.28677     20.35158      8.26229        -0.001365     -0.005306      0.006499
      2.98307      6.74701      7.93686         0.000922      0.008092      0.001894
      1.91155     17.36219     13.72748         0.000256     -0.002903     -0.001299
      2.65382      3.89582     13.44499        -0.004648     -0.013759     -0.006878
      1.17391     23.38063      2.89065         0.003201     -0.013264     -0.001697
      2.33811      1.14915      6.40544         0.000981     -0.039053      0.017644
      0.77950     -0.34249      9.12515         0.001364      0.014122     -0.025688
      3.44885     -1.82740     11.82201         0.022888      0.062824     -0.059500
      1.96369     -3.33039     14.56541        -0.032793     -0.000677      0.045904
      1.16460      4.10260      0.96723         0.030793      0.028581     -0.036076
      3.96484      2.57799      3.70239        -0.034468     -0.033042      0.047932
      1.71538     18.50829      8.03315        -0.006735      0.001204      0.011088
      1.83120     21.66483      7.01606        -0.004461     -0.005852     -0.009462
      4.41632     23.79891      4.43809        -0.000843     -0.003644     -0.004015
      3.59716     16.22878     10.22841         0.011759      0.013156     -0.002712
      3.47549     -2.14913      9.44228        -0.086174     -0.060097     -0.017197
      3.03957      2.51002     14.67089         0.005610      0.002999      0.001811
      3.67787     11.50229      2.73779        -0.004080     -0.019887      0.004988
      1.68218      3.53204     11.84914         0.005062      0.016538      0.011484
      1.73655     13.82849      0.64444        -0.000983      0.012593      0.002541
      3.86111     15.16030      3.67322         0.000619      0.001944     -0.010894
      2.29240      1.51784      8.78088         0.042383      0.064191      0.054017
      0.86748     -0.74025      6.75643        -0.037690     -0.033690     -0.054609
      0.68946      0.02202     11.49866         0.029953      0.023115      0.089179
      1.45815     14.92371      7.17658         0.006895     -0.015579      0.000087
      1.31652     15.56346     13.51950         0.004610     -0.010258     -0.002422
      1.57321     18.65773     12.39152         0.010071     -0.011128     -0.003974
      4.57278     20.85007      9.81327         0.013413     -0.003773     -0.000232
      3.35223     13.31049     15.69855        -0.003453     -0.004397     -0.003158
      0.42598     -5.14794     14.91557        -0.044658     -0.044177     -0.042609
      3.69812      8.37338      3.83163         0.000037      0.011176     -0.007793
      3.49569      8.56565      8.17315         0.001436     -0.006328     -0.004588
      0.88252      9.16523      0.98965        -0.004803      0.021270      0.002258
      1.44567     10.85136      6.01252         0.002749      0.011017      0.002634
      3.59242     12.14908      9.08104         0.006282      0.000098     -0.012240
      3.43732     -1.46247     14.19909         0.047859      0.042984      0.051516
      1.87290     -3.63491     12.17773        -0.053226     -0.050777     -0.044415
      2.77813      5.86738      0.62744         0.045577      0.047953      0.028359
      1.22374     11.97754     12.62956        -0.003974     -0.013396      0.009740
      1.76035     21.58165      2.65368        -0.004049      0.019087     -0.003991
      1.62966     24.73625      1.65021        -0.005719     -0.006634     -0.006098
      2.83554     17.83999     15.32276        -0.025549     -0.005536      0.000057
      3.86860     19.25801      4.77522         0.012892     -0.001602      0.007896
      2.35903      0.80109      4.02535        -0.018380     -0.030105     -0.075980
      3.46252      5.42010      9.19746         0.006156     -0.001148     -0.000484
      3.25200      5.68399     13.73672         0.003776     -0.012422      0.004576
      1.98354      6.27544      6.38447         0.009595     -0.001421      0.012223
      1.22725      7.89246     11.46035        -0.000255     -0.002039     -0.000038
      3.35889      9.23108     14.54453        -0.005104      0.024252     -0.005943
      1.14874      4.47568      3.34087         0.044876      0.031682      0.049359
      3.99088      2.20635      1.33196        -0.042469     -0.039293     -0.041916
      3.96346      2.91632      6.08158         0.058376      0.067200      0.021081
      1.74374     17.92886      1.74205        -0.010445     -0.020593      0.003187
      3.87523     15.75844      0.77331        -0.000800     -0.016941      0.009098
      1.45419     14.30468     10.07581         0.001442      0.012199     -0.010096
      3.59024     12.77573      6.17573         0.000761     -0.010969      0.009487
      1.20996     11.38490     15.53802        -0.000845      0.009889     -0.009203
      3.36860      9.81871     11.63702        -0.000244     -0.014914      0.008508
      1.72650     17.32918      4.64695         0.001347      0.013164     -0.008815
 -----------------------------------------------------------------------------------
    total drift:                               -0.022348      0.031227     -0.002027
```

Its 60 atoms have −1019.3705 eV, or −16.98951 eV each, and its largest force is 0.106 eV/Å. Those leftover forces are taken off the slab's, and the work that they do is added back to its energy, so that only the face moves the atoms.

The slab's point 1:

```
       N       E                     dE             d eps       ncg     rms          rms(c)
DAV:   1    -0.101676975724E+04   -0.10168E+04   -0.11202E+01  7840   0.316E+01    0.669E+00
DAV:   2    -0.101639811275E+04    0.37164E+00   -0.53562E+00  8264   0.410E+01    0.420E+00
DAV:   3    -0.101649230350E+04   -0.94191E-01   -0.51596E-01  9936   0.123E+01    0.317E+00
DAV:   4    -0.101648191650E+04    0.10387E-01   -0.51927E-01  9440   0.202E+01    0.122E+00
DAV:   5    -0.101650664523E+04   -0.24729E-01   -0.33837E-01 10072   0.473E+00    0.971E-01
DAV:   6    -0.101650587426E+04    0.77098E-03   -0.65127E-02  9888   0.405E+00    0.571E-01
DAV:   7    -0.101650875456E+04   -0.28803E-02   -0.16964E-02 10072   0.125E+00    0.343E-01
DAV:   8    -0.101650954456E+04   -0.79000E-03   -0.79249E-03  9888   0.183E+00    0.131E-01
DAV:   9    -0.101650997453E+04   -0.42996E-03   -0.34765E-03  9968   0.459E-01    0.887E-02
DAV:  10    -0.101650995489E+04    0.19639E-04   -0.59717E-04  9128   0.388E-01    0.451E-02
DAV:  11    -0.101651004261E+04   -0.87718E-04   -0.36959E-04  8080   0.338E-01    0.231E-02
DAV:  12    -0.101651008589E+04   -0.43288E-04   -0.95346E-05  5624   0.959E-02    0.169E-02
DAV:  13    -0.101651027043E+04   -0.18453E-03   -0.68702E-05  5056   0.966E-02    0.994E-03
DAV:  14    -0.101651039666E+04   -0.12624E-03   -0.93751E-05  5272   0.747E-02    0.745E-03
DAV:  15    -0.101651050791E+04   -0.11124E-03   -0.80351E-05  5184   0.676E-02    0.569E-03
DAV:  16    -0.101651056927E+04   -0.61360E-04   -0.31578E-05  4440   0.542E-02    0.411E-03
DAV:  17    -0.101651059761E+04   -0.28341E-04   -0.24157E-05  4416   0.467E-02    0.296E-03
DAV:  18    -0.101651062954E+04   -0.31927E-04   -0.22944E-05  4264   0.473E-02    0.296E-03
DAV:  19    -0.101651064711E+04   -0.17570E-04   -0.13845E-05  4104   0.500E-02
   1 F= -.10165106E+04 E0= -.10165106E+04  d E =-.360901E-16  mag=     2.0000

  FREE ENERGIE OF THE ION-ELECTRON SYSTEM (eV)
  ---------------------------------------------------
  free  energy   TOTEN  =     -1016.51064711 eV

  energy  without entropy=    -1016.51064711  energy(sigma->0) =    -1016.51064711

 dipolmoment           0.000000      0.000000     -0.008053 electrons x Angstroem

 POSITION                                       TOTAL-FORCE (eV/Angst)
 -----------------------------------------------------------------------------------
      4.07678      9.54558      9.02798         0.004345      0.085633      0.026103
      5.32060     23.46324      9.35947        -0.024629     -0.085432      0.057730
      2.98307      6.74701     14.51942         0.004309     -0.092676      0.008477
      1.28677     20.35158     14.84485        -0.017511      0.065129      0.020791
      2.63530      3.78721     20.13182        -0.036285      0.096134     -0.056445
      1.99579     17.46665     20.34891         0.014556     -0.065332      0.024635
      0.47378      4.65640      7.70403         0.024877     -0.384372      0.407088
      3.99134      2.66534     10.25975        -0.116284     -0.173500      0.264688
      2.33811      1.14915     12.98800         0.048445     -0.015131      0.034421
      2.01603     26.39837     15.70771        -0.040112     -0.024800      0.021700
      4.62293     24.85691     18.42516         0.110676      0.191400     -0.240494
      3.79138     22.85354     20.96568        -0.014005      0.363261     -0.333672
      2.60528      5.55030      6.88139         0.007736      0.177539     -0.227931
      1.74307     13.87991      6.93875        -0.002733      0.010153      0.060538
      0.68286      8.95331      7.45134        -0.004417      0.012447      0.017120
      4.08339      2.31679      7.90679         0.009788      0.244113     -0.169096
      1.50575     25.04135      8.40562         0.001732     -0.026095     -0.028565
      1.74708     17.88833      8.40841        -0.003865     -0.071178      0.052775
      1.55870     21.74594      8.72420        -0.032687      0.124207      0.048563
      3.70275     11.40895      9.23673         0.012220     -0.075548     -0.023991
      1.08982      4.61413     10.06214         0.060018      0.128816     -0.343895
      3.86761     15.08657     10.35244         0.006786      0.017186     -0.057175
      3.57473      8.30467     10.36816        -0.005845      0.011438     -0.007456
      2.41612      0.85126     10.60887        -0.072937     -0.057460     -0.137933
      4.33131     23.61376     10.99025         0.042492     -0.000914     -0.088334
      3.87757     19.33933     11.32676        -0.002652      0.007824      0.007161
      1.44567     10.85136     12.59508        -0.014614     -0.023257     -0.034671
      3.96346      2.91632     12.66414         0.062215      0.097954      0.076333
      1.98354      6.27544     12.96703         0.030388      0.044301      0.096921
      2.10402     26.00061     13.33899        -0.038147     -0.042349     -0.107499
      1.83120     21.66483     13.59862        -0.005953     -0.019760      0.030602
      1.45815     14.92371     13.75914        -0.005264     -0.028066      0.005107
      1.71538     18.50829     14.61571         0.011627     -0.033863      0.000561
      3.49569      8.56565     14.75571         0.018951      0.038248      0.012833
      2.29240      1.51784     15.36344         0.017836      0.040962      0.091677
      3.59242     12.14908     15.66360         0.006946      0.031496     -0.017454
      3.46252      5.42010     15.78002         0.013072      0.024388     -0.060733
      4.71202     24.59173     16.02484        -0.099633     -0.094922     -0.039526
      4.57278     20.85007     16.39583         0.049038     -0.028891     -0.077919
      3.59716     16.22878     16.81097         0.022194      0.018182      0.039762
      1.35316      7.75365     18.09214        -0.000125     -0.002045     -0.008875
      1.86832     26.73532     18.08063         0.058306      0.031656      0.160633
      1.65720      3.77419     18.48856         0.056103     -0.022683      0.086424
      3.05976     23.03429     18.64102        -0.075803     -0.110964      0.237422
      1.58481     18.72425     18.99657         0.017030      0.009289     -0.004393
      1.35922     12.00339     19.07470        -0.010122     -0.021298      0.040177
      1.46703     15.63809     20.16317         0.018239      0.055706      0.005271
      3.15620      5.44515     20.90198        -0.036188     -0.128582     -0.069066
      4.59082     25.14313     20.79355        -0.033115     -0.227339      0.159368
      3.51215      9.22514     21.01934         0.009923      0.062266     -0.057830
      3.06898      2.13397     20.95831        -0.008937      0.049031      0.029758
      1.66235     21.90355     21.78959        -0.046051     -0.144050      0.154192
      2.92766     18.00339     21.91771        -0.015467     -0.016536     -0.032702
      3.52015     13.23037     22.50247         0.001729     -0.037206     -0.074693
      3.88066     15.74217      7.57691        -0.006092      0.006378     -0.024130
      1.73569     17.42876     11.28745         0.003203     -0.007243     -0.073747
      3.59024     12.77573     12.75829        -0.000805     -0.045060      0.092191
      1.45419     14.30468     16.65837         0.012610      0.046019     -0.083429
      3.49306      9.66400     18.13320         0.003935      0.014860      0.086463
      1.37475     11.36733     21.85580         0.008953      0.000539      0.024168
 -----------------------------------------------------------------------------------
    total drift:                               -0.101820     -0.068372     -0.026271
```

The slab's point 2, which is its lowest:

```
       N       E                     dE             d eps       ncg     rms          rms(c)
DAV:   1    -0.767083324842E+03   -0.76708E+03   -0.64513E+03  6960   0.872E+02    0.675E+01
DAV:   2    -0.104401597155E+04   -0.27693E+03   -0.17846E+03  9904   0.434E+02    0.356E+01
DAV:   3    -0.103970607169E+04    0.43099E+01   -0.29478E+02 10184   0.124E+02    0.249E+01
DAV:   4    -0.103198819984E+04    0.77179E+01   -0.39780E+01 10288   0.523E+01    0.210E+01
DAV:   5    -0.102202137687E+04    0.99668E+01   -0.19251E+01 10176   0.426E+01    0.130E+01
DAV:   6    -0.101930720630E+04    0.27142E+01   -0.63310E+00 10256   0.234E+01    0.102E+01
DAV:   7    -0.101728581459E+04    0.20214E+01   -0.17151E+00 10288   0.215E+01    0.798E+00
DAV:   8    -0.101625950306E+04    0.10263E+01   -0.17389E+00 10064   0.195E+01    0.510E+00
DAV:   9    -0.101648475175E+04   -0.22525E+00   -0.63068E-01  9928   0.918E+00    0.569E+00
DAV:  10    -0.101629095983E+04    0.19379E+00   -0.31472E-01 10216   0.653E+00    0.499E+00
DAV:  11    -0.101626131339E+04    0.29646E-01   -0.25449E-01 10128   0.342E+00    0.450E+00
DAV:  12    -0.101634738257E+04   -0.86069E-01   -0.37642E-02  9856   0.381E+00    0.457E+00
DAV:  13    -0.101637223720E+04   -0.24855E-01   -0.61549E-01  9712   0.966E+00    0.305E+00
DAV:  14    -0.101639928707E+04   -0.27050E-01   -0.21631E-01 10160   0.523E+00    0.257E+00
DAV:  15    -0.101639478230E+04    0.45048E-02   -0.43858E-02 10008   0.161E+00    0.253E+00
DAV:  16    -0.101644773653E+04   -0.52954E-01   -0.57867E-02  9896   0.534E+00    0.233E+00
DAV:  17    -0.101652096944E+04   -0.73233E-01   -0.10920E-01  9936   0.551E+00    0.181E+00
DAV:  18    -0.101656825760E+04   -0.47288E-01   -0.12498E-01  9736   0.875E+00    0.103E+00
DAV:  19    -0.101658471035E+04   -0.16453E-01   -0.79494E-02 10192   0.188E+00    0.880E-01
DAV:  20    -0.101660108172E+04   -0.16371E-01   -0.15154E-02 10064   0.205E+00    0.789E-01
DAV:  21    -0.101660233864E+04   -0.12569E-02   -0.23455E-02  9960   0.498E+00    0.353E-01
DAV:  22    -0.101660086954E+04    0.14691E-02   -0.18765E-02 10072   0.876E-01    0.387E-01
DAV:  23    -0.101660063904E+04    0.23050E-03   -0.28850E-03  9976   0.685E-01    0.385E-01
DAV:  24    -0.101660004782E+04    0.59122E-03   -0.34121E-03  8968   0.256E+00    0.202E-01
DAV:  25    -0.101659941012E+04    0.63771E-03   -0.43343E-03  9488   0.322E-01    0.169E-01
DAV:  26    -0.101659886942E+04    0.54070E-03   -0.19084E-03  9112   0.789E-01    0.211E-01
DAV:  27    -0.101659750600E+04    0.13634E-02   -0.21103E-03  9096   0.199E+00    0.759E-02
DAV:  28    -0.101659735900E+04    0.14700E-03   -0.30085E-03  9816   0.379E-01    0.601E-02
DAV:  29    -0.101659743898E+04   -0.79974E-04   -0.12635E-03  9280   0.255E-01    0.773E-02
DAV:  30    -0.101659743829E+04    0.68807E-06   -0.12568E-04  6976   0.107E-01
   1 F= -.10165974E+04 E0= -.10165974E+04  d E =-.121376E-27  mag=     2.0038

  FREE ENERGIE OF THE ION-ELECTRON SYSTEM (eV)
  ---------------------------------------------------
  free  energy   TOTEN  =     -1016.59743829 eV

  energy  without entropy=    -1016.59743829  energy(sigma->0) =    -1016.59743829

 dipolmoment           0.000000      0.000000      0.003942 electrons x Angstroem

 POSITION                                       TOTAL-FORCE (eV/Angst)
 -----------------------------------------------------------------------------------
      4.09934      9.56618      9.08223        -0.010973     -0.023341      0.022706
      5.29976     23.48038      9.36621         0.000701     -0.006047      0.005566
      2.98307      6.74701     14.51942         0.006544     -0.064071      0.006616
      1.28677     20.35158     14.84485        -0.032407      0.041654      0.042010
      2.61180      3.79931     20.10771         0.021064     -0.008328      0.024843
      2.07161     17.49459     20.34493         0.012386      0.004594      0.012124
      0.67378      4.49126      7.60138         0.146186      0.351232     -0.262281
      3.92605      2.67093     10.26729         0.004937      0.029264     -0.047374
      2.33811      1.14915     12.98800        -0.007391     -0.024431     -0.007297
      2.01603     26.39837     15.70771        -0.024065     -0.021422      0.088404
      4.63959     24.87331     18.41563         0.009500      0.044465      0.025555
      3.59138     23.01576     21.03017        -0.099189     -0.282333      0.216113
      2.56664      5.61961      6.68139        -0.068122     -0.158053      0.130032
      1.73410     13.84790      7.04807         0.003484      0.030284      0.013391
      0.72662      8.93328      7.53577         0.007292      0.022484      0.011435
      3.88339      2.42256      7.85806        -0.102663     -0.256544      0.027663
      1.46418     25.01187      8.32624        -0.015377     -0.016356      0.009807
      1.74139     17.86926      8.40183        -0.008829     -0.009607     -0.007525
      1.56018     21.74822      8.81240        -0.010581      0.012149      0.007524
      3.72879     11.43120      9.24639        -0.020962     -0.016592      0.003407
      1.08017      4.62684      9.92779         0.026817     -0.033374      0.203357
      3.86453     15.10179     10.30848        -0.000691      0.010399     -0.015336
      3.56199      8.35045     10.43364         0.015375      0.026849     -0.012120
      2.31560      0.87605     10.59028         0.031430      0.024336     -0.074026
      4.31804     23.69847     10.98643        -0.013670      0.015212     -0.002560
      3.86249     19.32466     11.31793         0.012297     -0.013321     -0.011406
      1.44567     10.85136     12.59508        -0.013032      0.010664     -0.014688
      3.96346      2.91632     12.66414         0.056770      0.095040     -0.028147
      1.98354      6.27544     12.96703         0.007826      0.016336      0.050102
      2.10402     26.00061     13.33899        -0.043554     -0.037301     -0.100013
      1.83120     21.66483     13.59862        -0.005367     -0.005048     -0.002686
      1.45815     14.92371     13.75914        -0.008727     -0.018044     -0.008628
      1.71538     18.50829     14.61571         0.004967     -0.019149     -0.010901
      3.49569      8.56565     14.75571         0.012306      0.016412     -0.003611
      2.29240      1.51784     15.36344         0.030018      0.029720      0.076400
      3.59242     12.14908     15.66360         0.007243      0.041334     -0.028670
      3.46252      5.42010     15.78002         0.014001      0.011789     -0.040343
      4.71202     24.59173     16.02484        -0.103126     -0.077412     -0.009098
      4.57278     20.85007     16.39583         0.033022     -0.018453     -0.056420
      3.59716     16.22878     16.81097         0.031334      0.006644      0.028977
      1.36630      7.78954     18.06456         0.006494      0.015508     -0.008698
      1.91053     26.72805     18.09979         0.016619     -0.004909      0.074832
      1.66922      3.63446     18.45946        -0.014644      0.020981     -0.003553
      3.03111     23.04474     18.71148        -0.027165     -0.015869     -0.145164
      1.66876     18.77391     19.00860         0.003672     -0.014137     -0.009991
      1.37505     12.00630     19.11016         0.009115     -0.004053      0.001032
      1.49783     15.68361     20.15134         0.014656     -0.020675     -0.005396
      3.18521      5.50285     20.70314        -0.011344     -0.008708     -0.003938
      4.63161     25.11208     20.82450         0.074536      0.215756     -0.018008
      3.55246      9.23495     21.01106        -0.008281      0.010370     -0.015550
      2.97686      2.23684     21.12574        -0.006465     -0.008821     -0.001491
      1.62166     21.90773     21.91672         0.043076      0.108011     -0.117783
      3.03152     18.00079     21.90450        -0.011695      0.003783     -0.017760
      3.56081     13.25165     22.36377        -0.001156     -0.010156     -0.007574
      3.87016     15.74751      7.53570        -0.002057     -0.028842      0.022005
      1.72265     17.40775     11.26365        -0.000990      0.001119     -0.000220
      3.59024     12.77573     12.75829        -0.001676     -0.065915      0.062552
      1.45419     14.30468     16.65837         0.011156      0.061931     -0.066619
      3.50898      9.70340     18.14700        -0.000047     -0.004789      0.008471
      1.41840     11.35514     21.88140        -0.000580      0.017778     -0.010047
 -----------------------------------------------------------------------------------
    total drift:                                0.001082     -0.002422     -0.061601

 magnetization (x)

# of ion       s       p       d       f       tot
--------------------------------------------------
    1       -0.000   0.000   0.000   0.000  -0.000
    2       -0.000   0.000   0.000   0.000  -0.000
    3       -0.000  -0.001   0.000   0.000  -0.001
    4       -0.000  -0.000   0.000   0.000  -0.000
    5       -0.000  -0.000   0.000   0.000  -0.000
    6        0.000   0.000   0.000   0.000   0.000
    7       -0.002  -0.006  -0.594   0.000  -0.602
    8       -0.005  -0.008   0.586  -0.000   0.574
    9       -0.006  -0.010   0.576  -0.000   0.560
   10       -0.006  -0.010   0.575  -0.000   0.559
   11       -0.005  -0.008   0.585  -0.000   0.572
   12       -0.001  -0.005  -0.593   0.000  -0.599
   13       -0.002  -0.097   0.000   0.000  -0.099
   14       -0.000  -0.000   0.000   0.000  -0.000
   15       -0.000  -0.001  -0.000   0.000  -0.001
   16        0.001   0.003   0.000   0.000   0.004
   17        0.000   0.002   0.000   0.000   0.002
   18        0.000  -0.000   0.000   0.000  -0.000
   19        0.000   0.000   0.000   0.000   0.000
   20       -0.000  -0.000  -0.000   0.000  -0.000
   21        0.000  -0.022   0.000   0.000  -0.021
   22       -0.000  -0.000  -0.000   0.000  -0.000
   23        0.000   0.000   0.000   0.000   0.000
   24        0.006   0.169  -0.000   0.000   0.175
   25        0.000   0.003   0.000   0.000   0.003
   26        0.000   0.000   0.000   0.000   0.000
   27        0.000   0.000   0.000   0.000   0.000
   28        0.006   0.166  -0.000   0.000   0.171
   29       -0.000   0.000  -0.000   0.000  -0.000
   30        0.006   0.167  -0.000   0.000   0.174
   31        0.000   0.001   0.000   0.000   0.001
   32       -0.000  -0.000  -0.000   0.000  -0.000
   33       -0.000  -0.000  -0.000   0.000  -0.000
   34       -0.000  -0.000  -0.000   0.000  -0.000
   35        0.006   0.166  -0.000   0.000   0.172
   36        0.000  -0.000  -0.000   0.000  -0.000
   37        0.000   0.002   0.000   0.000   0.002
   38        0.006   0.170  -0.000   0.000   0.176
   39       -0.000   0.001  -0.000   0.000   0.000
   40       -0.000  -0.000   0.000   0.000  -0.000
   41        0.000   0.000   0.000   0.000   0.000
   42        0.006   0.175  -0.000   0.000   0.181
   43        0.000   0.005   0.000   0.000   0.005
   44        0.000  -0.020   0.000   0.000  -0.019
   45        0.000   0.000   0.000   0.000   0.000
   46        0.000   0.000   0.000   0.000   0.000
   47       -0.000  -0.000   0.000   0.000  -0.000
   48        0.000   0.000   0.000   0.000   0.000
   49        0.001  -0.008   0.000   0.000  -0.006
   50       -0.000  -0.000  -0.000   0.000  -0.000
   51       -0.000  -0.001  -0.000   0.000  -0.001
   52       -0.003  -0.098   0.000   0.000  -0.100
   53       -0.000  -0.001  -0.000   0.000  -0.001
   54       -0.000  -0.000  -0.000   0.000  -0.000
   55        0.000   0.000   0.000   0.000   0.000
   56       -0.000  -0.000   0.000  -0.000  -0.000
   57        0.000  -0.000  -0.000  -0.000  -0.000
   58       -0.000  -0.000   0.000  -0.000  -0.000
   59        0.000   0.000   0.000   0.000   0.000
   60       -0.000   0.000   0.000   0.000  -0.000
--------------------------------------------------
tot          0.011   0.735   1.135  -0.000   1.880
```

The whole job in r²SCAN+rVV10+U, with the crystal's run, took 291 minutes on a machine with 16 CPU cores. For each point the relaxation's driver returned the following. Its force is the largest on a free atom, after the crystal's are taken off.

| Point | Energy (eV) | Work added back (eV) | Largest force (eV/Å) | Surface energy (J/m²) | Expected further fall (J/m²) | Electronic cycles |
| --- | --- | --- | --- | --- | --- | --- |
| 1 | −1016.5106 | −0.0569 | 0.572 | 0.1965 | 0.0107 | 19 |
| 2 | −1016.5974 | −0.0507 | 0.437 | 0.1909 | 0.0044 | 30 |

At the lowest point, γ = (E_slab + W − N e_crystal)/2A = (−1016.5974 + (−0.0507) − 60 × (−16.98951))/(2 × 114.26) = 0.01191 eV/Å², or 0.191 J/m². PET-OMat gave 0.162. The largest force on a held atom is 0.13 eV/Å. The relaxation was stopped before it finished, and a further step is expected to gain 0.004 J/m², so this is an upper bound.

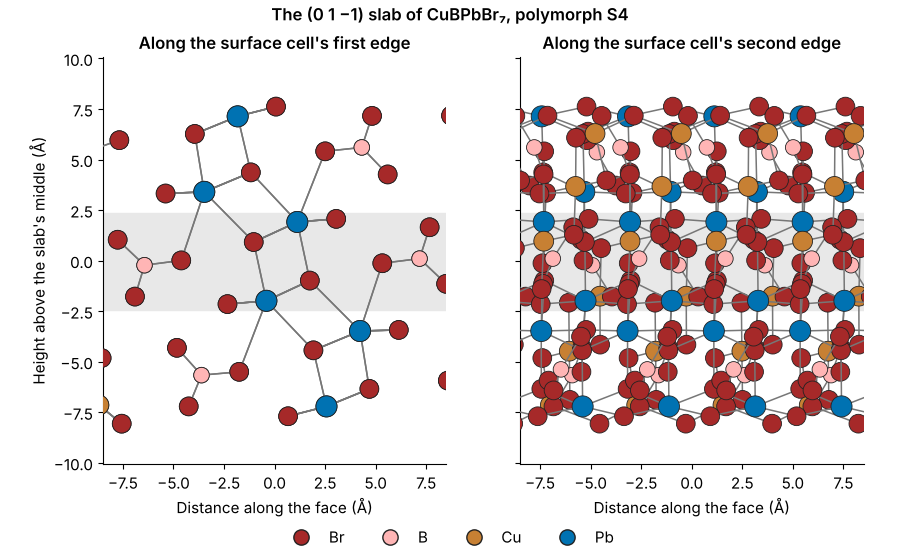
The (0 1 −1) slab at its lowest point in DFT, seen edge on from two directions, with vacuum above and below. The grey band spans the atoms that were held where the crystal has them.

To test the thickness, the same cut is relaxed in PET-OMat with more repeats and a deeper skin of free atoms, in the cut's own symmetry. It returned:

| Atoms | Thickness (Å) | Energy (eV) | Crystal's energy per atom (eV) | γ (J/m²) |
| --- | --- | --- | --- | --- |
| 60 | 15.07 | −196.8711 | −3.319735 | 0.1622 |
| 120 | 31.40 | −396.0916 | −3.319735 | 0.1596 |
| 180 | 47.72 | −595.3210 | −3.319735 | 0.1564 |

Once relaxed it has Br and Pb outermost on top and Br below. The atom that moved most is Cu 7, by 0.63 Å. The atoms are numbered in the order of VASP's output. In the table x and y lie in the face and z is the height above the slab's middle, all in Å. The move is from the atom's place in the crystal, and a positive outward move is away from the middle. Neighbours are counted out to the bonds' cutoffs.

| Atom | x | y | z | Move | Outward | Neighbours in the crystal, as cut and relaxed |
| --- | --- | --- | --- | --- | --- | --- |
| B 1 | 4.099 | 9.566 | −5.663 | 0.142 | +0.045 | 3, 3, 3 |
| B 2 | 1.027 | 23.480 | −5.379 | 0.207 | +0.107 | 3, 3, 3 |
| B 3 | 2.983 | 6.747 | −0.226 | held |  | 3, 3, 3 |
| B 4 | 1.287 | 20.352 | 0.099 | held |  | 3, 3, 3 |
| B 5 | 2.612 | 3.799 | 5.362 | 0.132 | +0.080 | 3, 3, 3 |
| B 6 | 2.072 | 17.495 | 5.599 | 0.211 | +0.035 | 3, 3, 3 |
| Cu 7 | 0.674 | 4.491 | −7.144 | 0.628 | −0.052 | 4, 3, 4 |
| Cu 8 | 3.926 | 2.671 | −4.478 | 0.102 | +0.018 | 4, 4, 4 |
| Cu 9 | 2.338 | 1.149 | −1.758 | held |  | 4, 4, 4 |
| Cu 10 | 2.016 | 26.398 | 0.962 | held |  | 4, 4, 4 |
| Cu 11 | 4.640 | 24.873 | 3.670 | 0.062 | +0.011 | 4, 4, 4 |
| Cu 12 | 3.591 | 23.016 | 6.285 | 0.568 | −0.118 | 4, 3, 4 |
| Br 13 | 2.567 | 5.620 | −8.064 | 0.621 | +0.529 | 2, 1, 2 |
| Br 14 | 1.734 | 13.848 | −7.697 | 0.180 | +0.179 | 2, 2, 2 |
| Br 15 | 0.727 | 8.933 | −7.210 | 0.282 | +0.036 | 1, 1, 1 |
| Br 16 | 3.883 | 2.423 | −6.887 | 0.248 | +0.056 | 2, 2, 2 |
| Br 17 | 1.464 | 25.012 | −6.419 | 0.335 | −0.093 | 1, 1, 1 |
| Br 18 | 1.741 | 17.869 | −6.344 | 0.098 | −0.077 | 4, 3, 3 |
| Br 19 | 1.560 | 21.748 | −5.933 | 0.497 | +0.424 | 2, 1, 1 |
| Br 20 | 3.729 | 11.431 | −5.499 | 0.115 | +0.074 | 2, 2, 2 |
| Br 21 | 1.080 | 4.627 | −4.818 | 0.166 | −0.004 | 2, 2, 2 |
| Br 22 | 3.865 | 15.102 | −4.437 | 0.079 | −0.053 | 4, 4, 4 |
| Br 23 | 3.562 | 8.350 | −4.312 | 0.139 | −0.019 | 1, 1, 1 |
| Br 24 | 2.316 | 0.876 | −4.155 | 0.088 | +0.018 | 2, 2, 2 |
| Br 25 | 4.318 | 23.698 | −3.759 | 0.145 | +0.034 | 1, 1, 1 |
| Br 26 | 3.862 | 19.325 | −3.428 | 0.078 | +0.040 | 2, 2, 2 |
| Br 27 | 1.446 | 10.851 | −2.150 | held |  | 2, 2, 2 |
| Br 28 | 3.963 | 2.916 | −2.081 | held |  | 2, 2, 2 |
| Br 29 | 1.984 | 6.275 | −1.779 | held |  | 1, 1, 1 |
| Br 30 | 2.104 | 26.001 | −1.407 | held |  | 2, 2, 2 |
| Br 31 | 1.831 | 21.665 | −1.147 | held |  | 1, 1, 1 |
| Br 32 | 1.458 | 14.924 | −0.986 | held |  | 4, 4, 4 |
| Br 33 | 1.715 | 18.508 | −0.130 | held |  | 2, 2, 2 |
| Br 34 | 3.496 | 8.566 | 0.010 | held |  | 2, 2, 2 |
| Br 35 | 2.292 | 1.518 | 0.618 | held |  | 2, 2, 2 |
| Br 36 | 3.592 | 12.149 | 0.918 | held |  | 4, 4, 4 |
| Br 37 | 3.463 | 5.420 | 1.034 | held |  | 1, 1, 1 |
| Br 38 | 4.712 | 24.592 | 1.279 | held |  | 2, 2, 2 |
| Br 39 | 4.573 | 20.850 | 1.650 | held |  | 1, 1, 1 |
| Br 40 | 3.597 | 16.229 | 2.065 | held |  | 2, 2, 2 |
| Br 41 | 1.366 | 7.790 | 3.319 | 0.174 | +0.022 | 2, 2, 2 |
| Br 42 | 0.674 | −0.013 | 3.354 | 0.042 | +0.019 | 2, 2, 2 |
| Br 43 | 1.669 | 3.634 | 3.714 | 0.107 | +0.028 | 1, 1, 1 |
| Br 44 | 3.031 | 23.045 | 3.966 | 0.111 | −0.049 | 2, 2, 2 |
| Br 45 | 1.669 | 18.774 | 4.263 | 0.154 | +0.035 | 1, 1, 1 |
| Br 46 | 1.375 | 12.006 | 4.365 | 0.185 | −0.102 | 4, 4, 4 |
| Br 47 | 1.498 | 15.684 | 5.406 | 0.223 | +0.049 | 2, 2, 2 |
| Br 48 | 3.185 | 5.503 | 5.958 | 0.430 | +0.384 | 2, 1, 1 |
| Br 49 | 4.632 | 25.112 | 6.079 | 0.177 | +0.043 | 2, 2, 2 |
| Br 50 | 3.552 | 9.235 | 6.266 | 0.226 | −0.116 | 4, 3, 3 |
| Br 51 | 2.977 | 2.237 | 6.380 | 0.308 | −0.128 | 1, 1, 1 |
| Br 52 | 1.622 | 21.908 | 7.171 | 0.525 | +0.419 | 2, 1, 2 |
| Br 53 | 3.032 | 18.001 | 7.159 | 0.254 | −0.001 | 1, 1, 1 |
| Br 54 | 3.561 | 13.252 | 7.618 | 0.232 | +0.083 | 2, 2, 2 |
| Pb 55 | 3.870 | 15.748 | −7.210 | 0.180 | −0.180 | 7, 5, 5 |
| Pb 56 | 1.723 | 17.408 | −3.482 | 0.086 | −0.034 | 7, 7, 7 |
| Pb 57 | 3.590 | 12.776 | −1.987 | held |  | 7, 7, 7 |
| Pb 58 | 1.454 | 14.305 | 1.913 | held |  | 7, 7, 7 |
| Pb 59 | 3.509 | 9.703 | 3.401 | 0.196 | −0.073 | 7, 7, 7 |
| Pb 60 | 1.418 | 11.355 | 7.136 | 0.319 | −0.239 | 7, 5, 5 |

These are the cut slab's bonds that have an atom within 2 Å of the outermost ones, with the same pairs of atoms after relaxing.

| Bond | Count | Mean and range as cut (Å) | Relaxed (Å) |
| --- | --- | --- | --- |
| B–Br | 5 | 1.900 (1.89 to 1.91) | 1.899 (1.89 to 1.90) |
| Cu–Br | 8 | 2.407 (2.40 to 2.42) | 2.387 (2.34 to 2.43) |
| Pb–Br | 12 | 3.014 (2.88 to 3.20) | 2.969 (2.85 to 3.14) |

The surface stress f is the face's pull on the crystal along it. VASP printed these stresses for the slab's lowest point and then for the crystal, where a negative one is tension. x and y are those of the coordinates above, in which the surface cell's edges are (4.273, 0.000) and (1.237, 26.741) Å.

```
  Direction    XX          YY          ZZ          XY          YZ          ZX
  in kB      -5.62406    -2.39003    -1.81576    -0.28428     0.44546     0.20940

  Direction    XX          YY          ZZ          XY          YZ          ZX
  in kB      -3.33724    -1.76515    -1.95688     0.44610     0.75033     0.49468
```

With the slab's cell of 3369.7 Å³, and the 1865.4 Å³ that its atoms fill in the crystal, f = −0.01 (σ_slab V_slab − σ_crystal V_crystal)/2A in N/m. So f_xx = −0.01 × (−5.624 × 3369.7 − (−3.337) × 1865.4)/(2 × 114.26) = 0.56 N/m, and likewise f_yy = 0.21 and f_xy = 0.08. Its principal values are 0.19 and 0.57 N/m. A positive value means that the face would shrink, and each is the mean of the slab's two sides.

At point 1, one step from the lowest, the slab's stress was:

```
  Direction    XX          YY          ZZ          XY          YZ          ZX
  in kB      -4.66316    -2.27279    -1.15712    -0.14935     0.03256    -0.04217
```

That step changes a principal value by at most 0.14 N/m.

The error bar of this face's principal stresses, in N/m, is 0.144 for the last step and 0.008 for the mesh, as tested on (001), which combine as √(0.144² + 0.008²) = 0.144. It leaves out the thickness and the held atoms.

By Tersoff and Hamann's rule, an STM's current follows the density of the states between the Fermi level and the bias, at the tip. The tip is set to follow the density that those states have on average 2.5 Å above the outermost atom, or 8 times their largest near 5 Å if that is more. From VASP's partial densities the program returned:

| States | Window on the slab's zero (eV) | Levels in it | Density followed (e/Å³) | Lowest and highest tip (Å) | Corrugation (Å) |
| --- | --- | --- | --- | --- | --- |
| filled | −3.80 to −3.29 | 103 | 2.36e−05 | −0.03 and 3.26 | 3.29 |

The tip is kept between −2.0 and 5 Å. An image that rests on few levels depends on the k-mesh. A crystal with a gap would have to be doped, or be a thin film on a conductor, to be imaged.

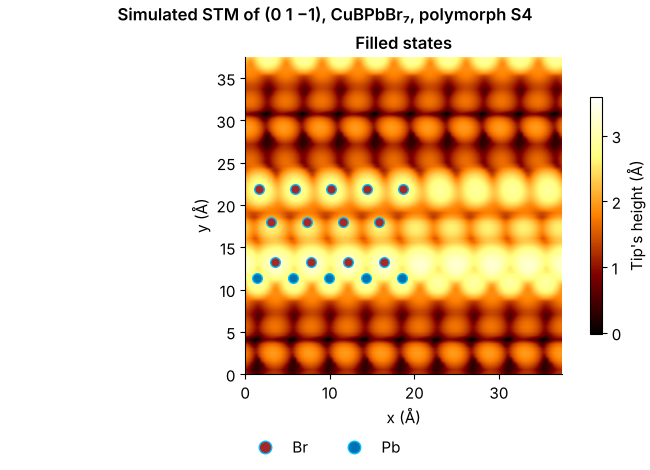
The (0 1 −1) slab's upper side in a simulated constant-current STM, from its filled states within 0.5 eV of the gap. Heights are from the outermost atom, and the atoms within 1.2 Å of that are marked in the left half.

#### The (010) face

The slab has 60 atoms in 1 repeat of the crystal, and as cut is 18.1 Å thick between its outermost atoms, with 14.4 Å of vacuum. Its surface cell is 4.273 by 24.183 Å at 88.8°, with an area of 103.31 Å², and its k-mesh is 6×1×1. The cut breaks 2 Cu–Br bonds and 2 Pb–Br bonds in each surface cell. For speed the projectors are applied in real space, here and in the crystal's run. Its two sides differ, so a dipole correction is applied, and the energy is the mean of the two. The 24 atoms nearest the middle are held.

The crystal itself is calculated first, in a cell with the same surface vectors and a 6×1×2 mesh, so that errors of the mesh cancel. VASP printed:

```
  FREE ENERGIE OF THE ION-ELECTRON SYSTEM (eV)
  ---------------------------------------------------
  free  energy   TOTEN  =     -1019.36791111 eV

  energy  without entropy=    -1019.36791111  energy(sigma->0) =    -1019.36791111

 POSITION                                       TOTAL-FORCE (eV/Angst)
 -----------------------------------------------------------------------------------
      4.17958     19.56079      1.50468        -0.007635      0.003859     -0.001270
      0.05023     11.57347     16.56878         0.007595      0.003850      0.002372
      2.98307     21.04279      7.45834         0.012913      0.004608     -0.002086
      1.38476      8.60516      4.56138        -0.002535      0.005647     -0.004373
      2.65382     22.65922     13.44632        -0.007841     -0.005394     -0.011207
     -0.06263     10.18038     10.56137         0.011420     -0.007287      0.008527
      2.33811     15.87980     10.10880        -0.000156      0.040487      0.015176
      0.77950     16.61612     13.12205         0.003856     -0.004669     -0.017146
      3.44885     17.34195     16.11390         0.023628     -0.006457     -0.051501
      2.67344     13.63207      1.09526        -0.028488      0.013579      0.051703
      1.16460     14.38601      4.10334         0.029365     -0.029863     -0.047005
      3.96484     15.10843      7.15025        -0.031955      0.053471      0.069408
      0.47884     10.05917     17.64447         0.012403      0.006855     -0.001328
      0.59466     11.70056     14.76280         0.004282      0.005809      0.004544
      3.17978     11.53382     11.42029         0.003809     -0.009281     -0.006229
      3.07037      5.40639      2.74589        -0.003334     -0.010092     -0.003235
      3.47549     15.49772     14.57591        -0.078994     -0.073097      0.032896
      3.03957     22.46489     15.28629        -0.002914      0.001444     -0.003182
      3.67787     21.03946      0.41256        -0.001622      0.000357      0.006412
      1.68218     21.31329     12.51490         0.004490      0.014432      0.007020
      1.02680     25.79548     15.35479        -0.004126     -0.003446      0.005053
      2.62457      4.64566     16.68943        -0.002831      0.014590     -0.017383
      2.29240     17.75579     11.61192         0.044589      0.069908      0.008408
      0.86748     14.72323     11.64352        -0.042317     -0.071159     -0.019017
      0.68946     18.48770     14.62656         0.035460      0.085349      0.057492
      0.93136      2.38302      1.37617        -0.008681     -0.014238      0.013808
      0.78973      7.13801      5.62259         0.002968      0.004351     -0.004589
      1.04643      8.65860      2.70118         0.002082     -0.000007      0.000178
      3.33624     12.98846     17.37614         0.005709     -0.012864      0.008555
      2.82545      6.94769      8.75115         0.002562     -0.008042      0.007479
      1.13573     12.52793      2.58085        -0.043844     -0.071727     -0.010547
      3.69812     19.47026      3.33218         0.001214     -0.006870     -0.014037
      3.49569     22.54373      6.40457        -0.003833      0.006385     -0.008113
      0.88252     18.13524      0.70129        -0.001712      0.012193      0.003817
      1.44567     22.77064      3.26748        -0.003529      0.010078      0.005803
      3.06563      1.62251      4.65446         0.006055     -0.004872     -0.014931
      3.43732     19.21627     17.62076         0.043775      0.068987      0.017747
      1.87290     16.24898     17.59682        -0.047769     -0.064223     -0.002027
      2.77813     15.45823      2.66104         0.037349      0.057378     -0.000341
      0.69695      3.89216      7.38761         0.000277     -0.020318      0.019945
      0.52381      8.69347     11.60136        -0.001576      0.015549     -0.007087
      0.39312     10.34265      8.73105         0.002208     -0.009145      0.003069
      2.30876     10.03480      5.41538        -0.003712     -0.012911     -0.008933
      2.63206      8.41219     14.73523        -0.006210     -0.011664      0.002220
      2.35903     14.01591      8.58833        -0.029250     -0.079161     -0.044733
      3.46252     20.91531      9.28414         0.006296     -0.008899     -0.015554
      3.25200     24.17513     12.45401        -0.005811     -0.008331     -0.000688
      1.98354     19.64670      6.63176         0.001988      0.005749     -0.009026
      1.22725     24.26692      9.28372         0.005481      0.006305      0.004679
      2.83210      3.15953     10.65463         0.002869      0.003539     -0.021514
      1.14874     16.26401      5.60217         0.041861      0.050841      0.001430
      3.99088     13.23366      5.65282        -0.047160     -0.059541      0.002537
      3.96346     16.96455      8.67663         0.058104      0.065973     -0.030086
      0.50720      5.38366     13.39554         0.002581     -0.013827      0.018783
      3.16548     27.30600     14.14663        -0.002184     -0.006085      0.017769
      0.92740      3.88417      3.93260         0.000387      0.002588     -0.017618
      3.59024     24.30023      2.08841         0.001066     -0.001895      0.014068
      0.68317      5.41901      9.93302        -0.001360      0.000953     -0.016208
      3.36860     25.80698      8.11330         0.000601     -0.003192      0.015594
      0.48997      6.90291     15.94308         0.002140      0.003444     -0.015496
 -----------------------------------------------------------------------------------
    total drift:                               -0.008013     -0.014849      0.051342
```

Its 60 atoms have −1019.3679 eV, or −16.98947 eV each, and its largest force is 0.113 eV/Å. Those leftover forces are taken off the slab's, and the work that they do is added back to its energy, so that only the face moves the atoms.

The slab's point 1:

```
       N       E                     dE             d eps       ncg     rms          rms(c)
DAV:   1    -0.101675560709E+04   -0.10168E+04   -0.99838E+00  7624   0.225E+01    0.310E+00
DAV:   2    -0.101672300558E+04    0.32602E-01   -0.98110E-01  9640   0.160E+01    0.251E+00
DAV:   3    -0.101674072301E+04   -0.17717E-01   -0.18157E-01 10144   0.549E+00    0.201E+00
DAV:   4    -0.101672667201E+04    0.14051E-01   -0.34644E-01  9712   0.139E+01    0.948E-01
DAV:   5    -0.101674103235E+04   -0.14360E-01   -0.16606E-01 10016   0.339E+00    0.791E-01
DAV:   6    -0.101674124521E+04   -0.21287E-03   -0.23547E-02  9896   0.248E+00    0.512E-01
DAV:   7    -0.101674372091E+04   -0.24757E-02   -0.16926E-02  9112   0.217E+00    0.269E-01
DAV:   8    -0.101674338297E+04    0.33794E-03   -0.63217E-03  9040   0.192E+00    0.921E-02
DAV:   9    -0.101674345486E+04   -0.71889E-04   -0.25241E-03  9696   0.334E-01    0.807E-02
DAV:  10    -0.101674314403E+04    0.31083E-03   -0.28156E-04  7960   0.339E-01    0.443E-02
DAV:  11    -0.101674292226E+04    0.22177E-03   -0.33481E-04  8064   0.330E-01    0.244E-02
DAV:  12    -0.101674288983E+04    0.32428E-04   -0.18345E-04  6624   0.117E-01    0.185E-02
DAV:  13    -0.101674285869E+04    0.31138E-04   -0.94302E-05  5808   0.831E-02    0.123E-02
DAV:  14    -0.101674280131E+04    0.57382E-04   -0.16840E-05  4272   0.138E-01    0.884E-03
DAV:  15    -0.101674283308E+04   -0.31767E-04   -0.10902E-04  5496   0.646E-02    0.802E-03
DAV:  16    -0.101674288228E+04   -0.49203E-04   -0.18542E-05  4328   0.654E-02    0.547E-03
DAV:  17    -0.101674294789E+04   -0.65612E-04   -0.66899E-05  5136   0.508E-02    0.443E-03
DAV:  18    -0.101674300596E+04   -0.58068E-04   -0.20436E-05  4192   0.568E-02    0.326E-03
DAV:  19    -0.101674304651E+04   -0.40550E-04   -0.23881E-05  4264   0.456E-02    0.267E-03
DAV:  20    -0.101674308242E+04   -0.35908E-04   -0.14052E-05  4128   0.432E-02    0.251E-03
DAV:  21    -0.101674311519E+04   -0.32770E-04   -0.12284E-05  4056   0.450E-02    0.238E-03
DAV:  22    -0.101674315153E+04   -0.36343E-04   -0.15673E-05  4168   0.363E-02    0.153E-03
DAV:  23    -0.101674319334E+04   -0.41807E-04   -0.14293E-05  4128   0.385E-02    0.179E-03
DAV:  24    -0.101674320665E+04   -0.13307E-04   -0.12350E-05  4112   0.336E-02
   1 F= -.10167432E+04 E0= -.10167432E+04  d E =-.365844E-15  mag=     2.0000

  FREE ENERGIE OF THE ION-ELECTRON SYSTEM (eV)
  ---------------------------------------------------
  free  energy   TOTEN  =     -1016.74320665 eV

  energy  without entropy=    -1016.74320665  energy(sigma->0) =    -1016.74320665

 dipolmoment           0.000000      0.000000     -0.046933 electrons x Angstroem

 POSITION                                       TOTAL-FORCE (eV/Angst)
 -----------------------------------------------------------------------------------
      3.99995     19.57288      8.97031        -0.037049      0.076723      0.035529
      1.31842      8.64096     12.21836        -0.014340     -0.023310     -0.002226
      2.98307     21.04279     15.10461         0.006090      0.045533     -0.009496
      4.21024     10.18038     18.20763         0.019122     -0.047581      0.009230
      2.72567     22.61860     21.09321         0.032833      0.032848      0.032076
      4.41336     11.60894     24.41792         0.046394     -0.090917     -0.027470
      2.03538     14.13678      8.55089         0.035038     -0.006235      0.460861
      1.19977     14.38890     11.73128        -0.061912     -0.002731      0.269656
      3.96484     15.10843     14.79652        -0.036372      0.016572      0.018047
      2.33811     15.87980     17.75507        -0.008288      0.037456      0.062414
      0.77070     16.60489     20.80314         0.108251     -0.028673     -0.346152
      4.10687     16.85228     23.96147        -0.048705      0.012276     -0.440715
      4.14772     14.28498      7.31010         0.016388     -0.010088     -0.217383
      3.61316     21.14838      7.94447        -0.005671     -0.083269      0.055868
      0.50568     18.08419      8.08778         0.016032      0.030313     -0.007245
      0.81277      2.37003      9.10807        -0.006055     -0.030668      0.049607
      1.29058     12.55189     10.22996         0.001640      0.085072     -0.242133
      2.70065     15.64137     10.34714         0.069952     -0.096929     -0.282884
      0.85382      8.76639     10.38855         0.015267     -0.015019      0.034807
      2.93911      5.46736     10.26082        -0.013288     -0.029681      0.011646
      1.33955     22.77500     11.00690         0.000377      0.015353      0.016092
      3.58281     19.49481     10.81486         0.003892      0.003585     -0.065447
      2.94195      1.71017     12.39639         0.004088     -0.033858     -0.059337
      2.30876     10.03480     13.06165        -0.052306     -0.011084     -0.007575
      1.14874     16.26401     13.24843        -0.020096      0.028180      0.087429
      0.78973      7.13801     13.26886         0.004716      0.029279     -0.041730
      3.99088     13.23366     13.29908         0.039300      0.029991     -0.132562
      3.49569     22.54373     14.05083        -0.001369     -0.032310      0.059008
      1.98354     19.64670     14.27803         0.010701     -0.012600     -0.029799
      0.69695      3.89216     15.03388        -0.008950     -0.006210      0.038669
      2.35903     14.01591     16.23460        -0.018814     -0.072419     -0.056039
      3.96346     16.96455     16.32289         0.046477      0.044093     -0.042576
      0.39312     10.34265     16.37732        -0.004029      0.001630      0.022927
      2.82544      6.94769     16.39742         0.013736      0.027875     -0.026106
      0.70046      0.08957     16.92999         0.007713     -0.031079      0.016449
      3.46252     20.91531     16.93041         0.004832     -0.012247     -0.012616
      2.83210      3.15953     18.30090        -0.000225     -0.002620     -0.011612
      3.17978     11.53382     19.06655         0.013206      0.010655      0.049197
      0.52381      8.69347     19.24763         0.011915      0.031169     -0.084092
      2.29240     17.75579     19.25819        -0.039390      0.003396      0.135781
      0.86748     14.72323     19.28979         0.022817     -0.027360     -0.074538
      3.26861     24.17138     20.12660         0.006356     -0.022301      0.015526
      1.72382     21.29571     20.16172        -0.001203     -0.028283      0.018689
      0.57523      5.33744     20.95239        -0.013810      0.025191      0.069686
      3.49295     15.35208     22.14802        -0.099160      0.128774      0.316631
      0.60712     18.44438     22.30856        -0.015096     -0.051054      0.277877
      2.67960      8.46555     22.29865        -0.001799     -0.012407     -0.009732
      0.66686     11.71197     22.60445        -0.013776     -0.007924      0.059693
      3.19431     22.36357     22.90775        -0.018222      0.016682     -0.054016
      0.57743      1.59954     23.14682         0.007091      0.004539     -0.031615
      2.68637      4.72060     24.26148         0.002158      0.031382     -0.080414
      3.58082     13.08063     25.28077        -0.023042      0.008788      0.030615
      1.99287     16.67078     25.19986         0.005797     -0.006252      0.233412
      0.44145     10.00814     25.43589         0.001443      0.093890     -0.062915
      2.95437      0.21474      9.92989        -0.008419      0.059332      0.016321
      0.80075      3.99758     11.51089         0.001053     -0.004436     -0.056604
      2.84181      1.62963     15.75957        -0.006616      0.074479      0.071844
      0.68317      5.41901     17.57928         0.003939     -0.086728     -0.077750
      2.71453      3.06604     21.88400        -0.005561     -0.000592      0.044969
      0.54213      6.86607     23.39955         0.004949     -0.078190     -0.027779
 -----------------------------------------------------------------------------------
    total drift:                                0.025684      0.179317      0.101198
```

The slab's point 2, which is its lowest:

```
       N       E                     dE             d eps       ncg     rms          rms(c)
DAV:   1    -0.800064179404E+03   -0.80006E+03   -0.54852E+03  7048   0.828E+02    0.671E+01
DAV:   2    -0.104939490672E+04   -0.24933E+03   -0.15306E+03  9848   0.440E+02    0.361E+01
DAV:   3    -0.104062521280E+04    0.87697E+01   -0.25983E+02 10160   0.118E+02    0.253E+01
DAV:   4    -0.103324106711E+04    0.73841E+01   -0.34638E+01 10216   0.494E+01    0.218E+01
DAV:   5    -0.102271589916E+04    0.10525E+02   -0.19869E+01 10048   0.435E+01    0.137E+01
DAV:   6    -0.101898619788E+04    0.37297E+01   -0.93203E+00 10264   0.308E+01    0.954E+00
DAV:   7    -0.101808154561E+04    0.90465E+00   -0.23228E+00 10368   0.102E+01    0.871E+00
DAV:   8    -0.101707744962E+04    0.10041E+01   -0.72857E-01 10192   0.139E+01    0.720E+00
DAV:   9    -0.101649911220E+04    0.57834E+00   -0.12448E+00 10176   0.123E+01    0.519E+00
DAV:  10    -0.101674844780E+04   -0.24934E+00   -0.76529E-01  9992   0.870E+00    0.576E+00
DAV:  11    -0.101665833980E+04    0.90108E-01   -0.20906E-01  9936   0.454E+00    0.495E+00
DAV:  12    -0.101676080759E+04   -0.10247E+00   -0.67062E-02 10048   0.442E+00    0.494E+00
DAV:  13    -0.101653066005E+04    0.23015E+00   -0.83963E-01 10088   0.180E+01    0.289E+00
DAV:  14    -0.101656431791E+04   -0.33658E-01   -0.22534E-01  9984   0.174E+00    0.276E+00
DAV:  15    -0.101656597810E+04   -0.16602E-02   -0.12098E-02  9968   0.732E-01    0.276E+00
DAV:  16    -0.101657162602E+04   -0.56479E-02   -0.15330E-03  9296   0.442E-01    0.270E+00
DAV:  17    -0.101668368770E+04   -0.11206E+00   -0.11872E-01  9176   0.865E+00    0.215E+00
DAV:  18    -0.101670678399E+04   -0.23096E-01   -0.13588E-01 10000   0.425E+00    0.192E+00
DAV:  19    -0.101671044496E+04   -0.36610E-02   -0.40436E-02 10280   0.252E+00    0.169E+00
DAV:  20    -0.101673225886E+04   -0.21814E-01   -0.23729E-02 10032   0.185E+00    0.157E+00
DAV:  21    -0.101675687824E+04   -0.24619E-01   -0.20482E-02 10016   0.367E+00    0.151E+00
DAV:  22    -0.101676551247E+04   -0.86342E-02   -0.30058E-02  9992   0.168E+00    0.137E+00
DAV:  23    -0.101677245625E+04   -0.69438E-02   -0.20552E-02 10128   0.164E+00    0.107E+00
DAV:  24    -0.101679058046E+04   -0.18124E-01   -0.33225E-02  9936   0.421E+00    0.955E-01
DAV:  25    -0.101679155396E+04   -0.97350E-03   -0.23937E-02 10200   0.135E+00    0.771E-01
DAV:  26    -0.101679055933E+04    0.99463E-03   -0.49181E-03  9864   0.724E-01    0.631E-01
DAV:  27    -0.101679104848E+04   -0.48915E-03   -0.11632E-03  9448   0.426E-01    0.558E-01
DAV:  28    -0.101679065716E+04    0.39132E-03   -0.68716E-03  8832   0.145E+00    0.288E-01
DAV:  29    -0.101679084187E+04   -0.18470E-03   -0.21061E-03  9536   0.653E-01    0.224E-01
DAV:  30    -0.101679074261E+04    0.99255E-04   -0.61928E-04  9112   0.374E-01    0.189E-01
DAV:  31    -0.101679035391E+04    0.38870E-03   -0.70011E-04  8496   0.536E-01    0.134E-01
DAV:  32    -0.101678982486E+04    0.52905E-03   -0.50385E-04  8008   0.396E-01    0.995E-02
DAV:  33    -0.101678941795E+04    0.40691E-03   -0.88665E-04  8616   0.386E-01    0.788E-02
DAV:  34    -0.101678908967E+04    0.32828E-03   -0.40304E-04  8064   0.342E-01    0.625E-02
DAV:  35    -0.101678870529E+04    0.38437E-03   -0.12919E-04  5496   0.471E-01    0.400E-02
DAV:  36    -0.101678852807E+04    0.17723E-03   -0.89925E-04  8272   0.337E-01    0.300E-02
DAV:  37    -0.101678849988E+04    0.28185E-04   -0.50273E-04  7816   0.173E-01    0.339E-02
DAV:  38    -0.101678847148E+04    0.28403E-04   -0.18712E-04  6320   0.989E-02    0.320E-02
DAV:  39    -0.101678844474E+04    0.26737E-04   -0.88013E-05  5848   0.145E-01    0.242E-02
DAV:  40    -0.101678835546E+04    0.89288E-04   -0.25321E-05  4464   0.218E-01    0.122E-02
DAV:  41    -0.101678833173E+04    0.23722E-04   -0.18415E-04  6208   0.138E-01    0.129E-02
DAV:  42    -0.101678834565E+04   -0.13917E-04   -0.14572E-04  6208   0.813E-02
   1 F= -.10167883E+04 E0= -.10167883E+04  d E =-.603377E-18  mag=     2.0002

  FREE ENERGIE OF THE ION-ELECTRON SYSTEM (eV)
  ---------------------------------------------------
  free  energy   TOTEN  =     -1016.78834565 eV

  energy  without entropy=    -1016.78834565  energy(sigma->0) =    -1016.78834565

 dipolmoment           0.000000      0.000000     -0.019144 electrons x Angstroem

 POSITION                                       TOTAL-FORCE (eV/Angst)
 -----------------------------------------------------------------------------------
      3.98627     19.57853      9.00781        -0.008126     -0.024630     -0.027425
      1.32111      8.63728     12.21994        -0.008473      0.005806     -0.008388
      2.98307     21.04279     15.10461         0.013013      0.059526     -0.000470
      4.21024     10.18038     18.20763         0.021832     -0.055913      0.031701
      2.77574     22.60047     21.11711        -0.014690     -0.010750      0.003768
      4.38663     11.61799     24.40499        -0.009734      0.030944      0.003517
      2.23538     14.02317      8.56735         0.092437      0.034805     -0.302320
      1.20031     14.39399     11.75940         0.060122     -0.041314     -0.185032
      3.96484     15.10843     14.79652        -0.034745      0.018955      0.022851
      2.33811     15.87980     17.75507         0.005267      0.021995      0.032381
      0.78805     16.61036     20.77077        -0.045639      0.015159      0.129364
      3.90687     17.04209     23.93236        -0.103137     -0.079336      0.311194
      4.09574     14.27501      7.11010        -0.031244     -0.003428      0.231098
      3.50705     21.12100      7.97929         0.010039      0.002844      0.013553
      0.56845     18.13093      8.12521         0.002191      0.014827      0.013595
      0.79260      2.36431      9.10557        -0.019354     -0.013717      0.023614
      1.14094     12.63769     10.11284        -0.088738     -0.189876      0.154510
      2.75977     15.56864     10.28982        -0.000128      0.115510      0.120849
      0.86450      8.75916     10.38922         0.008809     -0.008414      0.009581
      2.91803      5.45319     10.26140         0.013031      0.003503      0.019026
      1.31688     22.78871     11.01249        -0.005269      0.004546      0.004974
      3.57662     19.48615     10.85078        -0.002505      0.004862     -0.002789
      2.92186      1.69607     12.37993         0.009834     -0.006621     -0.012131
      2.30876     10.03480     13.06165        -0.049825      0.003817     -0.008414
      1.14874     16.26401     13.24843         0.048745      0.076765      0.060709
      0.78973      7.13801     13.26886        -0.006019      0.000019     -0.015354
      3.99088     13.23366     13.29908         0.014995     -0.016144     -0.126968
      3.49569     22.54373     14.05083        -0.010048     -0.039927      0.058885
      1.98354     19.64670     14.27803         0.002769     -0.012395     -0.026991
      0.69695      3.89216     15.03388        -0.010151     -0.016385      0.032305
      2.35903     14.01591     16.23460        -0.023460     -0.066759     -0.048498
      3.96346     16.96455     16.32289         0.039406      0.051537     -0.028094
      0.39312     10.34265     16.37732        -0.000741      0.004514      0.009932
      2.82544      6.94769     16.39742         0.013651      0.027004     -0.022131
      0.70046      0.08957     16.92999         0.015180     -0.023753      0.016810
      3.46252     20.91531     16.93041         0.001378     -0.007321      0.000435
      2.83210      3.15953     18.30090        -0.001572     -0.016475     -0.021529
      3.17978     11.53382     19.06655         0.010643      0.008774      0.047044
      0.52381      8.69347     19.24763         0.006235      0.049386     -0.087696
      2.29240     17.75579     19.25819         0.028071      0.068028      0.070789
      0.86748     14.72323     19.28979        -0.040853     -0.053260     -0.029235
      3.32732     24.11388     20.10031        -0.017500     -0.011016      0.002980
      1.78211     21.23637     20.23035         0.011547      0.015982     -0.004017
      0.56954      5.36947     20.94243        -0.000268     -0.005923      0.006376
      3.47898     15.45654     22.22598        -0.047726     -0.180689     -0.107207
      0.78262     18.39508     22.41554         0.095917      0.219968     -0.128826
      2.68443      8.45595     22.30337        -0.002674     -0.011706      0.008436
      0.61089     11.72751     22.58487         0.010794     -0.003958     -0.012083
      3.22312     22.41090     22.94264        -0.014355      0.018958      0.000173
      0.58909      1.59696     23.05300        -0.001336      0.013118      0.000746
      2.69338      4.70083     24.20697        -0.001985      0.007083     -0.009950
      3.52912     13.07242     25.27697         0.023253     -0.039367     -0.028210
      2.09304     16.71767     25.39986         0.031381      0.026382     -0.188824
      0.47575     10.03248     25.41580         0.017416     -0.005643     -0.003368
      2.92894      0.21681      9.91548        -0.002914      0.003872      0.009850
      0.78049      3.98262     11.50356        -0.000701      0.002428     -0.017305
      2.84181      1.62963     15.75957        -0.007730      0.074170      0.056379
      0.68317      5.41901     17.57928         0.003723     -0.063787     -0.078397
      2.72278      3.07870     21.81783        -0.002840     -0.006978      0.024698
      0.54861      6.85063     23.40181         0.002801      0.010399     -0.000471
 -----------------------------------------------------------------------------------
    total drift:                                0.037347      0.053675     -0.057570

 magnetization (x)

# of ion       s       p       d       f       tot
--------------------------------------------------
    1        0.000  -0.000   0.000   0.000  -0.000
    2        0.000   0.000   0.000   0.000   0.000
    3       -0.000  -0.000   0.000   0.000  -0.001
    4        0.000   0.000   0.000   0.000   0.000
    5        0.000   0.000   0.000   0.000   0.000
    6       -0.000  -0.000   0.000   0.000  -0.000
    7       -0.001  -0.004  -0.578   0.000  -0.582
    8        0.004   0.008  -0.574   0.000  -0.562
    9       -0.005  -0.008   0.577  -0.000   0.564
   10       -0.006  -0.010   0.572  -0.000   0.556
   11       -0.006  -0.009   0.580  -0.000   0.565
   12        0.002   0.005   0.581  -0.000   0.588
   13       -0.002  -0.105   0.000   0.000  -0.108
   14       -0.000  -0.000  -0.000   0.000  -0.000
   15       -0.000  -0.002  -0.000   0.000  -0.002
   16       -0.000   0.000  -0.000   0.000   0.000
   17       -0.004  -0.154   0.000   0.000  -0.158
   18       -0.006  -0.197   0.001   0.000  -0.203
   19       -0.000  -0.003  -0.000   0.000  -0.003
   20       -0.000  -0.000  -0.000   0.000  -0.000
   21       -0.000  -0.000  -0.000   0.000  -0.000
   22       -0.000  -0.002  -0.000   0.000  -0.002
   23       -0.000   0.000  -0.000   0.000   0.000
   24        0.000   0.001   0.000   0.000   0.001
   25       -0.000  -0.003   0.000   0.000  -0.003
   26       -0.000  -0.000   0.000   0.000  -0.000
   27        0.001   0.004   0.000   0.000   0.005
   28       -0.000   0.000  -0.000   0.000   0.000
   29       -0.000   0.001  -0.000   0.000   0.000
   30        0.000   0.000   0.000   0.000   0.000
   31        0.006   0.165  -0.000   0.000   0.171
   32        0.006   0.162  -0.000   0.000   0.167
   33        0.000   0.001   0.000   0.000   0.001
   34        0.000   0.000   0.000   0.000   0.000
   35        0.000   0.000   0.000   0.000   0.000
   36        0.000   0.002   0.000   0.000   0.003
   37        0.000   0.000   0.000   0.000   0.000
   38        0.000   0.004   0.000   0.000   0.004
   39        0.000   0.001   0.000   0.000   0.001
   40        0.006   0.164  -0.000   0.000   0.170
   41        0.007   0.174  -0.000   0.000   0.181
   42        0.000   0.001   0.000   0.000   0.001
   43        0.001   0.007   0.000   0.000   0.007
   44       -0.000   0.000   0.000   0.000   0.000
   45        0.007   0.201  -0.001   0.000   0.207
   46        0.005   0.155  -0.000   0.000   0.159
   47        0.000   0.000   0.000   0.000   0.000
   48        0.000   0.002   0.000   0.000   0.002
   49        0.000   0.000   0.000   0.000   0.000
   50        0.000   0.000   0.000   0.000   0.000
   51        0.000   0.000  -0.000   0.000   0.000
   52        0.000   0.001   0.000   0.000   0.001
   53        0.002   0.106  -0.000   0.000   0.108
   54        0.000   0.000   0.000   0.000   0.000
   55        0.000  -0.000  -0.000  -0.000  -0.000
   56        0.000  -0.000  -0.000  -0.000  -0.000
   57        0.000   0.000   0.000   0.000   0.000
   58        0.000   0.000   0.000   0.000   0.000
   59        0.000   0.000   0.000   0.000   0.000
   60        0.000   0.000  -0.000   0.000   0.000
--------------------------------------------------
tot          0.016   0.668   1.158  -0.000   1.842
```

The slab's point 3:

```
       N       E                     dE             d eps       ncg     rms          rms(c)
DAV:   1    -0.101647403980E+04   -0.10165E+04   -0.12005E-04  5480   0.159E-01    0.653E-02
DAV:   2    -0.101647409970E+04   -0.59897E-04   -0.14478E-04  6064   0.182E-01    0.532E-02
DAV:   3    -0.101647416366E+04   -0.63958E-04   -0.55449E-05  4792   0.154E-01    0.516E-02
DAV:   4    -0.101647419065E+04   -0.26995E-04   -0.91154E-05  5504   0.578E-02    0.570E-02
DAV:   5    -0.101647423481E+04   -0.44154E-04   -0.20645E-05  4056   0.771E-02    0.652E-02
DAV:   6    -0.101647419066E+04    0.44147E-04   -0.22519E-04  6328   0.222E-01    0.671E-02
DAV:   7    -0.101647410713E+04    0.83534E-04   -0.69935E-05  4952   0.160E-01    0.628E-02
DAV:   8    -0.101647406299E+04    0.44134E-04   -0.63160E-05  4928   0.806E-02    0.671E-02
DAV:   9    -0.101647411357E+04   -0.50578E-04   -0.63938E-05  4552   0.141E-01    0.562E-02
DAV:  10    -0.101647420735E+04   -0.93784E-04   -0.13586E-04  4560   0.173E-01    0.579E-02
DAV:  11    -0.101647420784E+04   -0.48722E-06   -0.28733E-05  4336   0.558E-02
   1 F= -.10164742E+04 E0= -.10164740E+04  d E =-.378341E-03  mag=     0.9964

  FREE ENERGIE OF THE ION-ELECTRON SYSTEM (eV)
  ---------------------------------------------------
  free  energy   TOTEN  =     -1016.47420784 eV

  energy  without entropy=    -1016.47382950  energy(sigma->0) =    -1016.47401867

 dipolmoment           0.000000      0.000000      0.011251 electrons x Angstroem
```

The whole job in r²SCAN+rVV10+U, with the crystal's run, took 346 minutes on a machine with 16 CPU cores. For each point the relaxation's driver returned the following. Its force is the largest on a free atom, after the crystal's are taken off.

| Point | Energy (eV) | Work added back (eV) | Largest force (eV/Å) | Surface energy (J/m²) | Expected further fall (J/m²) | Electronic cycles |
| --- | --- | --- | --- | --- | --- | --- |
| 1 | −1016.7432 | −0.0197 | 0.446 | 0.2020 | 0.0101 | 24 |
| 2 | −1016.7883 | −0.0211 | 0.366 | 0.1984 | 0.0067 | 42 |
| 3 | −1016.4740 | −0.0223 | 0.279 | 0.2227 | 0.0040 | 11 |

At the lowest point, γ = (E_slab + W − N e_crystal)/2A = (−1016.7883 + (−0.0211) − 60 × (−16.98947))/(2 × 103.31) = 0.01238 eV/Å², or 0.198 J/m². The later steps didn't lower it. PET-OMat gave 0.166. The largest force on a held atom is 0.13 eV/Å. The relaxation was stopped before it finished, and a further step is expected to gain 0.007 J/m², so this is an upper bound.

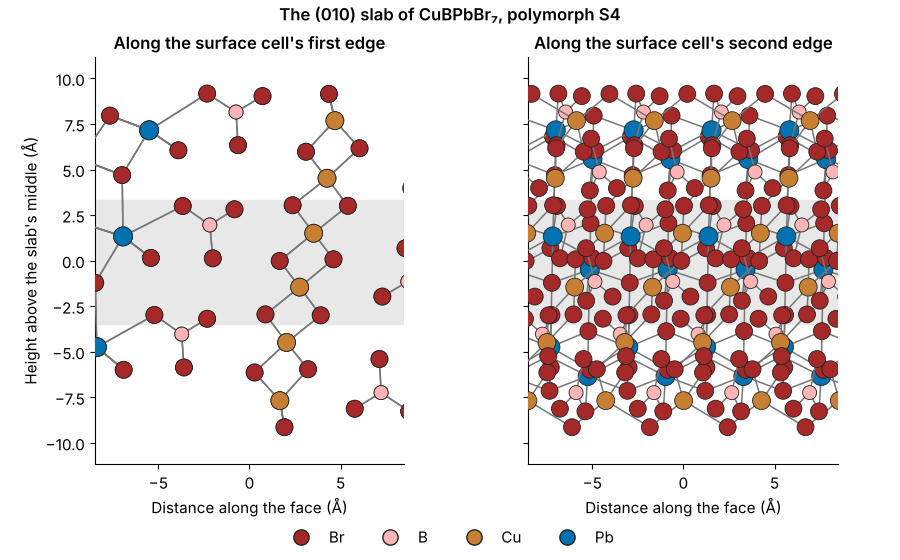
The (010) slab at its lowest point in DFT, seen edge on from two directions, with vacuum above and below. The grey band spans the atoms that were held where the crystal has them.

To test the thickness, the same cut is relaxed in PET-OMat with more repeats and a deeper skin of free atoms, in the cut's own symmetry. It returned:

| Atoms | Thickness (Å) | Energy (eV) | Crystal's energy per atom (eV) | γ (J/m²) |
| --- | --- | --- | --- | --- |
| 60 | 18.08 | −197.0221 | −3.319413 | 0.1662 |
| 120 | 36.14 | −396.2695 | −3.319413 | 0.1597 |
| 180 | 54.19 | −595.4586 | −3.319413 | 0.1579 |

Once relaxed it has Br outermost. The atom that moved most is Cu 7, by 0.61 Å. The atoms are numbered in the order of VASP's output. In the table x and y lie in the face and z is the height above the slab's middle, all in Å. The move is from the atom's place in the crystal, and a positive outward move is away from the middle. Neighbours are counted out to the bonds' cutoffs.

| Atom | x | y | z | Move | Outward | Neighbours in the crystal, as cut and relaxed |
| --- | --- | --- | --- | --- | --- | --- |
| B 1 | 3.986 | 19.579 | −7.243 | 0.241 | +0.143 | 3, 3, 3 |
| B 2 | 1.321 | 8.637 | −4.030 | 0.072 | −0.012 | 3, 3, 3 |
| B 3 | 2.983 | 21.043 | −1.146 | held |  | 3, 3, 3 |
| B 4 | 4.210 | 10.180 | 1.957 | held |  | 3, 3, 3 |
| B 5 | 2.776 | 22.600 | 4.867 | 0.138 | +0.025 | 3, 3, 3 |
| B 6 | 4.387 | 11.618 | 8.155 | 0.205 | +0.190 | 3, 3, 3 |
| Cu 7 | 2.235 | 14.023 | −7.683 | 0.613 | +0.174 | 4, 3, 4 |
| Cu 8 | 1.200 | 14.394 | −4.491 | 0.038 | −0.010 | 4, 4, 4 |
| Cu 9 | 3.965 | 15.108 | −1.454 | held |  | 4, 4, 4 |
| Cu 10 | 2.338 | 15.880 | 1.505 | held |  | 4, 4, 4 |
| Cu 11 | 0.788 | 16.610 | 4.520 | 0.011 | +0.002 | 4, 4, 4 |
| Cu 12 | 3.907 | 17.042 | 7.682 | 0.574 | +0.172 | 4, 3, 4 |
| Br 13 | 4.096 | 14.275 | −9.140 | 0.500 | +0.100 | 2, 1, 2 |
| Br 14 | 3.507 | 21.121 | −8.271 | 0.205 | +0.080 | 2, 2, 2 |
| Br 15 | 0.568 | 18.131 | −8.125 | 0.385 | +0.222 | 1, 1, 1 |
| Br 16 | 0.793 | 2.364 | −7.145 | 0.163 | −0.083 | 4, 3, 3 |
| Br 17 | 1.141 | 12.638 | −6.138 | 0.159 | +0.114 | 2, 2, 2 |
| Br 18 | 2.760 | 15.569 | −5.961 | 0.113 | +0.017 | 2, 2, 2 |
| Br 19 | 0.865 | 8.759 | −5.861 | 0.212 | −0.042 | 1, 1, 1 |
| Br 20 | 2.918 | 5.453 | −5.989 | 0.206 | +0.131 | 2, 2, 2 |
| Br 21 | 1.317 | 22.789 | −5.238 | 0.163 | −0.099 | 2, 2, 2 |
| Br 22 | 3.577 | 19.486 | −5.400 | 0.177 | +0.128 | 1, 1, 1 |
| Br 23 | 2.922 | 1.696 | −3.870 | 0.180 | −0.079 | 4, 4, 4 |
| Br 24 | 2.309 | 10.035 | −3.189 | held |  | 1, 1, 1 |
| Br 25 | 1.149 | 16.264 | −3.002 | held |  | 2, 2, 2 |
| Br 26 | 0.790 | 7.138 | −2.982 | held |  | 2, 2, 2 |
| Br 27 | 3.991 | 13.234 | −2.951 | held |  | 2, 2, 2 |
| Br 28 | 3.496 | 22.544 | −2.200 | held |  | 2, 2, 2 |
| Br 29 | 1.984 | 19.647 | −1.972 | held |  | 1, 1, 1 |
| Br 30 | 0.697 | 3.892 | −1.216 | held |  | 4, 4, 4 |
| Br 31 | 2.359 | 14.016 | −0.016 | held |  | 2, 2, 2 |
| Br 32 | 3.963 | 16.965 | 0.073 | held |  | 2, 2, 2 |
| Br 33 | 0.393 | 10.343 | 0.127 | held |  | 1, 1, 1 |
| Br 34 | 2.825 | 6.948 | 0.147 | held |  | 2, 2, 2 |
| Br 35 | 0.700 | 0.090 | 0.680 | held |  | 2, 2, 2 |
| Br 36 | 3.463 | 20.915 | 0.680 | held |  | 1, 1, 1 |
| Br 37 | 2.832 | 3.160 | 2.051 | held |  | 4, 4, 4 |
| Br 38 | 3.180 | 11.534 | 2.816 | held |  | 1, 1, 1 |
| Br 39 | 0.524 | 8.693 | 2.997 | held |  | 2, 2, 2 |
| Br 40 | 2.292 | 17.756 | 3.008 | held |  | 2, 2, 2 |
| Br 41 | 0.867 | 14.723 | 3.039 | held |  | 2, 2, 2 |
| Br 42 | 3.327 | 24.114 | 3.850 | 0.097 | 0.000 | 2, 2, 2 |
| Br 43 | 1.782 | 21.236 | 3.980 | 0.144 | +0.069 | 1, 1, 1 |
| Br 44 | 0.570 | 5.369 | 4.692 | 0.118 | −0.099 | 4, 4, 4 |
| Br 45 | 3.479 | 15.457 | 5.976 | 0.042 | +0.004 | 2, 2, 2 |
| Br 46 | 0.783 | 18.395 | 6.165 | 0.194 | +0.143 | 2, 2, 2 |
| Br 47 | 2.684 | 8.456 | 6.053 | 0.104 | −0.078 | 2, 2, 2 |
| Br 48 | 0.611 | 11.728 | 6.335 | 0.179 | +0.176 | 1, 1, 1 |
| Br 49 | 3.223 | 22.411 | 6.692 | 0.192 | +0.010 | 1, 1, 1 |
| Br 50 | 0.589 | 1.597 | 6.803 | 0.105 | +0.052 | 2, 2, 2 |
| Br 51 | 2.693 | 4.701 | 7.957 | 0.156 | −0.129 | 4, 3, 3 |
| Br 52 | 3.529 | 13.072 | 9.027 | 0.330 | +0.255 | 1, 1, 1 |
| Br 53 | 2.093 | 16.718 | 9.149 | 0.541 | +0.157 | 2, 1, 2 |
| Br 54 | 0.476 | 10.032 | 9.165 | 0.128 | +0.125 | 2, 2, 2 |
| Pb 55 | 2.929 | 0.217 | −6.335 | 0.244 | −0.181 | 7, 6, 6 |
| Pb 56 | 0.780 | 3.983 | −4.747 | 0.192 | +0.075 | 7, 7, 7 |
| Pb 57 | 2.842 | 1.630 | −0.491 | held |  | 7, 7, 7 |
| Pb 58 | 0.683 | 5.419 | 1.329 | held |  | 7, 7, 7 |
| Pb 59 | 2.723 | 3.079 | 5.567 | 0.101 | +0.025 | 7, 7, 7 |
| Pb 60 | 0.549 | 6.851 | 7.151 | 0.203 | −0.188 | 7, 6, 6 |

These are the cut slab's bonds that have an atom within 2 Å of the outermost ones, with the same pairs of atoms after relaxing.

| Bond | Count | Mean and range as cut (Å) | Relaxed (Å) |
| --- | --- | --- | --- |
| B–Br | 6 | 1.901 (1.89 to 1.91) | 1.902 (1.89 to 1.91) |
| Cu–Br | 6 | 2.410 (2.40 to 2.42) | 2.359 (2.33 to 2.38) |
| Pb–Br | 8 | 3.244 (2.96 to 3.67) | 3.237 (2.89 to 3.80) |

The surface stress f is the face's pull on the crystal along it. VASP printed these stresses for the slab's lowest point and then for the crystal, where a negative one is tension. x and y are those of the coordinates above, in which the surface cell's edges are (4.273, 0.000) and (0.527, 24.177) Å.

```
  Direction    XX          YY          ZZ          XY          YZ          ZX
  in kB      -4.24340    -1.12926    -1.43441     0.51166     0.14445    -0.05581

  Direction    XX          YY          ZZ          XY          YZ          ZX
  in kB      -3.31232    -1.12768    -2.50180     0.66114     0.02448     0.06384
```

With the slab's cell of 3357.5 Å³, and the 1865.4 Å³ that its atoms fill in the crystal, f = −0.01 (σ_slab V_slab − σ_crystal V_crystal)/2A in N/m. So f_xx = −0.01 × (−4.243 × 3357.5 − (−3.312) × 1865.4)/(2 × 103.31) = 0.39 N/m, and likewise f_yy = 0.08 and f_xy = −0.02. Its principal values are 0.08 and 0.39 N/m. A positive value means that the face would shrink, and each is the mean of the slab's two sides.

At point 1, one step from the lowest, the slab's stress was:

```
  Direction    XX          YY          ZZ          XY          YZ          ZX
  in kB      -4.25849    -2.00854    -1.24523     0.18362     0.32216    -0.24648
```

That step changes a principal value by at most 0.14 N/m.

The error bar of this face's principal stresses, in N/m, is 0.140 for the last step and 0.008 for the mesh, as tested on (001), which combine as √(0.140² + 0.008²) = 0.140. It leaves out the thickness and the held atoms.

### What the slabs give

| Face | DFT (J/m²) | PET-OMat (J/m²) | Ratio | 2γ in DFT (meV/Å²) |
| --- | --- | --- | --- | --- |
| (001) | 0.078 | 0.081 | 0.96 | 9.7 |
| (0 1 −1) | 0.191 | 0.162 | 1.18 | 23.8 |
| (010) | 0.198 | 0.166 | 1.19 | 24.8 |

The errors of (001) in J/m² are 0.001 for further relaxation, 0.005 for the thickness and 0.000 for the mesh, which combine as √(0.001² + 0.005² + 0.000²) = 0.005. The errors of (0 1 −1) in J/m² are 0.004 for further relaxation, 0.006 for the thickness and 0.000 for the mesh, which combine as √(0.004² + 0.006² + 0.000²) = 0.007. The errors of (010) in J/m² are 0.007 for further relaxation, 0.008 for the thickness and 0.000 for the mesh, which combine as √(0.007² + 0.008² + 0.000²) = 0.011. The mesh's was found on (001), and is taken for every face. The error bars cover further relaxation, the thickness and the mesh. They don't cover any difference between the slab's and the crystal's filling of the orbitals or the functional's own error.

The least work that parts the crystal along (001) is that of making two faces, 2γ = 0.156 J/m². A real crack takes more. Since that cut breaks no bond of the first shells, it is also the energy of peeling thick flakes apart there.

### Result

Of the 3 faces calculated in r²SCAN+rVV10+U, the lowest is (001) at 0.08 ± 0.01 J/m², with Br outermost. Its cut breaks no bond of the crystal's first shells. Making two such faces takes 2γ = 0.16 J/m², or 10 meV/Å². Next come (0 1 −1) at 0.19 ± 0.01 and (010) at 0.20 ± 0.01 J/m². PET-OMat gives 0.08, 0.16 and 0.17 for these. The error bars cover further relaxation, the thickness and the mesh. They don't cover any difference between the slab's and the crystal's filling of the orbitals or the functional's own error. In PET-OMat the 12 faces run from 0.08 to 0.44 J/m².

### Limits

The faces are clean, in vacuum and at 0 K, and have the crystal's own composition. A rearrangement that one shake missed, a reconstruction in a larger cell, another termination or adsorbed molecules could lower them. The relaxation of (0 1 −1) ended with forces of up to 0.44 eV/Å. Its next step was expected to gain 0.004 J/m², and later ones could gain more. The relaxation of (010) ended with forces of up to 0.37 eV/Å. Its next step was expected to gain 0.007 J/m², and later ones could gain more. The two sides of (001) differ, so its energy is their mean. The two sides of (0 1 −1) differ, so its energy is their mean. The two sides of (010) differ, so its energy is their mean. In PET-OMat an atom moves over 2 Å on (021), (0 1 −2), (0 2 −1), (012) and (0 2 −3), which may be a reaction. DFT didn't check that, and the ranking depends on it. Spin–orbit coupling is left out, though it is strong in Pb. No equilibrium shape is given, since too few faces were ranked to enclose one.

## Band edges against the vacuum of CuBPbBr₇, polymorph S4

### Set-up

The slabs are cut from polymorph S4, as DFT relaxed it. Some spins start up and the others down, as in the lowest order that fits the crystal's cell. No other order or filling of the orbitals was tried in the slabs. U is 3.1 eV on Cu, as calculated for this crystal. The crystal's cell and atoms were relaxed without U, and are kept. The slabs are those of the surface energies, with the same indices.

A crystal's levels have no zero of their own, so a slab ties them to the vacuum. A thin slab's own levels are moved by its faces and by confinement, so the crystal's edges are carried into it instead, by the potential at the cores of the atoms in its middle. The ionisation energy runs from the valence top to the vacuum, and the electron affinity from the conduction bottom. Both depend on the face, through its dipole.

### The crystal

In r²SCAN+rVV10+U on a 4×1×1 mesh, VASP printed the potential at each atom's core, and the levels at the k-points of the two edges:

```
 average (electrostatic) potential at core
       1 -35.0095       2 -35.0443       3 -35.0193       4 -34.9888       5 -35.0527
       6 -35.0242       7-102.3560       8-102.3435       9-102.3583      10-102.3503
      11-102.3349      12-102.3669      13 -69.9952      14 -69.8900      15 -69.9184
      16 -68.9458      17 -69.8553      18 -69.8851      19 -69.9399      20 -69.9540
      21 -68.9505      22 -69.3046      23 -69.8432      24 -69.8412      25 -69.8510
      26 -69.2876      27 -69.9279      28 -69.8362      29 -69.9440      30 -68.9517
      31 -69.8786      32 -69.8469      33 -69.9319      34 -69.9219      35 -68.9365
      36 -69.2986      37 -69.8548      38 -69.8771      39 -69.8960      40 -69.3088
      41 -69.9319      42 -69.8593      43 -69.9029      44 -68.9541      45 -69.8654
      46 -69.8730      47 -69.9950      48 -69.9241      49 -68.9537      50 -69.3040
      51 -69.8289      52 -69.8426      53 -69.8710      54 -69.3046      55 -60.7439
      56 -60.7314      57 -60.7351      58 -60.7499      59 -60.7511      60 -60.7503

 spin component 1
 k-point     1 :       0.0000    0.0000    0.0000
  band No.  band energies     occupation 
    260      -0.5449      1.00000
    261      -0.5382      1.00000
    262      -0.4840      1.00000
    263       0.8820      0.00000
    264       0.9896      0.00000
    265       2.7058      0.00000

 spin component 2
 k-point     3 :       0.5000    0.0000    0.0000
  band No.  band energies     occupation 
    258      -0.7643      1.00000
    259      -0.7491      1.00000
    260      -0.7144      1.00000
    261       0.7811      0.00000
    262       0.8152      0.00000
    263       1.0018      0.00000
```

The highest filled level is −0.484 eV and the lowest empty one 0.781, on the crystal's own zero. The gap on this mesh is 1.265 eV.

### The (001) face

The slab has 60 atoms in 1 repeat of the crystal, and as cut is 20.5 Å thick. No thicker one was run in DFT.

This is VASP's electrostatic energy of an electron, averaged over planes, on the slab's own zero. Each pair is a height above the slab's middle in Å and the energy in eV.

```
−16.96 4.269; −16.46 4.269; −15.96 4.269; −15.46 4.270; −14.96 4.270; −14.46 4.271; −13.96 4.271; −13.46 4.271; −12.96 4.268; −12.46 4.246; −11.96 4.129; −11.46 3.515; −10.96 0.196; −10.46 −6.501; −9.96 −7.302; −9.46 −3.531; −8.96 −6.026; −8.46 −5.275; −7.96 −4.359; −7.46 −7.518; −6.96 −5.618; −6.46 1.508; −5.96 3.665; −5.46 3.712; −4.96 1.657; −4.46 −2.832; −3.96 −6.493; −3.46 −5.279; −2.96 −1.490; −2.46 1.835; −1.96 0.549; −1.46 −1.703; −0.96 −3.531; −0.46 −2.443; 0.04 −1.208; 0.54 0.127; 1.04 −1.663; 1.54 −3.944; 2.04 −4.970; 2.54 −2.694; 3.04 −0.824; 3.54 −3.547; 4.04 −5.216; 4.54 −2.944; 5.04 −1.052; 5.54 0.089; 6.04 −1.749; 6.54 −2.061; 7.04 −2.100; 7.54 −1.443; 8.04 0.497; 8.54 1.135; 9.04 −3.188; 9.54 −4.918; 10.04 −4.754; 10.54 −1.984; 11.04 1.327; 11.54 3.706; 12.04 4.138; 12.54 4.220; 13.04 4.235; 13.54 4.238; 14.04 4.238; 14.54 4.238; 15.04 4.237; 15.54 4.236; 16.04 4.236; 16.54 4.236; 17.04 4.235
```

The vacuum level, read 1.5 Å from the cell's edge, is 4.269 eV below the slab and 4.236 above it. It changes by 0.001 eV over the next 0.7 Å inward.

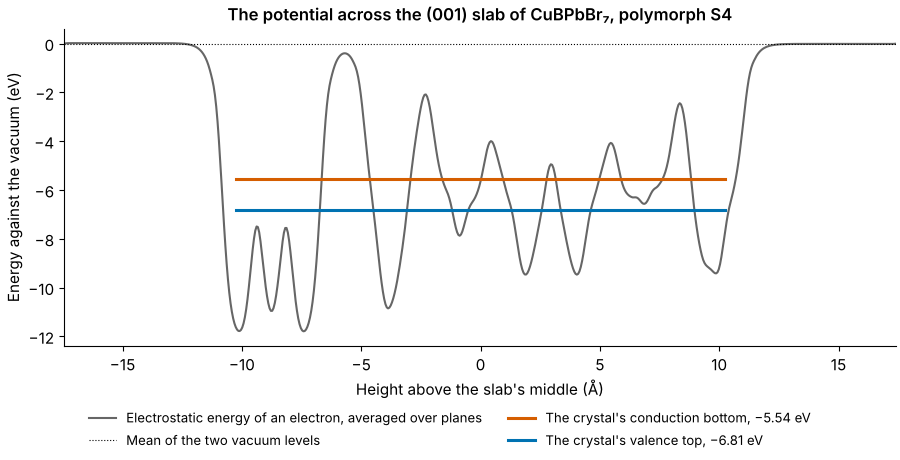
The potential across the (001) slab in r²SCAN+rVV10+U, with the crystal's band edges placed on it.

VASP printed the potential at each atom's core, and the levels at the k-points of the slab's highest filled one and its lowest empty one:

```
 average (electrostatic) potential at core
       1 -37.0956       2 -37.1239       3 -37.0571       4 -37.0644       5 -37.0871
       6 -37.0827       7-104.4328       8-104.4219       9-104.4124      10-104.4751
      11-104.4255      12-104.4408      13 -71.8849      14 -71.8831      15 -71.9187
      16 -71.9071      17 -71.9380      18 -71.9560      19 -71.9603      20 -71.9294
      21 -71.9188      22 -71.9434      23 -71.9256      24 -71.9312      25 -71.9910
      26 -72.0230      27 -71.9708      28 -71.9294      29 -71.9698      30 -71.9041
      31 -72.0032      32 -71.9950      33 -72.0735      34 -71.0092      35 -71.0312
      36 -71.0129      37 -71.3853      38 -71.3747      39 -71.3663      40 -71.3436
      41 -71.3854      42 -71.3578      43 -71.0447      44 -71.0204      45 -71.0231
      46 -71.9957      47 -72.0085      48 -72.0161      49 -71.8777      50 -71.8938
      51 -71.8994      52 -71.9564      53 -71.9778      54 -71.9753      55 -62.8289
      56 -62.8072      57 -62.7990      58 -62.8385      59 -62.8186      60 -62.8209

 spin component 1
 k-point     1 :       0.0000    0.0000    0.0000
  band No.  band energies     occupation 
    260      -2.6225      1.00000
    261      -2.6106      1.00000
    262      -2.5575      1.00000
    263      -1.1865      0.00000
    264      -1.0764      0.00000
    265       0.6393      0.00000

 spin component 2
 k-point     1 :       0.0000    0.0000    0.0000
  band No.  band energies     occupation 
    258      -2.6265      1.00000
    259      -2.6114      1.00000
    260      -2.5576      1.00000
    261      -1.3106      0.00000
    262      -1.2643      0.00000
    263      -1.0823      0.00000
```

The potential at each atom's core, in eV, is compared with that at the same site of the crystal. The atoms marked as inner give the shift between the two zeros, and the others show how far the face's influence reaches.

| Atom | Height (Å) | In the slab | In the crystal | Shift | Inner |
| --- | --- | --- | --- | --- | --- |
| Br 16 | −10.25 | −71.907 | −69.855 | −2.052 |  |
| Br 18 | −10.23 | −71.956 | −69.896 | −2.060 |  |
| Br 14 | −10.22 | −71.883 | −69.829 | −2.054 |  |
| Br 15 | −10.20 | −71.919 | −69.851 | −2.068 |  |
| Br 13 | −10.17 | −71.885 | −69.843 | −2.042 |  |
| Br 17 | −10.15 | −71.938 | −69.871 | −2.067 |  |
| Cu 11 | −8.81 | −104.425 | −102.350 | −2.075 |  |
| Cu 9 | −8.79 | −104.412 | −102.335 | −2.078 |  |
| Cu 10 | −8.77 | −104.475 | −102.358 | −2.117 |  |
| Cu 12 | −8.74 | −104.441 | −102.367 | −2.074 |  |
| Cu 8 | −8.72 | −104.422 | −102.344 | −2.078 |  |
| Cu 7 | −8.72 | −104.433 | −102.356 | −2.077 |  |
| Br 22 | −7.36 | −71.943 | −69.879 | −2.065 |  |
| Br 19 | −7.36 | −71.960 | −69.877 | −2.083 |  |
| Br 20 | −7.31 | −71.929 | −69.855 | −2.074 |  |
| Br 24 | −7.30 | −71.931 | −69.843 | −2.089 |  |
| Br 21 | −7.30 | −71.919 | −69.865 | −2.053 |  |
| Br 23 | −7.24 | −71.926 | −69.841 | −2.084 |  |
| Br 25 | −4.25 | −71.991 | −69.918 | −2.073 | yes |
| Br 26 | −4.24 | −72.023 | −69.944 | −2.079 | yes |
| Br 27 | −4.23 | −71.971 | −69.903 | −2.068 | yes |
| Br 28 | −3.74 | −71.929 | −69.859 | −2.070 | yes |
| Br 29 | −3.61 | −71.970 | −69.890 | −2.080 | yes |
| Br 30 | −3.55 | −71.904 | −69.836 | −2.068 | yes |
| B 1 | −3.14 | −37.096 | −35.024 | −2.071 | yes |
| B 2 | −3.06 | −37.124 | −35.044 | −2.080 | yes |
| B 3 | −3.05 | −37.057 | −34.989 | −2.068 | yes |
| Br 31 | −1.45 | −72.003 | −69.932 | −2.071 | yes |
| Br 32 | −1.37 | −71.995 | −69.928 | −2.067 | yes |
| Br 33 | −1.33 | −72.073 | −69.995 | −2.078 | yes |
| Br 34 | −0.44 | −71.009 | −68.952 | −2.058 | yes |
| Br 35 | −0.43 | −71.031 | −68.954 | −2.077 | yes |
| Br 36 | −0.38 | −71.013 | −68.946 | −2.067 | yes |
| Pb 55 | 1.33 | −62.829 | −60.750 | −2.079 | yes |
| Pb 56 | 1.33 | −62.807 | −60.750 | −2.057 | yes |
| Pb 57 | 1.38 | −62.799 | −60.731 | −2.068 | yes |
| Br 37 | 2.19 | −71.385 | −69.305 | −2.081 | yes |
| Br 38 | 2.20 | −71.375 | −69.309 | −2.066 | yes |
| Br 39 | 2.23 | −71.366 | −69.288 | −2.079 | yes |
| Br 40 | 3.70 | −71.344 | −69.304 | −2.040 | yes |
| Br 41 | 3.70 | −71.385 | −69.305 | −2.081 | yes |
| Br 42 | 3.75 | −71.358 | −69.299 | −2.059 | yes |
| Pb 58 | 4.56 | −62.839 | −60.744 | −2.095 | yes |
| Pb 59 | 4.57 | −62.819 | −60.751 | −2.068 | yes |
| Pb 60 | 4.59 | −62.821 | −60.735 | −2.086 | yes |
| Br 43 | 6.31 | −71.045 | −68.951 | −2.094 |  |
| Br 44 | 6.31 | −71.020 | −68.954 | −2.067 |  |
| Br 45 | 6.34 | −71.023 | −68.936 | −2.087 |  |
| Br 47 | 7.43 | −72.008 | −69.932 | −2.077 |  |
| Br 48 | 7.47 | −72.016 | −69.940 | −2.076 |  |
| Br 46 | 7.49 | −71.996 | −69.995 | −2.001 |  |
| B 5 | 9.09 | −37.087 | −35.019 | −2.068 |  |
| B 6 | 9.11 | −37.083 | −35.010 | −2.073 |  |
| B 4 | 9.13 | −37.064 | −35.053 | −2.012 |  |
| Br 50 | 9.48 | −71.894 | −69.847 | −2.047 |  |
| Br 51 | 9.49 | −71.899 | −69.873 | −2.026 |  |
| Br 49 | 9.51 | −71.878 | −69.885 | −1.993 |  |
| Br 53 | 10.35 | −71.978 | −69.924 | −2.054 |  |
| Br 54 | 10.41 | −71.975 | −69.922 | −2.053 |  |
| Br 52 | 10.42 | −71.956 | −69.954 | −2.002 |  |

The 27 inner atoms' mean shift is −2.072 eV, with a scatter of 0.011 about a slope that, if it went on, would drop 0.00 eV from the middle to a side.

So the crystal's valence top lies at −0.484 + (−2.072) = −2.556 eV on the slab's zero. The ionisation energy is 4.252 − (−2.556) = 6.809 eV, as the mean of 6.83 below and 6.79 above. The electron affinity is that less the gap, 6.809 − 1.265 = 5.543 eV.

To test the mesh, the slab's starting geometry is run on 6×2×1 and on 7×3×1. The cores' potentials and the planar averages, on each in turn:

```
 average (electrostatic) potential at core
       1 -37.1072       2 -37.1320       3 -37.0705       4 -37.0570       5 -37.0782
       6 -37.0690       7-104.4485       8-104.4286       9-104.4162      10-104.4768
      11-104.4242      12-104.4522      13 -71.9022      14 -71.8951      15 -71.9235
      16 -71.9161      17 -71.9545      18 -71.9588      19 -71.9679      20 -71.9342
      21 -71.9372      22 -71.9445      23 -71.9304      24 -71.9427      25 -72.0008
      26 -72.0314      27 -71.9842      28 -71.9413      29 -71.9771      30 -71.9173
      31 -72.0143      32 -72.0078      33 -72.0828      34 -71.0205      35 -71.0431
      36 -71.0247      37 -71.4005      38 -71.3896      39 -71.3806      40 -71.3527
      41 -71.3981      42 -71.3682      43 -71.0422      44 -71.0200      45 -71.0291
      46 -71.9781      47 -72.0164      48 -72.0070      49 -71.8437      50 -71.8600
      51 -71.8646      52 -71.9112      53 -71.9338      54 -71.9293      55 -62.8407
      56 -62.8176      57 -62.8102      58 -62.8547      59 -62.8332      60 -62.8356

−15.96 4.260; −14.46 4.261; −12.96 4.257; −11.46 3.495; −9.96 −7.296; −8.46 −5.256; −6.96 −5.624; −5.46 3.702; −3.96 −6.505; −2.46 1.822; −0.96 −3.544; 0.54 0.114; 2.04 −4.984; 3.54 −3.560; 5.04 −1.051; 6.54 −1.863; 8.04 −0.035; 9.54 −4.599; 11.04 0.445; 12.54 4.229; 14.04 4.257; 15.54 4.258

 average (electrostatic) potential at core
       1 -37.1093       2 -37.1345       3 -37.0721       4 -37.0587       5 -37.0800
       6 -37.0708       7-104.4470       8-104.4272       9-104.4139      10-104.4758
      11-104.4220      12-104.4509      13 -71.9016      14 -71.8943      15 -71.9232
      16 -71.9152      17 -71.9540      18 -71.9584      19 -71.9669      20 -71.9336
      21 -71.9365      22 -71.9439      23 -71.9297      24 -71.9417      25 -72.0018
      26 -72.0327      27 -71.9847      28 -71.9420      29 -71.9783      30 -71.9178
      31 -72.0151      32 -72.0082      33 -72.0838      34 -71.0204      35 -71.0435
      36 -71.0247      37 -71.4006      38 -71.3893      39 -71.3806      40 -71.3524
      41 -71.3981      42 -71.3680      43 -71.0422      44 -71.0199      45 -71.0291
      46 -71.9781      47 -72.0166      48 -72.0071      49 -71.8441      50 -71.8605
      51 -71.8651      52 -71.9120      53 -71.9348      54 -71.9301      55 -62.8400
      56 -62.8162      57 -62.8091      58 -62.8537      59 -62.8319      60 -62.8345

−15.96 4.259; −14.46 4.260; −12.96 4.257; −11.46 3.496; −9.96 −7.294; −8.46 −5.254; −6.96 −5.623; −5.46 3.701; −3.96 −6.507; −2.46 1.821; −0.96 −3.544; 0.54 0.114; 2.04 −4.983; 3.54 −3.559; 5.04 −1.050; 6.54 −1.863; 8.04 −0.035; 9.54 −4.600; 11.04 0.444; 12.54 4.229; 14.04 4.257; 15.54 4.258
```

The vacuum level less the inner cores' mean is 4.259 − (−65.838) = 70.097 eV on the first, and 4.258 − (−65.839) = 70.097 on the second.

At each point of the relaxation the driver returned the mean vacuum level and the held cores' mean potential, in eV.

| Point | Vacuum | Cores | Difference |
| --- | --- | --- | --- |
| 1 | 4.259 | −65.838 | 70.097 |
| 2 | 4.253 | −65.827 | 70.080 |

For both energies the error in eV is 0.011 for the inner cores' scatter, 0.001 for the field inside, 0.017 for the last step of the relaxation and 0.000 for the mesh, which combine as √(0.011² + 0.001² + 0.017² + 0.000²) = 0.020. The slab's highest filled level lies 0.00 eV below the crystal's valence top. Within the atoms' spheres it is 87% Br p and 12% Pb s, with 1% on the 35% of the atoms that lie within 2.5 Å of the outermost. The slab's lowest empty level lies 0.02 eV below the crystal's conduction bottom. Within the atoms' spheres it is 66% Cu d and 31% Br p, with 83% on the 35% of the atoms that lie within 2.5 Å of the outermost.

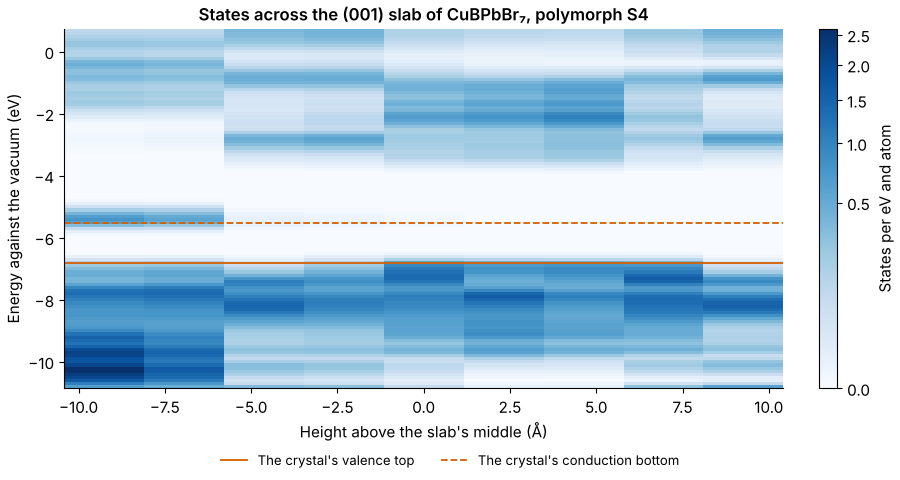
The density of states in slices across the (001) slab in r²SCAN+rVV10+U, counting only what lies within the atoms' spheres, with each atom shared between its two nearest slices. It comes from a 6×2×1 mesh with each level broadened by a Gaussian of 0.1 eV, so edges are blurred and a wide band can show false dips. The colour scale is stretched at its low end, so that faint states show.

These are the states per eV and atom near the edges, by slices of height in Å. Energies are in eV from the crystal's valence top.

| Energy | −10.4 to −8.1 | −8.1 to −5.8 | −5.8 to −3.5 | −3.5 to −1.2 | −1.2 to 1.2 | 1.2 to 3.5 | 3.5 to 5.8 | 5.8 to 8.1 | 8.1 to 10.4 |
| --- | --- | --- | --- | --- | --- | --- | --- | --- | --- |
| −2.40 | 1.510 | 1.027 | 0.180 | 0.224 | 0.478 | 0.702 | 0.523 | 0.433 | 0.153 |
| −2.20 | 0.895 | 0.704 | 0.232 | 0.267 | 0.596 | 0.805 | 0.618 | 0.481 | 0.134 |
| −2.00 | 0.656 | 0.607 | 0.460 | 0.439 | 0.609 | 0.795 | 0.605 | 0.569 | 0.238 |
| −1.80 | 0.698 | 0.698 | 0.693 | 0.605 | 0.633 | 0.744 | 0.536 | 0.835 | 0.544 |
| −1.60 | 0.742 | 0.775 | 1.157 | 0.846 | 0.760 | 0.804 | 0.563 | 1.115 | 1.114 |
| −1.40 | 0.815 | 0.900 | 1.458 | 1.034 | 0.884 | 1.042 | 0.687 | 1.243 | 1.527 |
| −1.20 | 1.036 | 1.129 | 1.219 | 1.026 | 1.022 | 1.431 | 0.939 | 1.369 | 1.313 |
| −1.00 | 1.319 | 1.391 | 0.840 | 0.742 | 0.921 | 1.443 | 0.926 | 1.058 | 0.714 |
| −0.80 | 0.962 | 1.095 | 0.783 | 0.575 | 0.725 | 0.617 | 0.477 | 0.702 | 0.440 |
| −0.60 | 0.387 | 0.488 | 1.054 | 0.836 | 1.201 | 0.460 | 0.573 | 1.463 | 0.915 |
| −0.40 | 0.472 | 0.544 | 0.427 | 0.580 | 1.373 | 0.605 | 0.776 | 1.410 | 0.423 |
| −0.20 | 0.335 | 0.373 | 0.132 | 0.299 | 1.126 | 0.799 | 0.895 | 0.919 | 0.097 |
| 0.00 | 0.136 | 0.149 | 0.025 | 0.121 | 0.570 | 0.419 | 0.435 | 0.396 | 0.022 |
| 0.20 | 0.004 | 0.005 | 0.001 | 0.005 | 0.025 | 0.017 | 0.016 | 0.014 | 0.001 |
| 0.40 | 0.000 | 0.000 | 0.000 | 0.000 | 0.000 | 0.000 | 0.000 | 0.000 | 0.000 |
| 0.60 | 0.000 | 0.000 | 0.000 | 0.000 | 0.000 | 0.000 | 0.000 | 0.000 | 0.000 |
| 0.80 | 0.000 | 0.000 | 0.000 | 0.000 | 0.000 | 0.000 | 0.000 | 0.000 | 0.000 |
| 1.00 | 0.009 | 0.006 | 0.000 | 0.000 | 0.000 | 0.000 | 0.000 | 0.000 | 0.000 |
| 1.20 | 0.333 | 0.248 | 0.003 | 0.001 | 0.000 | 0.000 | 0.000 | 0.000 | 0.000 |
| 1.40 | 0.756 | 0.562 | 0.005 | 0.002 | 0.000 | 0.000 | 0.000 | 0.000 | 0.000 |
| 1.60 | 0.406 | 0.321 | 0.002 | 0.001 | 0.000 | 0.000 | 0.000 | 0.000 | 0.000 |
| 1.80 | 0.051 | 0.042 | 0.000 | 0.000 | 0.000 | 0.000 | 0.000 | 0.000 | 0.000 |
| 2.00 | 0.000 | 0.000 | 0.000 | 0.000 | 0.000 | 0.000 | 0.000 | 0.000 | 0.000 |
| 2.20 | 0.000 | 0.000 | 0.000 | 0.000 | 0.000 | 0.000 | 0.000 | 0.000 | 0.000 |
| 2.40 | 0.000 | 0.000 | 0.000 | 0.000 | 0.000 | 0.000 | 0.000 | 0.000 | 0.000 |
| 2.60 | 0.000 | 0.000 | 0.000 | 0.000 | 0.000 | 0.000 | 0.000 | 0.000 | 0.000 |
| 2.80 | 0.000 | 0.000 | 0.000 | 0.000 | 0.000 | 0.000 | 0.000 | 0.000 | 0.000 |
| 3.00 | 0.000 | 0.000 | 0.000 | 0.000 | 0.003 | 0.003 | 0.005 | 0.001 | 0.000 |
| 3.20 | 0.000 | 0.000 | 0.005 | 0.008 | 0.040 | 0.050 | 0.070 | 0.011 | 0.004 |
| 3.40 | 0.000 | 0.000 | 0.027 | 0.037 | 0.131 | 0.171 | 0.235 | 0.037 | 0.018 |
| 3.60 | 0.000 | 0.000 | 0.107 | 0.132 | 0.138 | 0.188 | 0.253 | 0.051 | 0.070 |

### The (0 1 −1) face

The slab has 60 atoms in 1 repeat of the crystal, and as cut is 15.1 Å thick. No thicker one was run in DFT.

This is VASP's electrostatic energy of an electron, averaged over planes, on the slab's own zero. Each pair is a height above the slab's middle in Å and the energy in eV.

```
−14.25 3.445; −13.75 3.445; −13.25 3.445; −12.75 3.445; −12.25 3.445; −11.75 3.444; −11.25 3.444; −10.75 3.442; −10.25 3.435; −9.75 3.403; −9.25 3.250; −8.75 2.488; −8.25 0.585; −7.75 −1.637; −7.25 −3.168; −6.75 −3.533; −6.25 −2.872; −5.75 −2.323; −5.25 −1.956; −4.75 −3.201; −4.25 −4.331; −3.75 −3.268; −3.25 −1.158; −2.75 −0.857; −2.25 −2.922; −1.75 −4.832; −1.25 −3.497; −0.75 −2.052; −0.25 −1.903; 0.25 −2.994; 0.75 −3.954; 1.25 −4.326; 1.75 −2.684; 2.25 −0.912; 2.75 −1.040; 3.25 −3.280; 3.75 −5.075; 4.25 −3.009; 4.75 −0.881; 5.25 −0.998; 5.75 −3.729; 6.25 −4.419; 6.75 −3.731; 7.25 −2.169; 7.75 −0.291; 8.25 2.159; 8.75 3.163; 9.25 3.368; 9.75 3.411; 10.25 3.421; 10.75 3.423; 11.25 3.424; 11.75 3.424; 12.25 3.424; 12.75 3.425; 13.25 3.425; 13.75 3.425; 14.25 3.425
```

The vacuum level, read 1.5 Å from the cell's edge, is 3.445 eV below the slab and 3.424 above it. It changes by 0.000 eV over the next 0.7 Å inward.

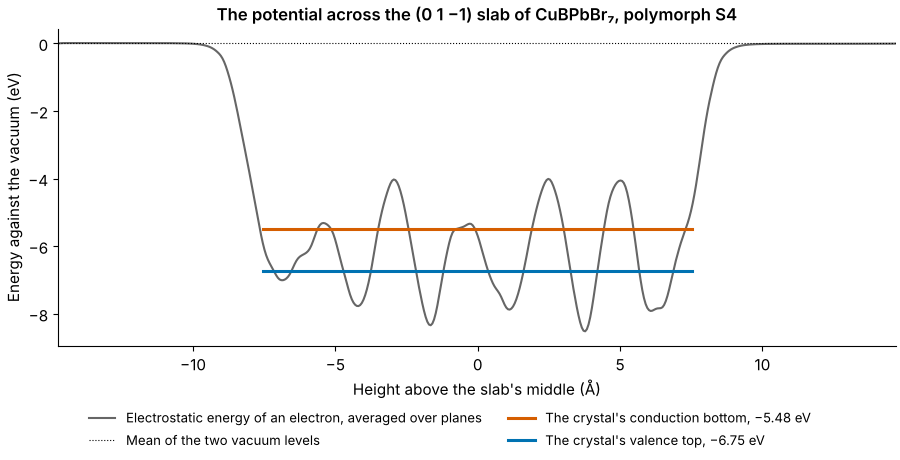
The potential across the (0 1 −1) slab in r²SCAN+rVV10+U, with the crystal's band edges placed on it.

VASP printed the potential at each atom's core, and the levels at the k-points of the slab's highest filled one and its lowest empty one:

```
 average (electrostatic) potential at core
       1 -37.6600       2 -37.7620       3 -37.8743       4 -37.8837       5 -37.7175
       6 -37.6670       7-105.2251       8-105.2868       9-105.2068      10-105.1828
      11-105.2447      12-105.2149      13 -71.9511      14 -71.8007      15 -72.5165
      16 -72.6444      17 -72.6237      18 -72.0610      19 -72.5691      20 -72.6116
      21 -72.7027      22 -72.3316      23 -72.5043      24 -72.6869      25 -72.6688
      26 -71.8895      27 -71.7196      28 -72.7251      29 -72.7708      30 -72.6694
      31 -72.7357      32 -72.0653      33 -72.8671      34 -72.8339      35 -72.6723
      36 -72.0677      37 -72.7170      38 -72.6973      39 -72.7641      40 -71.7146
      41 -71.8520      42 -72.6340      43 -72.6376      44 -72.7179      45 -72.5023
      46 -72.3011      47 -72.5977      48 -72.5400      49 -72.5996      50 -72.0177
      51 -72.5860      52 -71.9892      53 -72.5241      54 -71.7597      55 -63.6461
      56 -63.6374      57 -63.5228      58 -63.5111      59 -63.5921      60 -63.5920

 spin component 1
 k-point     1 :       0.0000    0.0000    0.0000
  band No.  band energies     occupation 
    260      -3.3937      1.00000
    261      -3.3530      1.00000
    262      -3.3022      1.00000
    263      -2.1974      0.00000
    264      -2.1699      0.00000
    265      -0.0520      0.00000

 spin component 1
 k-point     4 :       0.5000    0.0000    0.0000
  band No.  band energies     occupation 
    260      -3.5495      1.00000
    261      -3.5374      1.00000
    262      -3.4258      1.00000
    263      -2.5256      0.00000
    264      -2.4874      0.00000
    265       0.3262      0.00000
```

The potential at each atom's core, in eV, is compared with that at the same site of the crystal. The atoms marked as inner give the shift between the two zeros, and the others show how far the face's influence reaches.

| Atom | Height (Å) | In the slab | In the crystal | Shift | Inner |
| --- | --- | --- | --- | --- | --- |
| Br 13 | −8.06 | −71.951 | −69.896 | −2.055 |  |
| Br 14 | −7.70 | −71.801 | −68.951 | −2.850 |  |
| Pb 55 | −7.21 | −63.646 | −60.744 | −2.902 |  |
| Br 15 | −7.21 | −72.516 | −69.922 | −2.595 |  |
| Cu 7 | −7.14 | −105.225 | −102.335 | −2.890 |  |
| Br 16 | −6.89 | −72.644 | −69.843 | −2.802 |  |
| Br 17 | −6.42 | −72.624 | −69.859 | −2.764 |  |
| Br 18 | −6.34 | −72.061 | −69.305 | −2.756 |  |
| Br 19 | −5.93 | −72.569 | −69.932 | −2.637 |  |
| B 1 | −5.66 | −37.660 | −35.010 | −2.650 |  |
| Br 20 | −5.50 | −72.612 | −69.940 | −2.672 |  |
| B 2 | −5.38 | −37.762 | −35.024 | −2.738 |  |
| Br 21 | −4.82 | −72.703 | −69.829 | −2.874 |  |
| Cu 8 | −4.48 | −105.287 | −102.367 | −2.920 |  |
| Br 22 | −4.44 | −72.332 | −69.305 | −3.027 |  |
| Br 23 | −4.31 | −72.504 | −69.847 | −2.657 |  |
| Br 24 | −4.16 | −72.687 | −69.865 | −2.822 |  |
| Br 25 | −3.76 | −72.669 | −69.918 | −2.750 |  |
| Pb 56 | −3.48 | −63.637 | −60.750 | −2.887 |  |
| Br 26 | −3.43 | −71.889 | −68.954 | −2.935 |  |
| Br 27 | −2.15 | −71.720 | −68.936 | −2.783 | yes |
| Br 28 | −2.08 | −72.725 | −69.871 | −2.854 | yes |
| Pb 57 | −1.99 | −63.523 | −60.735 | −2.788 | yes |
| Br 29 | −1.78 | −72.771 | −69.924 | −2.847 | yes |
| Cu 9 | −1.76 | −105.207 | −102.356 | −2.851 | yes |
| Br 30 | −1.41 | −72.669 | −69.841 | −2.828 | yes |
| Br 31 | −1.15 | −72.736 | −69.890 | −2.846 | yes |
| Br 32 | −0.99 | −72.065 | −69.288 | −2.778 | yes |
| B 3 | −0.23 | −37.874 | −35.019 | −2.855 | yes |
| Br 33 | −0.13 | −72.867 | −69.995 | −2.872 | yes |
| Br 34 | 0.01 | −72.834 | −69.932 | −2.902 | yes |
| B 4 | 0.10 | −37.884 | −35.044 | −2.839 | yes |
| Br 35 | 0.62 | −72.672 | −69.843 | −2.829 | yes |
| Br 36 | 0.92 | −72.068 | −69.299 | −2.769 | yes |
| Cu 10 | 0.96 | −105.183 | −102.344 | −2.839 | yes |
| Br 37 | 1.03 | −72.717 | −69.873 | −2.844 | yes |
| Br 38 | 1.28 | −72.697 | −69.855 | −2.842 | yes |
| Br 39 | 1.65 | −72.764 | −69.944 | −2.820 | yes |
| Pb 58 | 1.91 | −63.511 | −60.731 | −2.780 | yes |
| Br 40 | 2.07 | −71.715 | −68.946 | −2.769 | yes |
| Br 41 | 3.32 | −71.852 | −68.954 | −2.898 |  |
| Br 42 | 3.35 | −72.634 | −69.851 | −2.783 |  |
| Pb 59 | 3.40 | −63.592 | −60.751 | −2.841 |  |
| Cu 11 | 3.67 | −105.245 | −102.358 | −2.886 |  |
| Br 43 | 3.71 | −72.638 | −69.954 | −2.684 |  |
| Br 44 | 3.97 | −72.718 | −69.877 | −2.841 |  |
| Br 45 | 4.26 | −72.502 | −69.836 | −2.666 |  |
| Br 46 | 4.36 | −72.301 | −69.309 | −2.992 |  |
| B 5 | 5.36 | −37.718 | −35.053 | −2.665 |  |
| Br 47 | 5.41 | −72.598 | −69.928 | −2.670 |  |
| B 6 | 5.60 | −37.667 | −34.989 | −2.678 |  |
| Br 48 | 5.96 | −72.540 | −69.995 | −2.545 |  |
| Br 49 | 6.08 | −72.600 | −69.855 | −2.745 |  |
| Br 50 | 6.27 | −72.018 | −69.304 | −2.714 |  |
| Cu 12 | 6.28 | −105.215 | −102.350 | −2.865 |  |
| Br 51 | 6.38 | −72.586 | −69.885 | −2.701 |  |
| Pb 60 | 7.14 | −63.592 | −60.750 | −2.842 |  |
| Br 53 | 7.16 | −72.524 | −69.903 | −2.621 |  |
| Br 52 | 7.17 | −71.989 | −69.879 | −2.111 |  |
| Br 54 | 7.62 | −71.760 | −68.952 | −2.808 |  |

The 20 inner atoms' mean shift is −2.827 eV, with a scatter of 0.036 about a slope that, if it went on, would drop 0.03 eV from the middle to a side.

So the crystal's valence top lies at −0.484 + (−2.827) = −3.311 eV on the slab's zero. The ionisation energy is 3.434 − (−3.311) = 6.745 eV, as the mean of 6.76 below and 6.73 above. The electron affinity is that less the gap, 6.745 − 1.265 = 5.480 eV.

At each point of the relaxation the driver returned the mean vacuum level and the held cores' mean potential, in eV.

| Point | Vacuum | Cores | Difference |
| --- | --- | --- | --- |
| 1 | 3.438 | −71.393 | 74.831 |
| 2 | 3.435 | −71.410 | 74.845 |

For both energies the error in eV is 0.036 for the inner cores' scatter, 0.034 for the field inside, 0.014 for the last step of the relaxation and 0.000 for the mesh, which combine as √(0.036² + 0.034² + 0.014² + 0.000²) = 0.051, with the mesh's taken from (001). The slab's highest filled level lies 0.01 eV above the crystal's valence top. Within the atoms' spheres it is 83% Br p and 15% Pb s, with 5% on the 37% of the atoms that lie within 2.5 Å of the outermost. The slab's lowest empty level lies 0.48 eV below the crystal's conduction bottom. Within the atoms' spheres it is 67% Cu d and 30% Br p, with 87% on the 37% of the atoms that lie within 2.5 Å of the outermost.

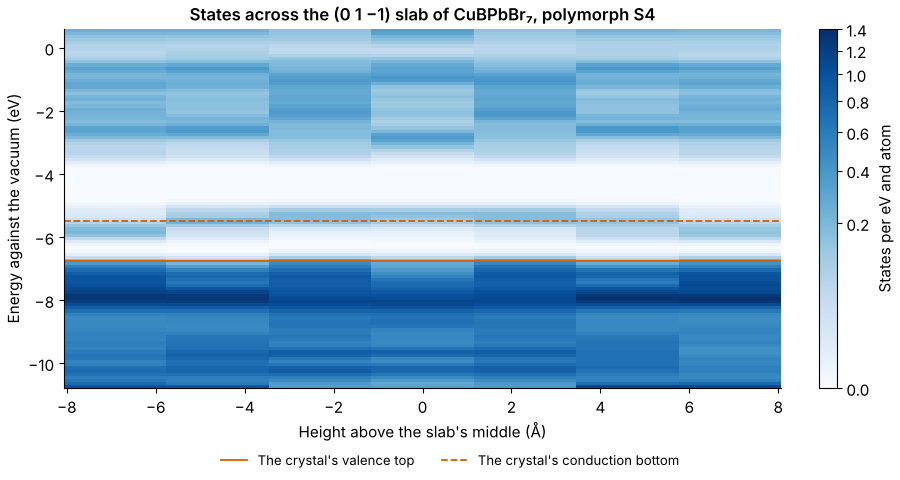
The density of states in slices across the (0 1 −1) slab in r²SCAN+rVV10+U, counting only what lies within the atoms' spheres, with each atom shared between its two nearest slices. It comes from a 6×1×1 mesh with each level broadened by a Gaussian of 0.1 eV, so edges are blurred and a wide band can show false dips. The colour scale is stretched at its low end, so that faint states show.

These are the states per eV and atom near the edges, by slices of height in Å. Energies are in eV from the crystal's valence top.

| Energy | −8.1 to −5.8 | −5.8 to −3.5 | −3.5 to −1.2 | −1.2 to 1.2 | 1.2 to 3.5 | 3.5 to 5.8 | 5.8 to 8.1 |
| --- | --- | --- | --- | --- | --- | --- | --- |
| −2.39 | 0.545 | 0.635 | 0.638 | 0.510 | 0.642 | 0.618 | 0.498 |
| −2.19 | 0.518 | 0.483 | 0.599 | 0.535 | 0.605 | 0.506 | 0.531 |
| −1.99 | 0.498 | 0.491 | 0.667 | 0.693 | 0.657 | 0.502 | 0.483 |
| −1.79 | 0.485 | 0.515 | 0.622 | 0.663 | 0.590 | 0.491 | 0.455 |
| −1.59 | 0.696 | 0.700 | 0.816 | 0.812 | 0.765 | 0.636 | 0.619 |
| −1.39 | 1.052 | 1.083 | 1.062 | 1.100 | 1.039 | 1.068 | 1.084 |
| −1.19 | 1.335 | 1.337 | 1.065 | 1.058 | 1.088 | 1.372 | 1.405 |
| −0.99 | 1.194 | 1.137 | 0.962 | 0.913 | 1.016 | 1.137 | 1.107 |
| −0.79 | 1.027 | 0.725 | 0.874 | 0.748 | 0.837 | 0.734 | 1.086 |
| −0.59 | 0.961 | 0.683 | 0.874 | 0.634 | 0.875 | 0.643 | 0.970 |
| −0.39 | 0.865 | 0.722 | 0.845 | 0.457 | 0.898 | 0.821 | 0.954 |
| −0.19 | 0.567 | 0.361 | 0.585 | 0.314 | 0.659 | 0.422 | 0.556 |
| 0.01 | 0.165 | 0.091 | 0.307 | 0.170 | 0.318 | 0.119 | 0.260 |
| 0.21 | 0.004 | 0.002 | 0.017 | 0.009 | 0.017 | 0.004 | 0.012 |
| 0.41 | 0.000 | 0.000 | 0.000 | 0.000 | 0.000 | 0.000 | 0.000 |
| 0.61 | 0.008 | 0.001 | 0.000 | 0.000 | 0.001 | 0.007 | 0.014 |
| 0.81 | 0.151 | 0.020 | 0.002 | 0.002 | 0.009 | 0.062 | 0.133 |
| 1.01 | 0.188 | 0.042 | 0.012 | 0.009 | 0.019 | 0.067 | 0.133 |
| 1.21 | 0.072 | 0.225 | 0.153 | 0.099 | 0.162 | 0.147 | 0.060 |
| 1.41 | 0.012 | 0.110 | 0.183 | 0.155 | 0.173 | 0.095 | 0.011 |
| 1.61 | 0.007 | 0.060 | 0.110 | 0.107 | 0.111 | 0.051 | 0.006 |
| 1.81 | 0.000 | 0.002 | 0.004 | 0.004 | 0.004 | 0.002 | 0.000 |
| 2.01 | 0.000 | 0.000 | 0.000 | 0.000 | 0.000 | 0.000 | 0.000 |
| 2.21 | 0.000 | 0.000 | 0.000 | 0.000 | 0.000 | 0.000 | 0.000 |
| 2.41 | 0.000 | 0.000 | 0.000 | 0.000 | 0.000 | 0.000 | 0.000 |
| 2.61 | 0.000 | 0.000 | 0.000 | 0.000 | 0.000 | 0.000 | 0.000 |
| 2.81 | 0.000 | 0.000 | 0.000 | 0.000 | 0.000 | 0.000 | 0.000 |
| 3.01 | 0.001 | 0.000 | 0.001 | 0.000 | 0.001 | 0.000 | 0.000 |
| 3.21 | 0.021 | 0.011 | 0.025 | 0.008 | 0.023 | 0.008 | 0.017 |
| 3.41 | 0.068 | 0.035 | 0.083 | 0.041 | 0.079 | 0.031 | 0.064 |
| 3.61 | 0.065 | 0.049 | 0.101 | 0.148 | 0.095 | 0.046 | 0.068 |

### The (010) face

The slab has 60 atoms in 1 repeat of the crystal, and as cut is 18.1 Å thick. No thicker one was run in DFT.

This is VASP's electrostatic energy of an electron, averaged over planes, on the slab's own zero. Each pair is a height above the slab's middle in Å and the energy in eV.

```
−15.75 3.566; −15.25 3.566; −14.75 3.566; −14.25 3.566; −13.75 3.566; −13.25 3.566; −12.75 3.566; −12.25 3.566; −11.75 3.565; −11.25 3.559; −10.75 3.531; −10.25 3.388; −9.75 2.647; −9.25 1.649; −8.75 0.153; −8.25 −0.701; −7.75 −1.638; −7.25 −1.015; −6.75 −1.852; −6.25 −4.199; −5.75 −5.730; −5.25 −3.554; −4.75 −1.916; −4.25 −1.599; −3.75 −2.023; −3.25 −3.556; −2.75 −3.641; −2.25 −2.060; −1.75 −2.125; −1.25 −1.826; −0.75 −1.745; −0.25 −3.946; 0.25 −5.743; 0.75 −3.877; 1.25 −2.043; 1.75 −1.722; 2.25 −2.080; 2.75 −3.439; 3.25 −3.637; 3.75 −2.147; 4.25 −2.335; 4.75 −1.699; 5.25 −1.453; 5.75 −3.576; 6.25 −5.716; 6.75 −4.289; 7.25 −2.150; 7.75 −1.493; 8.25 −0.701; 8.75 −1.336; 9.25 −0.997; 9.75 1.195; 10.25 3.085; 10.75 3.445; 11.25 3.516; 11.75 3.530; 12.25 3.532; 12.75 3.533; 13.25 3.533; 13.75 3.533; 14.25 3.532; 14.75 3.532; 15.25 3.532; 15.75 3.532
```

The vacuum level, read 1.5 Å from the cell's edge, is 3.566 eV below the slab and 3.532 above it. It changes by 0.000 eV over the next 0.7 Å inward.

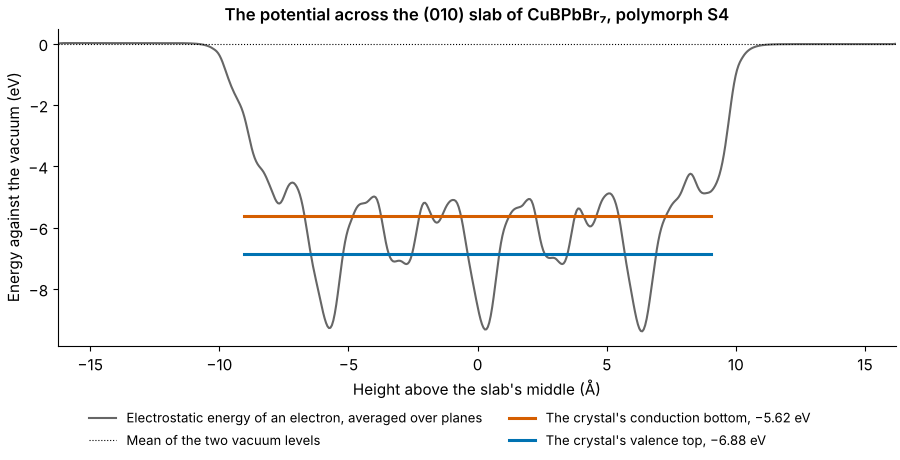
The potential across the (010) slab in r²SCAN+rVV10+U, with the crystal's band edges placed on it.

VASP printed the potential at each atom's core, and the levels at the k-points of the slab's highest filled one and its lowest empty one:

```
 average (electrostatic) potential at core
       1 -37.9585       2 -37.8610       3 -37.8609       4 -37.8585       5 -37.9005
       6 -37.9701       7-105.2228       8-105.2775       9-105.3149      10-105.2937
      11-105.3211      12-105.2634      13 -72.0396      14 -72.9053      15 -72.7993
      16 -71.8902      17 -72.6789      18 -72.8069      19 -72.6854      20 -71.7214
      21 -71.7039      22 -72.7676      23 -72.1932      24 -72.7642      25 -72.7997
      26 -72.7824      27 -72.7597      28 -72.7549      29 -72.7840      30 -71.9945
      31 -72.7988      32 -72.8126      33 -72.6996      34 -71.6947      35 -71.7045
      36 -72.7134      37 -72.0134      38 -72.7696      39 -72.7401      40 -72.7960
      41 -72.8127      42 -72.8191      43 -72.8045      44 -72.1994      45 -72.8089
      46 -72.7102      47 -71.7043      48 -72.7755      49 -72.7220      50 -71.7239
      51 -71.8995      52 -72.7908      53 -72.0299      54 -72.9259      55 -63.5039
      56 -63.4760      57 -63.4809      58 -63.4707      59 -63.4833      60 -63.5016

 spin component 2
 k-point     1 :       0.0000    0.0000    0.0000
  band No.  band energies     occupation 
    258      -3.2946      1.00000
    259      -3.2782      1.00000
    260      -3.2612      1.00000
    261      -2.3061      0.00000
    262      -2.1308      0.00000
    263      -1.9798      0.00000

 spin component 2
 k-point     4 :       0.5000    0.0000    0.0000
  band No.  band energies     occupation 
    258      -3.5391      1.00000
    259      -3.4813      1.00000
    260      -3.4673      1.00000
    261      -2.5056      0.00000
    262      -2.1378      0.00000
    263      -1.9969      0.00000
```

The potential at each atom's core, in eV, is compared with that at the same site of the crystal. The atoms marked as inner give the shift between the two zeros, and the others show how far the face's influence reaches.

| Atom | Height (Å) | In the slab | In the crystal | Shift | Inner |
| --- | --- | --- | --- | --- | --- |
| Br 13 | −9.14 | −72.040 | −69.855 | −2.185 |  |
| Br 14 | −8.27 | −72.905 | −69.940 | −2.965 |  |
| Br 15 | −8.13 | −72.799 | −69.922 | −2.877 |  |
| Cu 7 | −7.68 | −105.223 | −102.350 | −2.873 |  |
| B 1 | −7.24 | −37.959 | −35.010 | −2.949 |  |
| Br 16 | −7.14 | −71.890 | −69.288 | −2.603 |  |
| Pb 55 | −6.33 | −63.504 | −60.735 | −2.769 |  |
| Br 17 | −6.14 | −72.679 | −69.879 | −2.800 |  |
| Br 20 | −5.99 | −71.721 | −68.946 | −2.776 |  |
| Br 18 | −5.96 | −72.807 | −69.896 | −2.911 |  |
| Br 19 | −5.86 | −72.685 | −69.836 | −2.849 |  |
| Br 22 | −5.40 | −72.768 | −69.847 | −2.921 |  |
| Br 21 | −5.24 | −71.704 | −68.936 | −2.767 |  |
| Pb 56 | −4.75 | −63.476 | −60.731 | −2.745 |  |
| Cu 8 | −4.49 | −105.278 | −102.335 | −2.943 |  |
| B 2 | −4.03 | −37.861 | −34.989 | −2.872 |  |
| Br 23 | −3.87 | −72.193 | −69.299 | −2.895 |  |
| Br 24 | −3.19 | −72.764 | −69.903 | −2.861 | yes |
| Br 25 | −3.00 | −72.800 | −69.829 | −2.971 | yes |
| Br 26 | −2.98 | −72.782 | −69.928 | −2.855 | yes |
| Br 27 | −2.95 | −72.760 | −69.843 | −2.917 | yes |
| Br 28 | −2.20 | −72.755 | −69.932 | −2.823 | yes |
| Br 29 | −1.97 | −72.784 | −69.924 | −2.860 | yes |
| Cu 9 | −1.45 | −105.315 | −102.367 | −2.948 | yes |
| Br 30 | −1.22 | −71.995 | −69.309 | −2.686 | yes |
| B 3 | −1.15 | −37.861 | −35.019 | −2.842 | yes |
| Pb 57 | −0.49 | −63.481 | −60.751 | −2.730 | yes |
| Br 31 | −0.02 | −72.799 | −69.865 | −2.933 | yes |
| Br 32 | 0.07 | −72.813 | −69.871 | −2.942 | yes |
| Br 33 | 0.13 | −72.700 | −69.859 | −2.840 | yes |
| Br 34 | 0.15 | −71.695 | −68.952 | −2.743 | yes |
| Br 35 | 0.68 | −71.704 | −68.954 | −2.751 | yes |
| Br 36 | 0.68 | −72.713 | −69.873 | −2.840 | yes |
| Pb 58 | 1.33 | −63.471 | −60.750 | −2.721 | yes |
| Cu 10 | 1.50 | −105.294 | −102.356 | −2.938 | yes |
| B 4 | 1.96 | −37.858 | −35.024 | −2.834 | yes |
| Br 37 | 2.05 | −72.013 | −69.304 | −2.709 | yes |
| Br 38 | 2.82 | −72.770 | −69.918 | −2.851 | yes |
| Br 39 | 3.00 | −72.740 | −69.932 | −2.808 | yes |
| Br 40 | 3.01 | −72.796 | −69.843 | −2.953 | yes |
| Br 41 | 3.04 | −72.813 | −69.841 | −2.972 | yes |
| Br 42 | 3.85 | −72.819 | −69.995 | −2.824 |  |
| Br 43 | 3.98 | −72.805 | −69.954 | −2.851 |  |
| Cu 11 | 4.52 | −105.321 | −102.344 | −2.978 |  |
| Br 44 | 4.69 | −72.199 | −69.305 | −2.895 |  |
| B 5 | 4.87 | −37.901 | −35.053 | −2.848 |  |
| Pb 59 | 5.57 | −63.483 | −60.744 | −2.739 |  |
| Br 45 | 5.98 | −72.809 | −69.855 | −2.954 |  |
| Br 47 | 6.05 | −71.704 | −68.954 | −2.750 |  |
| Br 46 | 6.17 | −72.710 | −69.851 | −2.859 |  |
| Br 48 | 6.33 | −72.775 | −69.890 | −2.885 |  |
| Br 49 | 6.69 | −72.722 | −69.885 | −2.837 |  |
| Br 50 | 6.80 | −71.724 | −68.951 | −2.773 |  |
| Pb 60 | 7.15 | −63.502 | −60.750 | −2.751 |  |
| Cu 12 | 7.68 | −105.263 | −102.358 | −2.905 |  |
| Br 51 | 7.96 | −71.900 | −69.305 | −2.595 |  |
| B 6 | 8.15 | −37.970 | −35.044 | −2.926 |  |
| Br 52 | 9.03 | −72.791 | −69.944 | −2.847 |  |
| Br 53 | 9.15 | −72.030 | −69.877 | −2.153 |  |
| Br 54 | 9.17 | −72.926 | −69.995 | −2.931 |  |

The 24 inner atoms' mean shift is −2.847 eV, with a scatter of 0.086 about a slope that, if it went on, would drop 0.03 eV from the middle to a side.

So the crystal's valence top lies at −0.484 + (−2.847) = −3.331 eV on the slab's zero. The ionisation energy is 3.549 − (−3.331) = 6.880 eV, as the mean of 6.90 below and 6.86 above. The electron affinity is that less the gap, 6.880 − 1.265 = 5.615 eV.

At each point of the relaxation the driver returned the mean vacuum level and the held cores' mean potential, in eV.

| Point | Vacuum | Cores | Difference |
| --- | --- | --- | --- |
| 1 | 3.491 | −71.558 | 75.049 |
| 2 | 3.549 | −71.645 | 75.194 |
| 3 | 3.513 | −71.613 | 75.126 |

For both energies the error in eV is 0.086 for the inner cores' scatter, 0.030 for the field inside, 0.145 for the last step of the relaxation and 0.000 for the mesh, which combine as √(0.086² + 0.030² + 0.145² + 0.000²) = 0.171, with the mesh's taken from (001). The slab's highest filled level lies 0.07 eV above the crystal's valence top. Within the atoms' spheres it is 86% Br p and 13% Pb s, with 16% on the 25% of the atoms that lie within 2.5 Å of the outermost. The slab's lowest empty level lies 0.44 eV below the crystal's conduction bottom. Within the atoms' spheres it is 66% Cu d and 31% Br p, with 73% on the 25% of the atoms that lie within 2.5 Å of the outermost.

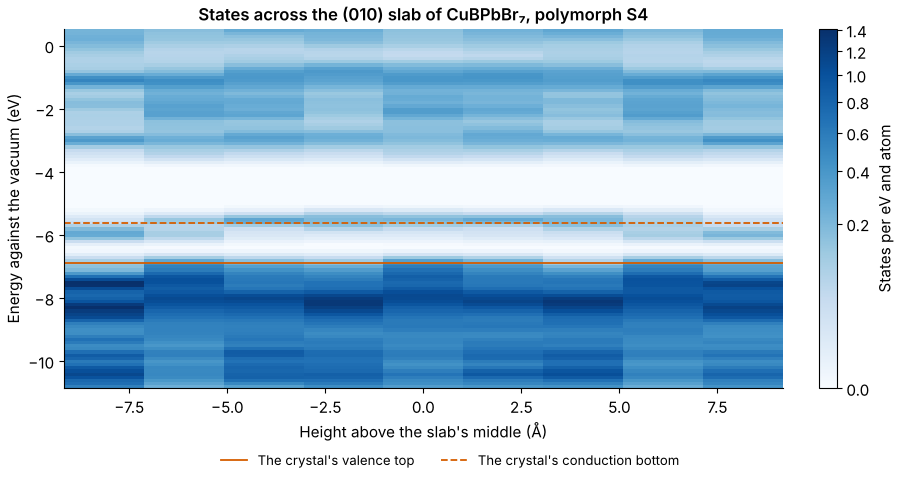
The density of states in slices across the (010) slab in r²SCAN+rVV10+U, counting only what lies within the atoms' spheres, with each atom shared between its two nearest slices. It comes from a 6×1×1 mesh with each level broadened by a Gaussian of 0.1 eV, so edges are blurred and a wide band can show false dips. The colour scale is stretched at its low end, so that faint states show.

These are the states per eV and atom near the edges, by slices of height in Å. Energies are in eV from the crystal's valence top.

| Energy | −9.2 to −7.1 | −7.1 to −5.1 | −5.1 to −3.1 | −3.1 to −1.0 | −1.0 to 1.0 | 1.0 to 3.1 | 3.1 to 5.1 | 5.1 to 7.1 | 7.1 to 9.2 |
| --- | --- | --- | --- | --- | --- | --- | --- | --- | --- |
| −2.33 | 0.577 | 0.520 | 0.614 | 0.504 | 0.498 | 0.489 | 0.539 | 0.502 | 0.440 |
| −2.13 | 0.456 | 0.547 | 0.565 | 0.522 | 0.579 | 0.579 | 0.572 | 0.585 | 0.466 |
| −1.93 | 0.574 | 0.560 | 0.570 | 0.650 | 0.611 | 0.620 | 0.695 | 0.566 | 0.563 |
| −1.73 | 1.069 | 0.666 | 0.683 | 0.796 | 0.651 | 0.613 | 0.739 | 0.691 | 0.924 |
| −1.53 | 1.247 | 0.785 | 0.832 | 1.097 | 0.783 | 0.810 | 1.029 | 0.810 | 1.110 |
| −1.33 | 1.260 | 0.974 | 0.983 | 1.293 | 0.957 | 1.079 | 1.256 | 0.948 | 1.092 |
| −1.13 | 0.828 | 1.091 | 1.135 | 1.241 | 1.084 | 1.105 | 1.237 | 1.049 | 0.897 |
| −0.93 | 0.814 | 0.926 | 0.829 | 0.909 | 1.045 | 0.906 | 0.823 | 0.933 | 0.910 |
| −0.73 | 1.395 | 0.929 | 0.597 | 0.672 | 0.773 | 0.628 | 0.623 | 0.969 | 1.169 |
| −0.53 | 1.063 | 1.018 | 0.623 | 0.601 | 0.811 | 0.622 | 0.629 | 0.997 | 0.894 |
| −0.33 | 0.379 | 0.761 | 0.534 | 0.463 | 0.770 | 0.535 | 0.445 | 0.722 | 0.452 |
| −0.13 | 0.157 | 0.548 | 0.341 | 0.256 | 0.593 | 0.390 | 0.215 | 0.532 | 0.318 |
| 0.07 | 0.100 | 0.290 | 0.161 | 0.112 | 0.338 | 0.219 | 0.076 | 0.273 | 0.172 |
| 0.27 | 0.006 | 0.017 | 0.009 | 0.006 | 0.019 | 0.013 | 0.004 | 0.016 | 0.010 |
| 0.47 | 0.000 | 0.000 | 0.000 | 0.000 | 0.000 | 0.000 | 0.000 | 0.000 | 0.000 |
| 0.67 | 0.037 | 0.014 | 0.002 | 0.001 | 0.001 | 0.002 | 0.003 | 0.016 | 0.032 |
| 0.87 | 0.269 | 0.100 | 0.013 | 0.009 | 0.009 | 0.017 | 0.023 | 0.105 | 0.210 |
| 1.07 | 0.187 | 0.071 | 0.031 | 0.074 | 0.045 | 0.030 | 0.082 | 0.077 | 0.095 |
| 1.27 | 0.034 | 0.127 | 0.274 | 0.188 | 0.179 | 0.221 | 0.198 | 0.092 | 0.032 |
| 1.47 | 0.009 | 0.055 | 0.135 | 0.169 | 0.152 | 0.157 | 0.168 | 0.070 | 0.014 |
| 1.67 | 0.000 | 0.001 | 0.003 | 0.013 | 0.009 | 0.006 | 0.012 | 0.005 | 0.000 |
| 1.87 | 0.000 | 0.000 | 0.000 | 0.000 | 0.000 | 0.000 | 0.000 | 0.000 | 0.000 |
| 2.07 | 0.000 | 0.000 | 0.000 | 0.000 | 0.000 | 0.000 | 0.000 | 0.000 | 0.000 |
| 2.27 | 0.000 | 0.000 | 0.000 | 0.000 | 0.000 | 0.000 | 0.000 | 0.000 | 0.000 |
| 2.47 | 0.000 | 0.000 | 0.000 | 0.000 | 0.000 | 0.000 | 0.000 | 0.000 | 0.000 |
| 2.67 | 0.000 | 0.000 | 0.000 | 0.000 | 0.000 | 0.000 | 0.000 | 0.000 | 0.000 |
| 2.87 | 0.000 | 0.000 | 0.000 | 0.000 | 0.000 | 0.000 | 0.000 | 0.000 | 0.000 |
| 3.07 | 0.000 | 0.000 | 0.000 | 0.000 | 0.001 | 0.000 | 0.000 | 0.001 | 0.000 |
| 3.27 | 0.006 | 0.022 | 0.012 | 0.009 | 0.022 | 0.017 | 0.008 | 0.020 | 0.014 |
| 3.47 | 0.027 | 0.077 | 0.050 | 0.037 | 0.073 | 0.066 | 0.036 | 0.070 | 0.052 |
| 3.67 | 0.107 | 0.134 | 0.142 | 0.112 | 0.112 | 0.145 | 0.133 | 0.130 | 0.151 |

### The hybrid's correction

A semilocal functional usually puts a crystal's filled levels too high and its gap too narrow. The effect of the hybrid HSE06 is found on a thin slab of 60 atoms cut on (001) and relaxed in PET-OMat, and on the crystal. Each is run in both functionals at one geometry, cutoff (500 eV) and mesh, so that those errors cancel. The slab gives the move of the valence top against the vacuum, and the crystal the change of the gap. The hybrid has no U.

The thin slab in r²SCAN+rVV10+U, with its cycles, its levels at the two edges and its planar average:

```
       N       E                     dE             d eps       ncg     rms          rms(c)
DAV:   1    -0.101759517694E+04   -0.10176E+04   -0.95814E+00  3660   0.140E+01    0.293E+00
DAV:   2    -0.101758031908E+04    0.14858E-01   -0.70375E-01  4995   0.579E+00    0.219E+00
DAV:   3    -0.101751364394E+04    0.66675E-01   -0.53721E-01  4770   0.759E+00    0.871E-01
DAV:   4    -0.101753962271E+04   -0.25979E-01   -0.14567E-01  4905   0.178E+00    0.737E-01
DAV:   5    -0.101754056954E+04   -0.94683E-03   -0.11357E-02  4905   0.870E-01    0.558E-01
DAV:   6    -0.101754492116E+04   -0.43516E-02   -0.21652E-02  3930   0.142E+00    0.209E-01
DAV:   7    -0.101754457432E+04    0.34684E-03   -0.37813E-03  5040   0.730E-01    0.109E-01
DAV:   8    -0.101754427290E+04    0.30142E-03   -0.16360E-03  4455   0.340E-01    0.502E-02
DAV:   9    -0.101754413936E+04    0.13354E-03   -0.31847E-04  4380   0.131E-01    0.214E-02
DAV:  10    -0.101754418410E+04   -0.44738E-04   -0.35949E-05  2520   0.655E-02    0.152E-02
DAV:  11    -0.101754422925E+04   -0.45152E-04   -0.25509E-05  2160   0.503E-02    0.907E-03
DAV:  12    -0.101754430052E+04   -0.71266E-04   -0.95243E-05  3120   0.501E-02    0.684E-03
DAV:  13    -0.101754431109E+04   -0.10568E-04   -0.82832E-06  2085   0.310E-02
   1 F= -.10175443E+04 E0= -.10175443E+04  d E =-.438572E-70  mag=     2.0000

 spin component 1
 k-point     1 :       0.0000    0.0000    0.0000
  band No.  band energies     occupation 
    260      -2.6251      1.00000
    261      -2.6116      1.00000
    262      -2.5680      1.00000
    263      -1.1545      0.00000
    264      -1.0429      0.00000
    265       0.6107      0.00000

 spin component 2
 k-point     1 :       0.0000    0.0000    0.0000
  band No.  band energies     occupation 
    258      -2.6402      1.00000
    259      -2.6241      1.00000
    260      -2.5682      1.00000
    261      -1.3059      0.00000
    262      -1.2619      0.00000
    263      -1.0860      0.00000

−16.96 4.256; −16.46 4.256; −15.96 4.257; −15.46 4.258; −14.96 4.258; −14.46 4.259; −13.96 4.261; −13.46 4.262; −12.96 4.260; −12.46 4.239; −11.96 4.122; −11.46 3.500; −10.96 0.135; −10.46 −6.536; −9.96 −7.283; −9.46 −3.449; −8.96 −6.044; −8.46 −5.234; −7.96 −4.335; −7.46 −7.511; −6.96 −5.614; −6.46 1.537; −5.96 3.665; −5.46 3.706; −4.96 1.650; −4.46 −2.836; −3.96 −6.499; −3.46 −5.282; −2.96 −1.491; −2.46 1.825; −1.96 0.541; −1.46 −1.714; −0.96 −3.548; −0.46 −2.457; 0.04 −1.227; 0.54 0.099; 1.04 −1.697; 1.54 −3.986; 2.04 −5.018; 2.54 −2.745; 3.04 −0.875; 3.54 −3.595; 4.04 −5.256; 4.54 −2.978; 5.04 −1.069; 5.54 0.133; 6.04 −1.687; 6.54 −1.865; 7.04 −1.665; 7.54 −1.458; 8.04 −0.032; 8.54 1.095; 9.04 −3.356; 9.54 −4.587; 10.04 −3.710; 10.54 −1.940; 11.04 0.449; 11.54 3.497; 12.04 4.113; 12.54 4.233; 13.04 4.255; 13.54 4.260; 14.04 4.260; 14.54 4.261; 15.04 4.260; 15.54 4.260; 16.04 4.260; 16.54 4.260; 17.04 4.260
```

The crystal in r²SCAN+rVV10+U:

```
       N       E                     dE             d eps       ncg     rms          rms(c)
DAV:   1    -0.101843387583E+04   -0.10184E+04   -0.10844E+01  3795   0.224E+01    0.285E+00
DAV:   2    -0.101836324060E+04    0.70635E-01   -0.70350E-01  4755   0.793E+00    0.208E+00
DAV:   3    -0.101836128799E+04    0.19526E-02   -0.15105E-01  4890   0.286E+00    0.139E+00
DAV:   4    -0.101835986808E+04    0.14199E-02   -0.16360E-01  4845   0.634E+00    0.748E-01
DAV:   5    -0.101836618918E+04   -0.63211E-02   -0.72065E-02  4740   0.204E+00    0.453E-01
DAV:   6    -0.101836881361E+04   -0.26244E-02   -0.95128E-03  4755   0.999E-01    0.206E-01
DAV:   7    -0.101836900046E+04   -0.18685E-03   -0.41178E-03  4575   0.886E-01    0.971E-02
DAV:   8    -0.101836866187E+04    0.33860E-03   -0.98084E-04  4710   0.164E-01    0.477E-02
DAV:   9    -0.101836850211E+04    0.15976E-03   -0.15957E-04  3540   0.931E-02    0.182E-02
DAV:  10    -0.101836849945E+04    0.26564E-05   -0.92869E-05  2535   0.460E-02
   1 F= -.10183685E+04 E0= -.10183685E+04  d E =-.492999-105  mag=     2.0000

 spin component 1
 k-point     1 :       0.0000    0.0000    0.0000
  band No.  band energies     occupation 
    260      -0.5418      1.00000
    261      -0.5232      1.00000
    262      -0.4806      1.00000
    263       0.9109      0.00000
    264       1.0181      0.00000
    265       2.6880      0.00000

 spin component 2
 k-point     2 :       0.5000    0.0000    0.0000
  band No.  band energies     occupation 
    258      -0.7608      1.00000
    259      -0.7255      1.00000
    260      -0.6996      1.00000
    261       0.7910      0.00000
    262       0.8247      0.00000
    263       1.0111      0.00000
```

The thin slab in HSE06, with its cycles, its levels at the two edges and its planar average:

```
       N       E                     dE             d eps       ncg     rms          rms(c)
DAV:   1    -0.227026767821E+03   -0.22703E+03   -0.27727E+01  4440   0.620E+01    0.486E+00
DAV:   2    -0.227355489803E+03   -0.32872E+00   -0.34536E+00  4470   0.869E+00    0.419E+00
DAV:   3    -0.227159089327E+03    0.19640E+00   -0.11664E+00  4560   0.845E+00    0.176E+00
DAV:   4    -0.227167262814E+03   -0.81735E-02   -0.27186E-01  4590   0.812E+00    0.132E+00
DAV:   5    -0.227163759200E+03    0.35036E-02   -0.16289E-01  4890   0.422E+00    0.957E-01
DAV:   6    -0.227154645130E+03    0.91141E-02   -0.35357E-02  4080   0.285E+00    0.624E-01
DAV:   7    -0.227157073832E+03   -0.24287E-02   -0.72835E-02  4350   0.403E+00    0.700E-01
DAV:   8    -0.227151309940E+03    0.57639E-02   -0.22404E-02  4230   0.312E+00    0.154E-01
DAV:   9    -0.227152304517E+03   -0.99458E-03   -0.10282E-02  5040   0.781E-01    0.131E-01
DAV:  10    -0.227152328752E+03   -0.24235E-04   -0.13005E-03  4230   0.481E-01    0.812E-02
DAV:  11    -0.227152341288E+03   -0.12536E-04   -0.60302E-04  4590   0.188E-01    0.509E-02
DAV:  12    -0.227152373774E+03   -0.32486E-04   -0.15057E-04  4590   0.106E-01    0.228E-02
DAV:  13    -0.227152469569E+03   -0.95795E-04   -0.11762E-04  4470   0.150E-01    0.396E-02
DAV:  14    -0.227152486654E+03   -0.17085E-04   -0.45137E-05  3720   0.852E-02    0.372E-02
DAV:  15    -0.227152494997E+03   -0.83431E-05   -0.55977E-05  3750   0.120E-01    0.149E-02
DAV:  16    -0.227152536433E+03   -0.41436E-04   -0.51355E-05  3750   0.792E-02    0.875E-03
DAV:  17    -0.227152578224E+03   -0.41791E-04   -0.19565E-05  2760   0.394E-02    0.185E-02
DAV:  18    -0.227152594496E+03   -0.16273E-04   -0.34012E-06  2130   0.428E-02    0.136E-02
DAV:  19    -0.227152621804E+03   -0.27308E-04   -0.25990E-05  3180   0.588E-02    0.207E-03
DAV:  20    -0.227152629290E+03   -0.74855E-05   -0.82321E-06  2310   0.199E-02    0.730E-03
DAV:  21    -0.227152632691E+03   -0.34008E-05   -0.14351E-06  2040   0.174E-02
   1 F= -.22715263E+03 E0= -.22715263E+03  d E =-.851017E-50  mag=     2.0000

 spin component 1
 k-point     1 :       0.0000    0.0000    0.0000
  band No.  band energies     occupation 
    260      -3.0002      1.00000
    261      -2.9775      1.00000
    262      -2.9620      1.00000
    263      -0.8154      0.00000
    264      -0.7392      0.00000
    265       0.7852      0.00000

 spin component 2
 k-point     1 :       0.0000    0.0000    0.0000
  band No.  band energies     occupation 
    258      -3.0004      1.00000
    259      -2.9774      1.00000
    260      -2.9624      1.00000
    261      -0.9886      0.00000
    262      -0.9333      0.00000
    263      -0.7104      0.00000

−16.96 4.263; −16.46 4.263; −15.96 4.263; −15.46 4.263; −14.96 4.263; −14.46 4.264; −13.96 4.264; −13.46 4.263; −12.96 4.259; −12.46 4.236; −11.96 4.114; −11.46 3.491; −10.96 0.124; −10.46 −6.542; −9.96 −7.285; −9.46 −3.489; −8.96 −6.063; −8.46 −5.256; −7.96 −4.345; −7.46 −7.527; −6.96 −5.634; −6.46 1.474; −5.96 3.607; −5.46 3.652; −4.96 1.615; −4.46 −2.856; −3.96 −6.497; −3.46 −5.276; −2.96 −1.492; −2.46 1.819; −1.96 0.530; −1.46 −1.728; −0.96 −3.554; −0.46 −2.484; 0.04 −1.256; 0.54 0.073; 1.04 −1.652; 1.54 −3.923; 2.04 −5.018; 2.54 −2.760; 3.04 −0.899; 3.54 −3.614; 4.04 −5.240; 4.54 −2.904; 5.04 −1.050; 5.54 0.091; 6.04 −1.721; 6.54 −1.890; 7.04 −1.677; 7.54 −1.469; 8.04 −0.033; 8.54 1.085; 9.04 −3.341; 9.54 −4.570; 10.04 −3.687; 10.54 −1.924; 11.04 0.468; 11.54 3.513; 12.04 4.135; 12.54 4.259; 13.04 4.282; 13.54 4.287; 14.04 4.288; 14.54 4.288; 15.04 4.288; 15.54 4.288; 16.04 4.288; 16.54 4.288; 17.04 4.288
```

The crystal in HSE06:

```
       N       E                     dE             d eps       ncg     rms          rms(c)
DAV:   1    -0.226809121311E+03   -0.22681E+03   -0.26485E+01  4530   0.651E+01    0.480E+00
DAV:   2    -0.227208237481E+03   -0.39912E+00   -0.41485E+00  4755   0.935E+00    0.416E+00
DAV:   3    -0.227013207231E+03    0.19503E+00   -0.13386E+00  4785   0.106E+01    0.170E+00
DAV:   4    -0.227023394859E+03   -0.10188E-01   -0.26165E-01  4830   0.808E+00    0.121E+00
DAV:   5    -0.227039731205E+03   -0.16336E-01   -0.36003E-01  4770   0.931E+00    0.140E+00
DAV:   6    -0.227025823589E+03    0.13908E-01   -0.80498E-02  4485   0.368E+00    0.118E+00
DAV:   7    -0.227007917473E+03    0.17906E-01   -0.53847E-02  4485   0.407E+00    0.650E-01
DAV:   8    -0.227007533217E+03    0.38426E-03   -0.36552E-02  4440   0.167E+00    0.119E-01
DAV:   9    -0.227010326832E+03   -0.27936E-02   -0.63887E-03  5070   0.689E-01    0.297E-01
DAV:  10    -0.227009419841E+03    0.90699E-03   -0.97668E-04  4635   0.621E-01    0.276E-01
DAV:  11    -0.227008105406E+03    0.13144E-02   -0.55886E-03  4440   0.145E+00    0.438E-02
DAV:  12    -0.227008864345E+03   -0.75894E-03   -0.26550E-03  4530   0.203E-01    0.115E-01
DAV:  13    -0.227008648765E+03    0.21558E-03   -0.24189E-04  4260   0.327E-01    0.813E-02
DAV:  14    -0.227008709477E+03   -0.60712E-04   -0.23372E-03  4290   0.822E-01    0.108E-01
DAV:  15    -0.227008623997E+03    0.85480E-04   -0.61659E-04  4380   0.427E-01    0.821E-02
DAV:  16    -0.227008504353E+03    0.11964E-03   -0.37540E-04  4140   0.309E-01    0.262E-02
DAV:  17    -0.227008533948E+03   -0.29595E-04   -0.11040E-04  3840   0.496E-02    0.708E-03
DAV:  18    -0.227008542936E+03   -0.89877E-05   -0.10802E-05  2355   0.692E-02    0.154E-02
DAV:  19    -0.227008547635E+03   -0.46987E-05   -0.11976E-05  2010   0.306E-02
   1 F= -.22700855E+03 E0= -.22700855E+03  d E =-.754918E-19  mag=     2.0000

 spin component 2
 k-point     1 :       0.0000    0.0000    0.0000
  band No.  band energies     occupation 
    258      -0.8926      1.00000
    259      -0.8821      1.00000
    260      -0.8674      1.00000
    261       1.1252      0.00000
    262       1.1681      0.00000
    263       1.3832      0.00000

 spin component 2
 k-point     2 :       0.5000    0.0000    0.0000
  band No.  band energies     occupation 
    258      -1.1358      1.00000
    259      -1.1247      1.00000
    260      -1.0909      1.00000
    261       1.1239      0.00000
    262       1.1760      0.00000
    263       1.4026      0.00000
```

| eV | r²SCAN+rVV10+U | HSE06 |
| --- | --- | --- |
| Slab (2×1×1): vacuum level | 4.258 | 4.276 |
| Slab: highest filled level | −2.568 | −2.962 |
| Slab: their difference | 6.826 | 7.238 |
| Crystal (2×1×1): highest filled level | −0.481 | −0.867 |
| Crystal: lowest empty level | 0.791 | 1.124 |
| Crystal: gap on that mesh | 1.272 | 1.991 |

HSE06 changes the ionisation energy by 7.238 − 6.826 = +0.412 eV, and the gap by +0.719 eV, to 1.98. The electron affinity therefore changes by −0.307 eV. These changes are applied to every face, which assumes that the thin slab's levels respond as the crystal's do. As a test, the thin slab's own gap goes from 1.262 to 1.973 eV, a change that differs from the crystal's by 0.008 eV. That is taken as the error of the shift, though it tests the gap and not the valence top alone.

### The alignment

| Face | Ionisation energy, r²SCAN+rVV10+U (eV) | Electron affinity (eV) | Ionisation energy, shifted by HSE06 (eV) | Electron affinity (eV) |
| --- | --- | --- | --- | --- |
| (001) | 6.81 | 5.54 | 7.22 | 5.24 |
| (0 1 −1) | 6.75 | 5.48 | 7.16 | 5.17 |
| (010) | 6.88 | 5.62 | 7.29 | 5.31 |

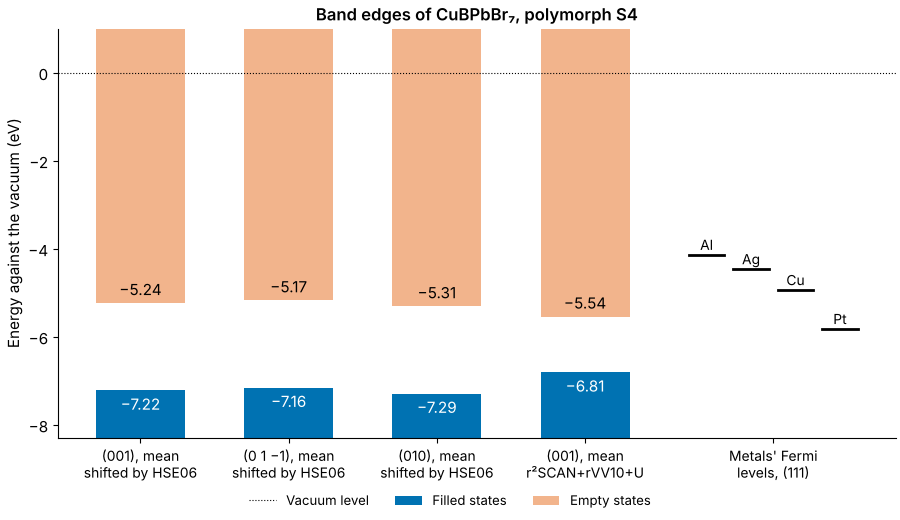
The band edges against the vacuum, face by face, beside the Fermi levels of metals as calculated in r²SCAN+rVV10. A mean is that of a slab's two unlike sides.

In r²SCAN+rVV10+U the (001) slab has no state as much as 0.15 eV inside the crystal's gap, on its k-mesh.

By the Schottky–Mott rule a metal of work function Φ has a barrier of Φ less the affinity for electrons, and of the ionisation energy less Φ for holes. A negative barrier means that carriers spill in. Real interfaces have states of their own, which draw the barriers toward a common value. The metals' work functions come from (111) slabs, calculated in r²SCAN+rVV10 by the same method. For each, the Fermi level and the planar average were:

```
Al, 9 layers, 20×20×1 mesh

 E-fermi :   4.0038     XC(G=0):  -7.6679     alpha+bet : -9.9940

−14.64 8.146; −13.14 8.146; −11.64 8.032; −10.14 3.371; −8.64 −3.695; −7.14 −11.490; −5.64 3.044; −4.14 −6.661; −2.64 −9.401; −1.14 3.188; 0.36 −9.142; 1.86 −6.858; 3.36 3.047; 4.86 −11.383; 6.36 −4.547; 7.86 2.814; 9.36 −13.411; 10.86 7.278; 12.36 8.130; 13.86 8.147; 15.36 8.145
```

So Al has 8.146 − (4.004) = 4.14 eV.

```
Ag, 9 layers, 20×20×1 mesh

 E-fermi :   3.0705     XC(G=0):  -8.9833     alpha+bet : -6.3007

−15.12 7.538; −13.62 7.537; −12.12 7.489; −10.62 5.384; −9.12 −10.134; −7.62 −4.396; −6.12 2.654; −4.62 −13.264; −3.12 0.235; −1.62 −0.237; −0.12 −13.071; 1.38 2.918; 2.88 −5.026; 4.38 −9.917; 5.88 3.656; 7.38 −9.875; 8.88 −4.741; 10.38 3.585; 11.88 7.450; 13.38 7.536; 14.88 7.538
```

So Ag has 7.538 − (3.070) = 4.47 eV.

```
Cu, 10 layers, 22×22×1 mesh

 E-fermi :   1.7365     XC(G=0):  -9.4817     alpha+bet : -7.3724

−14.81 6.679; −13.31 6.674; −11.81 6.627; −10.31 4.255; −8.81 −5.879; −7.31 −8.695; −5.81 −1.137; −4.31 0.255; −2.81 −7.567; −1.31 −7.301; 0.19 0.661; 1.69 −1.623; 3.19 −9.003; 4.69 −5.147; 6.19 1.355; 7.69 −3.765; 9.19 −9.046; 10.69 5.743; 12.19 6.656; 13.69 6.675; 15.19 6.680
```

So Cu has 6.679 − (1.736) = 4.94 eV.

```
Pt, 9 layers, 20×20×1 mesh

 E-fermi :   4.3449     XC(G=0): -10.1580     alpha+bet : -9.2344

−14.69 10.172; −13.19 10.170; −11.69 10.127; −10.19 6.765; −8.69 −10.223; −7.19 −10.721; −5.69 3.965; −4.19 −12.144; −2.69 −10.215; −1.19 3.995; 0.31 −12.902; 1.81 −9.117; 3.31 3.831; 4.81 −13.684; 6.31 −8.427; 7.81 4.113; 9.31 −14.334; 10.81 9.616; 12.31 10.164; 13.81 10.171; 15.31 10.172
```

So Pt has 10.172 − (4.345) = 5.83 eV.

The barriers are those on (001), as the mean of its two sides, in the HSE06-shifted levels, whose ionisation energy is 7.22 eV and affinity 5.24 eV. Another face's differ as its edges do.

| Metal | Φ on (111) (eV) | Barrier for electrons (eV) | Barrier for holes (eV) |
| --- | --- | --- | --- |
| Al | 4.14 | −1.09 | 3.08 |
| Ag | 4.47 | −0.77 | 2.75 |
| Cu | 4.94 | −0.29 | 2.28 |
| Pt | 5.83 | 0.59 | 1.39 |

### Wall times

VASP, r²SCAN+rVV10+U: the crystal of 60 atoms on a 4×1×1 mesh took 48 minutes on a machine with 16 CPU cores. VASP, HSE06 and r²SCAN+rVV10+U together: the crystal of 60 atoms on a 2×1×1 mesh took 69 minutes on half of a machine with 60 CPU cores. VASP, HSE06 and r²SCAN+rVV10+U together: the thin slab of 60 atoms on a 2×1×1 mesh took 169 minutes on half of a machine with 60 CPU cores.

### Result

On (001), the lowest of the faces that give band edges in DFT, the ionisation energy is 7.22 ± 0.02 eV and the electron affinity 5.24 ± 0.02 eV in the HSE06-shifted levels, with a gap of 1.98 eV. These are the means of its two unlike sides. The error in eV is 0.011 for the inner cores' scatter, 0.001 for the field inside, 0.017 for the last step of the relaxation, 0.000 for the mesh and 0.008 for the hybrid's shift, which combine as √(0.011² + 0.001² + 0.017² + 0.000² + 0.008²) = 0.022, and leaves out the functional's own. In r²SCAN+rVV10+U they are 6.81 and 5.54 eV. In the HSE06-shifted levels they are 7.16 and 5.17 eV on (0 1 −1) and 7.29 and 5.31 eV on (010).

By the Schottky–Mott rule, which ignores the interface's own states, the barrier for electrons from Al is none, and that for holes from Pt is 1.39 eV. Water's redox levels weren't simulated, so nothing is claimed about splitting it.

### Limits

The faces are clean and in vacuum. Water, adsorbates or another termination add dipoles, which would move these levels. Spin–orbit coupling is left out, and would move an edge that lies on a heavy element. An edge that lies in a shell with a U moves with that U, whose own error isn't in the bar, and multiplets are left out.

## Native point defects in polymorph S4 of CuBPbBr₇

### The set-up

The host is state S4. Its space group is P1, with 60 atoms in its smallest cell.

Each defect is put in a supercell of 120 atoms, whose edges are 8.55, 18.61 and 24.18 Å and whose angles are 103.8°, 91.2° and 92.2°. A defect lies 8.55 Å from its nearest image. The supercell's vectors are the rows (2, 0, 0), (0, 1, 0) and (0, 0, 1) in the small cell's. The cell is held at the perfect crystal's size and shape, as suits a dilute defect, and all the atoms move, with no symmetry imposed.

The energies are from VASP in r²SCAN+rVV10, with plane waves to 420 eV and lighter PAW datasets than the crystal's own relaxation had, as is usual for supercells. The supercell has one k-point, (0.230, −0.022, 0.000), chosen so that the waves of the shortest lattice vectors are small there, which is meant to average a defect level's dispersion. A second point, (0.272, 0.020, 0.000), is used to measure the error of that choice. VASP's output for the small cell, with these settings, ended as follows.

```
       N       E                     dE             d eps       ncg     rms          rms(c)
...
DAV:  13    -0.102423061156E+04   -0.38290E-02   -0.23995E-02 14340   0.577E-01    0.350E-01
DAV:  14    -0.102423133596E+04   -0.72440E-03   -0.32791E-03 13830   0.423E-01    0.189E-01
DAV:  15    -0.102423201533E+04   -0.67936E-03   -0.22226E-03 13455   0.346E-01    0.935E-02
DAV:  16    -0.102423194780E+04    0.67525E-04   -0.18687E-03 13725   0.161E-01    0.603E-02
DAV:  17    -0.102423185383E+04    0.93966E-04   -0.11905E-04 11205   0.558E-02    0.411E-02
DAV:  18    -0.102423171555E+04    0.13829E-03   -0.96956E-05  9840   0.850E-02    0.246E-02
DAV:  19    -0.102423163676E+04    0.78790E-04   -0.18663E-04 11925   0.106E-01    0.172E-02
DAV:  20    -0.102423162285E+04    0.13908E-04   -0.22609E-04 12510   0.462E-02
   1 F= -.10242316E+04 E0= -.10242316E+04  d E =-.100765E-13  mag=     2.0000

  free  energy   TOTEN  =     -1024.23162285 eV
  energy  without entropy=    -1024.23162285  energy(sigma->0) =    -1024.23162285
```

The perfect supercell's runs took 34 min of wall time on 16 CPU cores. VASP's last iterations for it, and its energy in eV, were these.

```
       N       E                     dE             d eps       ncg     rms          rms(c)
...
DAV:   4    -0.204829110603E+04    0.39159E-01   -0.25771E-01  2608   0.100E+00    0.434E-01
DAV:   5    -0.204829694269E+04   -0.58367E-02   -0.80113E-02  2464   0.587E-01    0.596E-01
DAV:   6    -0.204829568070E+04    0.12620E-02   -0.80077E-03  2616   0.251E-01    0.314E-01
DAV:   7    -0.204829389274E+04    0.17880E-02   -0.25931E-03  2160   0.146E-01    0.229E-01
DAV:   8    -0.204829263927E+04    0.12535E-02   -0.24114E-03  2312   0.181E-01    0.748E-02
DAV:   9    -0.204829262906E+04    0.10211E-04   -0.22829E-03  2152   0.937E-02
   1 F= -.20482926E+04 E0= -.20482926E+04  d E =-.573573E-20  mag=     4.0000

  free  energy   TOTEN  =     -2048.29262906 eV
  energy  without entropy=    -2048.29262906  energy(sigma->0) =    -2048.29262906
```

With the second sampling of k, which measures the error of the first, it gave this.

```
   1 F= -.20487644E+04 E0= -.20487644E+04  d E =-.510248E-18  mag=     4.0001
```

Its levels round the gap, in eV, were these.

```
 spin component 1
 k-point     1 :       0.2300   -0.0220    0.0000
  band No.  band energies     occupation
    459      -0.2583      1.00000
    460      -0.2449      1.00000
    461      -0.2190      1.00000
    462      -0.2172      1.00000
    463      -0.2051      1.00000
    464      -0.1937      1.00000
    465       1.0861      0.00000
    466       1.0936      0.00000
    467       1.1750      0.00000
    468       1.1825      0.00000
    469       3.1461      0.00000
    470       3.1691      0.00000
 spin component 2
 k-point     1 :       0.2300   -0.0220    0.0000
  band No.  band energies     occupation
    455      -0.3345      1.00000
    456      -0.2683      1.00000
    457      -0.2567      1.00000
    458      -0.2434      1.00000
    459      -0.2155      1.00000
    460      -0.1946      1.00000
    461       0.9738      0.00000
    462       0.9808      0.00000
    463       0.9975      0.00000
    464       1.0092      0.00000
    465       1.1644      0.00000
    466       1.1842      0.00000
```

It printed this electrostatic potential at each atom, as an electron's energy in eV. Its atoms are B 1 to 12, Cu 13 to 24, Br 25 to 108 and Pb 109 to 120.

```
       1 -34.8476       2 -34.8887       3 -34.8583       4 -34.8072       5 -34.8967
       6 -34.8586       7 -34.8475       8 -34.8886       9 -34.8582      10 -34.8072
      11 -34.8967      12 -34.8586      13 -76.0376      14 -76.0380      15 -76.0341
      16 -76.0126      17 -75.9993      18 -76.0324      19 -76.0377      20 -76.0380
      21 -76.0341      22 -76.0125      23 -75.9994      24 -76.0325      25 -69.6745
      26 -69.5632      27 -69.5868      28 -68.6186      29 -69.5254      30 -69.5597
      31 -69.6212      32 -69.6315      33 -68.6369      34 -69.0037      35 -69.5088
      36 -69.5155      37 -69.5263      38 -68.9802      39 -69.5922      40 -69.4918
      41 -69.6147      42 -68.6228      43 -69.5331      44 -69.5135      45 -69.6139
      46 -69.5883      47 -68.6113      48 -68.9941      49 -69.5062      50 -69.5129
      51 -69.5513      52 -68.9937      53 -69.6103      54 -69.5193      55 -69.5515
      56 -68.6308      57 -69.5118      58 -69.5448      59 -69.6829      60 -69.5914
      61 -68.6353      62 -68.9989      63 -69.4858      64 -69.4925      65 -69.5246
      66 -68.9997      67 -69.6745      68 -69.5631      69 -69.5869      70 -68.6188
      71 -69.5255      72 -69.5597      73 -69.6212      74 -69.6315      75 -68.6369
      76 -69.0038      77 -69.5088      78 -69.5155      79 -69.5263      80 -68.9802
      81 -69.5922      82 -69.4918      83 -69.6147      84 -68.6226      85 -69.5333
      86 -69.5135      87 -69.6139      88 -69.5883      89 -68.6112      90 -68.9941
      91 -69.5062      92 -69.5130      93 -69.5512      94 -68.9937      95 -69.6102
      96 -69.5192      97 -69.5513      98 -68.6308      99 -69.5118     100 -69.5449
     101 -69.6830     102 -69.5914     103 -68.6354     104 -68.9989     105 -69.4859
     106 -69.4924     107 -69.5247     108 -68.9997     109-102.3460     110-102.3178
     111-102.3241     112-102.3406     113-102.3492     114-102.3539     115-102.3460
     116-102.3178     117-102.3241     118-102.3405     119-102.3492     120-102.3539
```

With these settings the largest force in the small cell was 0.086 eV/Å, so its atoms were relaxed again, which left 0.016 eV/Å on a 6×2×1 mesh. All the work on the small cell took 61 min of wall time on 60 CPU cores. The perfect supercell's energy is −2048.2926 eV, or −17.0691 eV per atom, against −1024.2316/60 = −17.0705 from the small cell on that mesh. Defects are compared with the perfect supercell, and the second sampling shows how much of that difference cancels. The ions' moments start with 4 Cu up and 2 Cu down in the cell of 60 atoms, an order taken from the study of its magnetism. A Hubbard term is added, with U − J = 3.1 eV on the d shell of Cu (fitted so that the shell has HSE06's moment), in the crystal and in every phase that holds that element.

A defect's formation energy is

E_f = E_defect − E_perfect + E_corr − Σ n_i μ_i + q (E_v + E_F),

where n_i atoms of element i are added from a reservoir at the chemical potential μ_i, q is the defect's charge, E_v is the top of the valence band, E_F is the Fermi level above it, and E_corr removes what the charge owes to the cell's finite size. The sections that follow find each term.

### The band edges and the screening

These are the small cell's levels, in eV, at the k-points that hold the valence band's top and the conduction band's bottom.

```
 spin component 2
 k-point     1 :       0.0000    0.0000    0.0000
  band No.  band energies     occupation
    227      -0.2922      1.00000
    228      -0.2104      1.00000
    229      -0.2040      1.00000
    230      -0.1482      1.00000
    231       0.9478      0.00000
    232       0.9734      0.00000
    233       1.1445      0.00000
    234       1.3600      0.00000
```

In the small cell the valence band's top is at −0.148 eV and the conduction band's bottom at 0.948 eV, from the cell's mean electrostatic potential. That is a gap of 1.10 eV with the Hubbard term, against 0.38 eV with the fuller PAW datasets and cutoff of the crystal's own relaxation and no such term, where the spins were also parallel.

The edges aren't shifted to a hybrid functional's here, so E_v = −0.148 eV and the gap of 1.10 eV are those of r²SCAN+rVV10+U. The calculation of the optical properties, which has its error bar, gave this polymorph an HSE06 gap of 1.98 eV, 0.88 eV wider than the one used here. So a level's distance from an edge may be off by about that much, and the free carriers are probably overcounted.

A charged defect is screened by both the electrons and the relaxed ions, so its correction needs the static permittivity.

The tensor is the one that DFT gave for this polymorph's dielectric response, and its principal values are 4.7, 6.8 and 9.4.

| Static permittivity | x | y | z |
|---|---|---|---|
| x | 9.33 | −0.30 | −0.03 |
| y | −0.30 | 6.75 | −0.47 |
| z | −0.03 | −0.47 | 4.80 |

### The chemical potentials

The potentials must add up to the crystal's energy, and mustn't be so high that another phase would grow instead. From the competing phases that the structure search had relaxed in its learned potential, those that bound this region were picked, with the pure elements, and calculated with the supercells' settings. Each takes the form that that potential puts lowest at 0 K, or a nearly equal one, so molecular elements are solids or lone molecules with no thermal energy. A U suits ions and not metals, so the pure metals that have one, and their alloys, may be far too high, the more so if they ran without moments. That shifts their Δμ and every value against the pure elements, but cancels under any condition that those phases don't bound. A phase whose cell had already been relaxed in DFT, for the crystal's stability, keeps that cell, and only its atoms move.

VASP's last line for each phase is this, with the cell that it's for.

```
B2Br6           1 F= -.97501976E+02 E0= -.97501976E+02  d E =-.709131E-13
Cu1Br2          1 F= -.37059604E+02 E0= -.37059604E+02  d E =-.129205E-28  mag=     1.0000
Br8Pb4          1 F= -.34084686E+03 E0= -.34084686E+03  d E =-.130230E-14
Pb1             1 F= -.55903210E+02 E0= -.55900029E+02  d E =-.636284E-02
Cu1             1 F= -.94869072E+01 E0= -.94862246E+01  d E =-.136520E-02
B12             1 F= -.87849406E+02 E0= -.87849406E+02  d E =-.232742E-17
Br4             1 F= -.52251281E+02 E0= -.52251281E+02  d E =-.799729E-36
Cu1Br1          1 F= -.23438476E+02 E0= -.23438476E+02  d E =-.218802E-23
```

A phase's energy is its E0 over its atoms, and its formation energy is that less the pure elements' in the same proportions. For the crystal that is −17.0705 − (0.1000 × (−9.4862) + 0.1000 × (−7.3208) + 0.1000 × (−55.9000) + 0.7000 × (−13.0628)) = −0.656 eV per atom.

| Phase | Space group | Energy (eV/atom) | Formation energy (eV/atom) | In the learned potential | Source |
|---|---|---|---|---|---|
| BBr₃ | P6_3/m | −12.1877 | −0.560 | −0.607 | DFT |
| CuBr₂ | C2/m | −12.3532 | −0.483 | −0.415 | DFT |
| PbBr₂ | Pnma | −28.4039 | −1.062 | −0.918 | DFT |
| Pb | Fm-3m | −55.9000 | 0.000 | 0.000 | DFT |
| Cu | Fm-3m | −9.4862 | 0.000 | 0.000 | DFT |
| B | R-3m | −7.3208 | 0.000 | 0.000 | DFT |
| Br | Cmce | −13.0628 | 0.000 | 0.000 | DFT |
| CuBr | F-43m | −11.7192 | −0.445 | −0.479 | DFT |
| CuBPbBr₇ | P1 | −17.0705 | −0.656 |  | DFT |

With these settings the crystal lies 32 meV per atom above a mixture of BBr₃, CuBr₂ and PbBr₂, so no chemical potentials make it stable. A choice has to be made, and the one made here is to raise every other phase by those 32 meV per atom. The crystal then just touches that mixture, and the potentials can move only as far as the mixture's own can. This describes a metastable crystal that is kept from splitting, and a potential can exceed its pure element's by that much.

Writing Δμ for a potential less the pure element's, the crystal requires 0.1000 Δμ(Cu) + 0.1000 Δμ(B) + 0.1000 Δμ(Pb) + 0.7000 Δμ(Br) = −0.656 eV. The region's corners are these, in eV.

| Δμ(Cu) | Δμ(B) | Δμ(Pb) | Δμ(Br) | Phases that it touches |
|---|---|---|---|---|
| −1.42 | −2.21 | −3.15 | 0.03 | BBr₃, CuBr₂, PbBr₂, Br |
| −0.30 | −0.53 | −2.04 | −0.53 | BBr₃, CuBr₂, PbBr₂, CuBr |

Two conditions are followed in full, each the mean of the corners at one extreme. Br-rich, where the crystal touches BBr₃, CuBr₂, PbBr₂ and Br, has Δμ = −1.42 eV for Cu, −2.21 eV for B, −3.15 eV for Pb and 0.03 eV for Br. Br-poor, where the crystal touches BBr₃, CuBr₂, PbBr₂ and CuBr, has Δμ = −0.30 eV for Cu, −0.53 eV for B, −2.04 eV for Pb and −0.53 eV for Br.

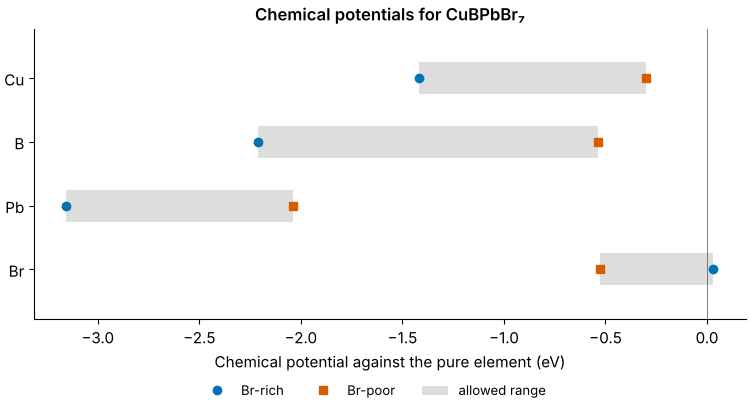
The range over which each element's chemical potential can vary, and its values under the two conditions that are used. The ranges aren't independent, since the potentials must add up to the crystal's own energy.

### Choosing each defect's site

The small cell has 60 distinct sites, and the widest corners of the atoms' Voronoi cells give 8 distinct voids. Its vectors are (4.273, 0.004, 0.005), (−0.726, 18.598, −0.019) and (−0.548, −5.767, 23.479) Å.

| Site | Fractional coordinates | In the small cell | Nearest atom (Å) |
|---|---|---|---|
| Cu1 | 0.630 0.866 0.503 | 1 |  |
| Cu2 | 0.293 0.033 0.503 | 1 |  |
| Cu3 | 0.945 0.199 0.504 | 1 |  |
| Cu4 | 0.625 0.367 0.504 | 1 |  |
| Cu5 | 0.300 0.534 0.503 | 1 |  |
| Cu6 | 0.984 0.702 0.505 | 1 |  |
| B1 | 0.952 0.390 0.263 | 1 |  |
| B2 | 0.184 0.224 0.747 | 1 |  |
| B3 | 0.727 0.720 0.262 | 1 |  |
| B4 | 0.386 0.559 0.747 | 1 |  |
| B5 | 0.704 0.051 0.256 | 1 |  |
| B6 | 0.102 0.891 0.743 | 1 |  |
| Pb1 | 0.807 0.090 0.071 | 1 |  |
| Pb2 | 0.296 0.524 0.936 | 1 |  |
| Pb3 | 0.796 0.422 0.073 | 1 |  |
| Pb4 | 0.294 0.857 0.934 | 1 |  |
| Pb5 | 0.799 0.756 0.072 | 1 |  |
| Pb6 | 0.304 0.189 0.934 | 1 |  |
| Br1 | 0.303 0.284 0.820 | 1 |  |
| Br2 | 0.292 0.124 0.723 | 1 |  |
| Br3 | 0.863 0.939 0.696 | 1 |  |
| Br4 | 0.778 0.459 0.861 | 1 |  |
| Br5 | 0.945 0.114 0.564 | 1 |  |
| Br6 | 0.815 0.153 0.283 | 1 |  |
| Br7 | 0.816 0.329 0.190 | 1 |  |
| Br8 | 0.474 0.000 0.303 | 1 |  |
| Br9 | 0.327 0.157 0.146 | 1 |  |
| Br10 | 0.823 0.231 0.035 | 1 |  |
| Br11 | 0.625 0.950 0.441 | 1 |  |
| Br12 | 0.308 0.951 0.566 | 1 |  |
| Br13 | 0.278 0.117 0.441 | 1 |  |
| Br14 | 0.278 0.383 0.972 | 1 |  |
| Br15 | 0.265 0.618 0.819 | 1 |  |
| Br16 | 0.287 0.456 0.726 | 1 |  |
| Br17 | 0.954 0.269 0.697 | 1 |  |
| Br18 | 0.775 0.791 0.858 | 1 |  |
| Br19 | 0.287 0.449 0.565 | 1 |  |
| Br20 | 0.859 0.491 0.285 | 1 |  |
| Br21 | 0.828 0.661 0.189 | 1 |  |
| Br22 | 0.179 0.345 0.314 | 1 |  |
| Br23 | 0.314 0.487 0.148 | 1 |  |
| Br24 | 0.816 0.564 0.037 | 1 |  |
| Br25 | 0.949 0.282 0.441 | 1 |  |
| Br26 | 0.597 0.281 0.564 | 1 |  |
| Br27 | 0.657 0.454 0.444 | 1 |  |
| Br28 | 0.278 0.716 0.971 | 1 |  |
| Br29 | 0.257 0.949 0.815 | 1 |  |
| Br30 | 0.188 0.790 0.718 | 1 |  |
| Br31 | 0.604 0.606 0.697 | 1 |  |
| Br32 | 0.785 0.123 0.859 | 1 |  |
| Br33 | 0.628 0.782 0.564 | 1 |  |
| Br34 | 0.859 0.821 0.286 | 1 |  |
| Br35 | 0.826 0.996 0.184 | 1 |  |
| Br36 | 0.491 0.674 0.312 | 1 |  |
| Br37 | 0.318 0.821 0.147 | 1 |  |
| Br38 | 0.816 0.897 0.034 | 1 |  |
| Br39 | 0.302 0.617 0.441 | 1 |  |
| Br40 | 0.984 0.620 0.567 | 1 |  |
| Br41 | 0.990 0.787 0.443 | 1 |  |
| Br42 | 0.289 0.048 0.970 | 1 |  |
| void 1 | 0.770 0.958 0.901 | 1 | 2.96 |
| void 2 | 0.317 0.659 0.106 | 1 | 2.94 |
| void 3 | 0.776 0.621 0.902 | 1 | 2.93 |
| void 4 | 0.311 0.326 0.106 | 1 | 2.93 |
| void 5 | 0.315 0.993 0.101 | 1 | 2.92 |
| void 6 | 0.803 0.282 0.903 | 1 | 2.91 |
| void 7 | 0.771 0.422 0.642 | 1 | 2.9 |
| void 8 | 0.432 0.239 0.365 | 1 | 2.82 |

Every vacancy, interstitial and antisite was first relaxed, shaken and neutral, in the potential PET-MAD, with the far atoms held, and the lowest site of each kind went on to DFT. Cations and anions were put on one another's sites only where their electronegativities are close. Such a potential knows no charge states, so a charged defect may prefer another site. The table gives the energy that it returned for each, in eV, with a star where the relaxation hadn't ended. The perfect supercell's was −410.534.

| Defect | Sites | Chosen |
|---|---|---|
| Cu vacancy | Cu1 −404.769; Cu2 −404.762; Cu3 −404.758; Cu4 −404.775; Cu5 −404.783; Cu6 −404.756 | Cu5 |
| Cu interstitial | void 1 −414.013; void 2 −413.738; void 3 −414.038*; void 4 −413.833; void 5 −413.651; void 6 −413.864; void 7 −414.972*; void 8 −414.974* | void 8 |
| Cu-on-B antisite | B1 −405.823; B2 −405.877; B3 −405.951; B4 −405.889; B5 −405.873; B6 −405.880 | B3 |
| Cu-on-Pb antisite | Pb1 −408.662; Pb2 −408.666; Pb3 −408.652; Pb4 −408.665; Pb5 −408.663; Pb6 −408.669 | Pb6 |
| B vacancy | B1 −400.347; B2 −400.541; B3 −400.452; B4 −400.596*; B5 −400.412; B6 −400.587 | B4 |
| B interstitial | void 1 −413.493; void 2 −413.960; void 3 −413.533; void 4 −413.973*; void 5 −413.996; void 6 −413.526; void 7 −417.155*; void 8 −413.773* | void 7 |
| B-on-Cu antisite | Cu1 −411.215*; Cu2 −411.196*; Cu3 −412.828*; Cu4 −412.551*; Cu5 −412.723*; Cu6 −413.031* | Cu6 |
| B-on-Pb antisite | Pb1 −411.026; Pb2 −411.041; Pb3 −411.024; Pb4 −411.029; Pb5 −411.009*; Pb6 −411.025 | Pb2 |
| Pb vacancy | Pb1 −402.707; Pb2 −402.676; Pb3 −402.690; Pb4 −402.685; Pb5 −402.693; Pb6 −402.696 | Pb1 |
| Pb interstitial | void 1 −414.019; void 2 −414.063; void 3 −414.055; void 4 −414.053; void 5 −414.005; void 6 −414.008; void 7 −415.698; void 8 −415.451 | void 7 |
| Pb-on-Cu antisite | Cu1 −411.137; Cu2 −411.196; Cu3 −411.182*; Cu4 −411.099; Cu5 −411.074; Cu6 −411.111 | Cu2 |
| Pb-on-B antisite | B1 −407.537*; B2 −407.487; B3 −407.586*; B4 −407.326*; B5 −407.452; B6 −407.553 | B3 |
| Br vacancy | Br1 −407.142; Br2 −405.812; Br3 −405.941*; Br4 −407.122; Br5 −407.975*; Br6 −405.775; Br7 −406.952*; Br8 −407.087*; Br9 −407.087; Br10 −406.934; Br11 −407.944; Br12 −407.952; Br13 −408.014; Br14 −406.960; Br15 −407.107; Br16 −405.880; Br17 −406.991*; Br18 −407.082; Br19 −407.996*; Br20 −406.344*; Br21 −407.153*; Br22 −405.888*; Br23 −407.096; Br24 −406.945; Br25 −408.029; Br26 −407.991; Br27 −407.953; Br28 −406.945; Br29 −406.100*; Br30 −405.843*; Br31 −407.015*; Br32 −407.063; Br33 −407.957; Br34 −405.841*; Br35 −406.727*; Br36 −405.880; Br37 −407.046; Br38 −406.939; Br39 −407.953; Br40 −407.960; Br41 −407.929; Br42 −406.940 | Br25 |
| Br interstitial | void 1 −411.408; void 2 −411.450; void 3 −411.418; void 4 −411.399; void 5 −411.387; void 6 −411.397*; void 7 −411.429; void 8 −411.415 | void 2 |

Together these 128 relaxations took 8 min of wall time on 60 CPU cores.

### How a charged supercell is read

A charged supercell has a neutralising background, and its charge meets its own images. The correction is that of Kumagai and Oba: the energy of a point charge's lattice in the permittivity above is taken away, and so is q times the constant by which the potential at the far atoms differs from that point charge's. The scatter about that constant, to which strain, shifted layers and any carrier held far from the defect also add, goes into the error bar. One thing is added to their method. A host atom whose potential misses the far atoms' median by over 1.5 V, and five times their median miss, has usually changed its charge or its bonds. So it and its nearest neighbours aren't counted among the far atoms.

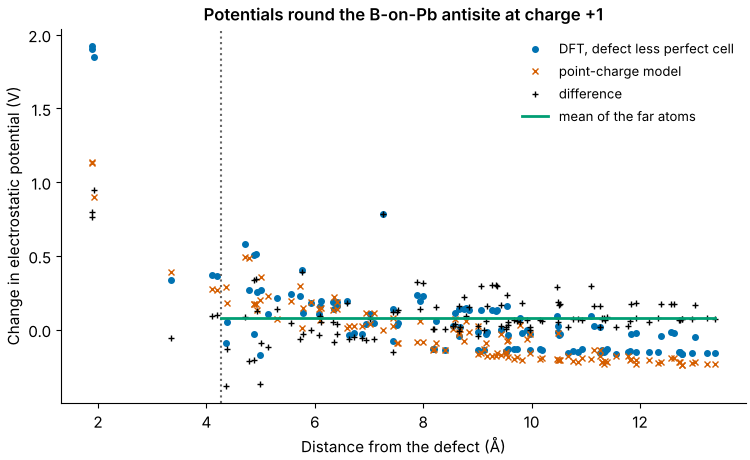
The change in potential at each atom round the B-on-Pb antisite at charge +1, against that of a screened point charge. Beyond the dotted line, at 4.27 Å, the difference averages 0.079 V and scatters by 0.145 V.

Each defect's orbitals are measured from the perfect supercell's highest filled level, −0.194 eV, after aligning the two cells' mean potentials. Those well inside its gap, which ends at 1.17 eV on this scale, are listed, with the last filled and first empty ones. That highest level isn't E_v, since the supercell's one k-point misses the true band edges. In the same functional those lie at 0.05 and 1.14 eV on this scale. Atoms are numbered as in each supercell.

An orbital spans 1/Σw² atoms, where w are its shares in the atoms' spheres. The perfect supercell's highest filled and lowest empty orbitals span 28.9 and 17.3. A carrier counts as gone to a band if its orbital spans over 40% as many atoms as that band's, and lies no more than 0.35 eV into the gap from it. If the orbital closely resembles the band's own, twice that depth is allowed. An orbital that spans at most 12 atoms, and is centred within 3.2 Å of the defect, always counts as the defect's own. So does one that is mostly on a single ion, or whose band's edge is itself a level of single ions.

### The defects, one by one

Each energy's error bar adds these in quadrature, in this order: its change with the second sampling of k, the charge times the scatter of the far atoms' potentials, and the energy that the optimiser still expected to gain, or that of the last three steps where a large force was left. The sum goes up to the next 0.01 eV, unless it's within 0.003 eV of the one below, and is never under 0.01 eV. In VASP's lines F is the free energy and E0 the energy without smearing, which is the one used, and the count of steps starts again whenever the program did. Each defect's first charges were guessed from its ions' nominal charges or valence electrons, and go up to three steps towards neutral or just past it. The cheaper defects at least got a further charge where the last was stable and wouldn't repel another carrier, or lost a carrier to a band, and some a second start where two charges had relaxed to different structures. Where a cation can lose or gain a lone pair, a charge two away from the nominal one was also started that way, though its carriers may have ended elsewhere, as its orbitals show. A transition level's error bar is found in the same way, from the difference of its two states' changes with k and from their other parts, over the change of charge.

The nominal charges, +2 for Cu, +3 for B, +2 for Pb and −1 for Br, balance the formula and choose the charges and dopants that are tried. They needn't be the ions' real ones.

#### The Cu vacancy, on site Cu5

##### Charge +1

VASP printed this energy after each step of the relaxation, in eV, and then these last iterations.

```
   1 F= -.20351915E+04 E0= -.20351827E+04  d E =-.177412E-01  mag=     5.1334
   1 F= -.20357594E+04 E0= -.20357556E+04  d E =-.769179E-02  mag=     4.6621
   1 F= -.20358043E+04 E0= -.20357983E+04  d E =-.118538E-01  mag=     4.0411
   1 F= -.20358196E+04 E0= -.20358128E+04  d E =-.135567E-01  mag=     4.1791
   1 F= -.20358334E+04 E0= -.20358272E+04  d E =-.122834E-01  mag=     4.0966
   1 F= -.20358379E+04 E0= -.20358318E+04  d E =-.121795E-01  mag=     4.0593
   1 F= -.20358419E+04 E0= -.20358357E+04  d E =-.123900E-01  mag=     4.0290
   1 F= -.20358450E+04 E0= -.20358389E+04  d E =-.123301E-01  mag=     4.0278

       N       E                     dE             d eps       ncg     rms          rms(c)
...
DAV:  10    -0.203584775707E+04    0.40697E-02   -0.28921E-02  2728   0.393E-01    0.356E-01
DAV:  11    -0.203584828504E+04   -0.52796E-03   -0.84966E-03  2496   0.265E-01    0.278E-01
DAV:  12    -0.203584703415E+04    0.12509E-02   -0.39632E-03  1784   0.182E-01    0.283E-01
DAV:  13    -0.203584508068E+04    0.19535E-02   -0.58554E-03  2552   0.221E-01    0.199E-01
DAV:  14    -0.203584500576E+04    0.74922E-04   -0.31701E-03  2432   0.129E-01    0.145E-01
DAV:  15    -0.203584503273E+04   -0.26967E-04   -0.58142E-04  1120   0.722E-02
   1 F= -.20358450E+04 E0= -.20358389E+04  d E =-.123301E-01  mag=     4.0278

  free  energy   TOTEN  =     -2035.84503273 eV
  energy  without entropy=    -2035.83270265  energy(sigma->0) =    -2035.83886769
```

It started from the perfect crystal's positions, with the bonds round one or two ions bent to hold the extra charge, slightly shaken. In 8 steps F fell by 0.65 eV, E0 ended at −2035.8389 eV, and the largest force ended at 0.026 eV/Å. The cell's moment is 4.03 μB, against 4.00 without the defect. The relaxation and the second sampling of k took 211 min of wall time on 16 CPU cores.

Its atoms are B 1 to 12, Cu 13 to 23, Br 24 to 107 and Pb 108 to 119. These are the relaxed atoms nearest to the defect, and any others that moved far, with the moments that VASP found in their spheres.

| Atom | From the defect (Å) | Offset x, y, z (Å) | Moved (Å) | Moment (μB) |
|---|---|---|---|---|
| Br62 | 2.19 | −0.12 1.79 −1.25 | 0.28 | −0.28 |
| Br105 | 2.21 | −1.37 1.20 1.25 | 0.25 | −0.28 |
| Br42 | 2.43 | 0.04 −1.98 1.41 | 0.12 | −0.07 |
| Br50 | 2.43 | 1.62 −1.22 −1.33 | 0.11 | −0.06 |
| Br92 | 3.36 | −2.78 −1.20 −1.45 | 0.13 | −0.18 |
| Cu16 | 3.43 | 1.49 −3.08 0.01 | 0.02 | 0.16 |
| Br63 | 3.50 | 2.89 1.27 1.52 | 0.13 | 0.01 |
| Cu23 | 3.53 | −1.55 3.17 0.00 | 0.06 | 0.38 |
| Cu21 | 4.12 | −2.74 −3.07 0.02 | 0.06 | −0.50 |
| Cu17 | 4.18 | 2.78 3.13 0.03 | 0.02 | 0.50 |
| Cu22 | 4.23 | 4.23 −0.03 −0.02 | 0.06 | −0.51 |
| Br54 | 4.64 | 1.11 0.26 4.49 | 0.07 | 0.00 |
| Br56 | 4.67 | 1.20 4.27 1.45 | 0.02 | 0.18 |
| Br90 | 4.73 | −1.28 −4.31 −1.46 | 0.02 | 0.01 |

VASP's levels round the last filled one were these, in eV.

```
 spin component 1
 k-point     1 :       0.2300   -0.0220    0.0000
  band No.  band energies     occupation
    453      -0.3032      1.00000
    454      -0.2834      0.99999
    455      -0.2723      0.99976
    456      -0.2557      0.98977
    457      -0.2493      0.96886
    458      -0.2294      0.67683
    459      -0.2185      0.37788
    460       0.0935      0.00000
    461       0.2715      0.00000
    462       1.1610      0.00000
    463       1.2437      0.00000
    464       3.1244      0.00000
 spin component 2
 k-point     1 :       0.2300   -0.0220    0.0000
  band No.  band energies     occupation
    449      -0.3244      1.00000
    450      -0.3223      1.00000
    451      -0.3023      1.00000
    452      -0.2846      0.99999
    453      -0.2694      0.99949
    454      -0.2546      0.98742
    455       0.2697      0.00000
    456       0.6099      0.00000
    457       0.6958      0.00000
    458       0.8539      0.00000
    459       0.8918      0.00000
    460       0.9098      0.00000
```

The mean potential at the atoms differs from the perfect cell's so that +0.081 eV is added to each, and the perfect cell's highest filled level, −0.194 eV, is taken away. The shares are from VASP's projections on the atoms.

| Spin | Band | Level (eV) | Filling | Atoms spanned | Largest shares |
|---|---|---|---|---|---|
| up | 458 | 0.05 | 0.68 | 44.7 | Br46 4%, Br83 4%, Br88 4% |
| up | 459 | 0.06 | 0.38 | 13.8 | Br42 18%, Br50 16%, Cu16 5% |
| up | 460 | 0.37 | 0.00 | 8.8 | Cu16 20%, Br42 14%, Br50 14% |
| up | 461 | 0.55 | 0.00 | 3 | Br105 40%, Br62 40%, Cu23 7% |
| down | 454 | 0.02 | 0.99 | 35.9 | Br97 5%, Br32 5%, Br74 5% |
| down | 455 | 0.54 | 0.00 | 5.4 | Cu16 36%, Br42 13%, Br50 13% |
| down | 456 | 0.88 | 0.00 | 8.2 | Cu23 26%, Cu15 16%, Cu19 9% |
| down | 457 | 0.97 | 0.00 | 8.9 | Cu15 20%, Cu18 20%, Cu19 9% |

The orbital that holds the hole, or part of it, spans 44.7 atoms and lies near the valence band's edge, so the hole has gone to the band. From this start the defect doesn't localise that carrier, so this isn't counted as a charge state of its own. The carrier is taken as free, which leaves out any weaker binding.

##### Charge 0

VASP printed this energy after each step of the relaxation, in eV, and then these last iterations.

```
   1 F= -.20354639E+04 E0= -.20354639E+04  d E =-.201565E-18  mag=     5.0021
   1 F= -.20359955E+04 E0= -.20359955E+04  d E =-.203600E+04  mag=     5.0001
   2 F= -.20360216E+04 E0= -.20360216E+04  d E =-.203602E+04  mag=     4.9998
   3 F= -.20360263E+04 E0= -.20360263E+04  d E =-.203603E+04  mag=     4.9986
   4 F= -.20360274E+04 E0= -.20360274E+04  d E =-.203603E+04  mag=     4.9997
   5 F= -.20360313E+04 E0= -.20360313E+04  d E =-.203603E+04  mag=     4.9992
   6 F= -.20360108E+04 E0= -.20360108E+04  d E =-.203601E+04  mag=     5.0005
   7 F= -.20360328E+04 E0= -.20360328E+04  d E =-.203603E+04  mag=     4.9998
   8 F= -.20360339E+04 E0= -.20360339E+04  d E =-.203603E+04  mag=     4.9995
   9 F= -.20360034E+04 E0= -.20360034E+04  d E =-.203600E+04  mag=     5.0004
  10 F= -.20360331E+04 E0= -.20360331E+04  d E =-.203603E+04  mag=     5.0004
  11 F= -.20360346E+04 E0= -.20360346E+04  d E =-.203603E+04  mag=     5.0001
  12 F= -.20360333E+04 E0= -.20360333E+04  d E =-.203603E+04  mag=     5.0006
   1 F= -.20360344E+04 E0= -.20360344E+04  d E =-.501180E-21  mag=     5.0000

       N       E                     dE             d eps       ncg     rms          rms(c)
...
DAV:   5    -0.203604096776E+04   -0.10140E-01   -0.13622E-01  2624   0.780E-01    0.767E-01
DAV:   6    -0.203603925071E+04    0.17171E-02   -0.10536E-02  2448   0.397E-01    0.468E-01
DAV:   7    -0.203603663080E+04    0.26199E-02   -0.33907E-03  2336   0.233E-01    0.347E-01
DAV:   8    -0.203603474624E+04    0.18846E-02   -0.34286E-03  2472   0.230E-01    0.106E-01
DAV:   9    -0.203603448145E+04    0.26478E-03   -0.34085E-03  2320   0.132E-01    0.918E-02
DAV:  10    -0.203603438912E+04    0.92332E-04   -0.37847E-04  1056   0.617E-02
   1 F= -.20360344E+04 E0= -.20360344E+04  d E =-.501180E-21  mag=     5.0000

  free  energy   TOTEN  =     -2036.03438912 eV
  energy  without entropy=    -2036.03438912  energy(sigma->0) =    -2036.03438912
```

It has 2 holes more than the nominal charges would give. It started from PET-MAD's structure, with the bonds round one or two ions bent to hold the extra charge, slightly shaken. In 14 steps F fell by 0.57 eV, E0 ended at −2036.0344 eV, and the largest force ended at 0.059 eV/Å. The cell's moment is 5.00 μB, against 4.00 without the defect. The relaxation and the second sampling of k took 128 min of wall time on 16 CPU cores.

Its atoms are B 1 to 12, Cu 13 to 23, Br 24 to 107 and Pb 108 to 119. These are the relaxed atoms nearest to the defect, and any others that moved far, with the moments that VASP found in their spheres.

| Atom | From the defect (Å) | Offset x, y, z (Å) | Moved (Å) | Moment (μB) |
|---|---|---|---|---|
| Br62 | 2.39 | 0.03 2.02 −1.27 | 0.21 | 0.03 |
| Br42 | 2.43 | −0.08 −2.03 1.33 | 0.15 | 0.04 |
| Br50 | 2.48 | 1.72 −1.23 −1.30 | 0.18 | 0.04 |
| Br105 | 2.53 | −1.62 1.30 1.44 | 0.16 | 0.03 |
| Br92 | 3.30 | −2.74 −1.15 −1.44 | 0.07 | −0.18 |
| Cu16 | 3.42 | 1.46 −3.10 0.00 | 0.02 | 0.02 |
| Br63 | 3.43 | 2.82 1.24 1.51 | 0.06 | 0.01 |
| Cu23 | 3.45 | −1.49 3.12 0.06 | 0.06 | 0.01 |
| Cu17 | 3.95 | 2.54 3.02 −0.07 | 0.27 | 0.52 |
| Cu21 | 3.97 | −2.60 −3.00 0.07 | 0.23 | −0.51 |
| Cu22 | 4.21 | 4.21 −0.02 −0.01 | 0.07 | −0.51 |
| Br54 | 4.63 | 1.08 0.22 4.50 | 0.08 | 0.00 |
| Br104 | 4.66 | 3.99 1.81 −1.58 | 0.33 | 0.01 |
| Br56 | 4.72 | 1.21 4.30 1.50 | 0.09 | 0.18 |

VASP's levels round the last filled one were these, in eV.

```
 spin component 1
 k-point     1 :       0.2300   -0.0220    0.0000
  band No.  band energies     occupation
    454      -0.2957      1.00000
    455      -0.2783      1.00000
    456      -0.2599      1.00000
    457      -0.2367      1.00000
    458      -0.2116      1.00000
    459      -0.1894      1.00000
    460       0.1264      0.00000
    461       0.3973      0.00000
    462       1.2111      0.00000
    463       1.3506      0.00000
    464       3.1053      0.00000
    465       3.1279      0.00000
 spin component 2
 k-point     1 :       0.2300   -0.0220    0.0000
  band No.  band energies     occupation
    449      -0.3061      1.00000
    450      -0.2831      1.00000
    451      -0.2753      1.00000
    452      -0.2593      1.00000
    453      -0.2376      1.00000
    454      -0.2198      1.00000
    455       0.1949      0.00000
    456       0.3443      0.00000
    457       0.7569      0.00000
    458       0.8117      0.00000
    459       0.9159      0.00000
    460       0.9298      0.00000
```

The mean potential at the atoms differs from the perfect cell's so that +0.066 eV is added to each, and the perfect cell's highest filled level, −0.194 eV, is taken away. The shares are from VASP's projections on the atoms.

| Spin | Band | Level (eV) | Filling | Atoms spanned | Largest shares |
|---|---|---|---|---|---|
| up | 459 | 0.07 | 1.00 | 9.5 | Br105 17%, Br42 16%, Br50 15% |
| up | 460 | 0.39 | 0.00 | 9.3 | Cu16 19%, Cu23 16%, Br50 9% |
| up | 461 | 0.66 | 0.00 | 10 | Cu23 18%, Cu16 14%, Br105 11% |
| down | 454 | 0.04 | 1.00 | 12.5 | Cu22 14%, Br63 13%, Br104 12% |
| down | 455 | 0.46 | 0.00 | 9.7 | Cu23 17%, Cu16 16%, Br105 10% |
| down | 456 | 0.60 | 0.00 | 9.9 | Cu16 18%, Cu23 16%, Br50 9% |
| down | 457 | 1.02 | 0.00 | 5.7 | Cu18 29%, Cu15 26%, Br98 5% |

E_defect − E_perfect = −2036.0344 − (−2048.2926) = 12.258 eV.

With the second sampling of k the same atoms gave this.

```
   1 F= -.20364884E+04 E0= -.20364884E+04  d E =-.340559E-17  mag=     5.0000
```

There the difference is −2036.4884 − (−2048.7644) = 12.276 eV. The error bar is √(0.018² + 0.006²), which is rounded to 0.02 eV.

Against the pure elements, with E_F = 0, E_f = 12.258 + (−9.486) = 2.77 ± 0.02 eV. It becomes 2.77 + (−1.42) = 1.36 eV when Br-rich and 2.77 + (−0.30) = 2.47 eV when Br-poor.

Another start, started with one Pb oxidised by two, ended at nearly the same energy, in 380 min of wall time on 16 CPU cores.

```
1 F= -.20360312E+04 E0= -.20360312E+04  d E =-.181267E-19  mag=     3.0000
```

##### Charge −1

VASP printed this energy after each step of the relaxation, in eV, and then these last iterations.

```
   1 F= -.20354676E+04 E0= -.20354676E+04  d E =-.291663E-14  mag=     4.0018
   1 F= -.20357089E+04 E0= -.20357089E+04  d E =-.203571E+04  mag=     4.0009
   2 F= -.20357278E+04 E0= -.20357278E+04  d E =-.203573E+04  mag=     4.0002
   3 F= -.20357749E+04 E0= -.20357749E+04  d E =-.203577E+04  mag=     4.0000
   4 F= -.20357933E+04 E0= -.20357933E+04  d E =-.203579E+04  mag=     3.9999
   5 F= -.20358123E+04 E0= -.20358123E+04  d E =-.203581E+04  mag=     3.9999
   6 F= -.20357177E+04 E0= -.20357177E+04  d E =-.203572E+04  mag=     4.0002
   7 F= -.20358224E+04 E0= -.20358224E+04  d E =-.203582E+04  mag=     4.0001
   8 F= -.20358294E+04 E0= -.20358294E+04  d E =-.203583E+04  mag=     4.0000
   9 F= -.20358325E+04 E0= -.20358325E+04  d E =-.203583E+04  mag=     4.0001
  10 F= -.20356779E+04 E0= -.20356779E+04  d E =-.203568E+04  mag=     3.9999
  11 F= -.20358331E+04 E0= -.20358331E+04  d E =-.203583E+04  mag=     4.0000
  12 F= -.20358353E+04 E0= -.20358353E+04  d E =-.203584E+04  mag=     4.0000
  13 F= -.20358342E+04 E0= -.20358342E+04  d E =-.203583E+04  mag=     3.9999
  14 F= -.20358286E+04 E0= -.20358286E+04  d E =-.203583E+04  mag=     3.9999
  15 F= -.20358320E+04 E0= -.20358320E+04  d E =-.203583E+04  mag=     4.0001
   1 F= -.20358321E+04 E0= -.20358321E+04  d E =-.102839E-16  mag=     4.0000

       N       E                     dE             d eps       ncg     rms          rms(c)
DAV:   1    -0.203583208865E+04   -0.20358E+04   -0.95878E-04  1184   0.268E-01    0.607E-02
DAV:   2    -0.203583212078E+04   -0.32129E-04   -0.11177E-03  1488   0.160E-01    0.330E-02
DAV:   3    -0.203583210284E+04    0.17935E-04   -0.24529E-04   992   0.450E-02    0.264E-02
DAV:   4    -0.203583207969E+04    0.23154E-04   -0.10681E-04   992   0.375E-02
   1 F= -.20358321E+04 E0= -.20358321E+04  d E =-.102839E-16  mag=     4.0000

  free  energy   TOTEN  =     -2035.83207969 eV
  energy  without entropy=    -2035.83207969  energy(sigma->0) =    -2035.83207969
```

It has 1 hole more than the nominal charges would give. It started from the perfect crystal's positions, with the bonds round one or two ions bent to hold the extra charge, slightly shaken. In 17 steps F fell by 0.36 eV, E0 ended at −2035.8321 eV, and the largest force ended at 0.083 eV/Å. The cell's moment is 4.00 μB, against 4.00 without the defect. The relaxation and the second sampling of k took 189 min of wall time on 16 CPU cores.

Its atoms are B 1 to 12, Cu 13 to 23, Br 24 to 107 and Pb 108 to 119. These are the relaxed atoms nearest to the defect, and any others that moved far, with the moments that VASP found in their spheres.

| Atom | From the defect (Å) | Offset x, y, z (Å) | Moved (Å) | Moment (μB) |
|---|---|---|---|---|
| Br42 | 2.42 | −0.26 −1.98 1.38 | 0.22 | −0.22 |
| Br50 | 2.44 | 1.71 −1.11 −1.34 | 0.13 | −0.22 |
| Br62 | 2.46 | 0.18 2.04 −1.37 | 0.23 | 0.04 |
| Br105 | 2.51 | −1.63 1.25 1.44 | 0.14 | −0.01 |
| Cu16 | 3.32 | 1.39 −3.01 0.01 | 0.12 | −0.50 |
| Br92 | 3.34 | −2.77 −1.16 −1.46 | 0.11 | −0.18 |
| Cu23 | 3.41 | −1.43 3.10 0.03 | 0.08 | 0.42 |
| Br63 | 3.42 | 2.82 1.25 1.49 | 0.05 | 0.01 |
| Cu17 | 3.89 | 2.48 3.00 −0.13 | 0.36 | 0.53 |
| Cu21 | 3.90 | −2.55 −2.94 0.13 | 0.32 | −0.52 |
| Cu22 | 4.15 | 4.15 −0.04 −0.08 | 0.16 | −0.52 |
| Br54 | 4.64 | 1.11 0.18 4.50 | 0.08 | 0.00 |
| Br56 | 4.70 | 1.19 4.30 1.47 | 0.05 | 0.18 |
| Br90 | 4.71 | −1.27 −4.29 −1.47 | 0.02 | 0.02 |

VASP's levels round the last filled one were these, in eV.

```
 spin component 1
 k-point     1 :       0.2300   -0.0220    0.0000
  band No.  band energies     occupation
    454      -0.0518      1.00000
    455       0.0445      1.00000
    456       0.0875      1.00000
    457       0.1341      1.00000
    458       0.2336      1.00000
    459       0.3155      1.00000
    460       0.6404      0.00000
    461       1.5826      0.00000
    462       1.7610      0.00000
    463       1.7990      0.00000
    464       2.8606      0.00000
    465       2.8846      0.00000
 spin component 2
 k-point     1 :       0.2300   -0.0220    0.0000
  band No.  band energies     occupation
    450      -0.1032      1.00000
    451      -0.0245      1.00000
    452      -0.0022      1.00000
    453       0.1063      1.00000
    454       0.1510      1.00000
    455       0.2700      1.00000
    456       1.1479      0.00000
    457       1.1877      0.00000
    458       1.2208      0.00000
    459       1.2563      0.00000
    460       1.4294      0.00000
    461       1.4833      0.00000
```

The mean potential at the atoms differs from the perfect cell's so that +0.024 eV is added to each, and the perfect cell's highest filled level, −0.194 eV, is taken away. The shares are from VASP's projections on the atoms.

| Spin | Band | Level (eV) | Filling | Atoms spanned | Largest shares |
|---|---|---|---|---|---|
| up | 454 | 0.17 | 1.00 | 11.6 | Br42 15%, Br50 14%, Br92 13% |
| up | 455 | 0.26 | 1.00 | 9.8 | Br50 23%, Br42 15%, Cu22 8% |
| up | 456 | 0.31 | 1.00 | 15.3 | Br42 17%, Br62 12%, Br50 10% |
| up | 457 | 0.35 | 1.00 | 18.5 | Br63 10%, Br56 9%, Br104 9% |
| up | 458 | 0.45 | 1.00 | 5.6 | Br105 30%, Br50 26%, Br42 9% |
| up | 459 | 0.53 | 1.00 | 6.5 | Br105 23%, Br62 23%, Cu23 17% |
| up | 460 | 0.86 | 0.00 | 8.7 | Br105 18%, Br42 16%, Br50 16% |
| down | 450 | 0.12 | 1.00 | 8.3 | Br62 27%, Cu17 13%, Br63 10% |
| down | 451 | 0.19 | 1.00 | 12.1 | Br84 12%, Br92 12%, Cu21 11% |
| down | 452 | 0.22 | 1.00 | 12.8 | Br62 14%, Br92 11%, Br105 10% |
| down | 453 | 0.32 | 1.00 | 8.1 | Br105 19%, Br50 18%, Br42 17% |
| down | 454 | 0.37 | 1.00 | 7.4 | Cu22 19%, Br63 18%, Br104 16% |
| down | 455 | 0.49 | 1.00 | 9 | Br50 16%, Cu16 15%, Br42 12% |
| down | 456 | 1.37 | 0.00 | 3.1 | Cu19 54%, Br28 9%, Br78 9% |

VASP's potentials at the atoms were these, in eV.

```
       1 -34.9240       2 -35.0833       3 -34.9726       4 -34.8974       5 -35.0989
       6 -35.0465       7 -34.9272       8 -35.0953       9 -35.0188      10 -34.9093
      11 -35.1069      12 -35.0555      13 -75.7704      14 -75.8606      15 -75.7086
      16 -75.3688      17 -75.5132      18 -75.7401      19 -75.8810      20 -75.7460
      21 -75.4541      22 -75.3615      23 -75.4554      24 -69.9216      25 -69.7644
      26 -69.7632      27 -68.9338      28 -69.3817      29 -69.7468      30 -69.7686
      31 -69.8186      32 -68.9311      33 -69.2913      34 -69.3358      35 -69.3180
      36 -69.3418      37 -69.2479      38 -69.7589      39 -69.5644      40 -69.7906
      41 -68.9462      42 -68.5560      43 -69.5730      44 -69.7963      45 -69.6229
      46 -68.9042      47 -69.2796      48 -69.0607      49 -69.1507      50 -68.4436
      51 -69.3114      52 -69.8484      53 -69.6818      54 -69.5893      55 -68.9496
      56 -69.1146      57 -69.6715      58 -69.9245      59 -69.6598      60 -68.9387
      61 -69.2868      62 -68.4869      63 -68.7296      64 -69.1552      65 -69.2883
      66 -69.9254      67 -69.7719      68 -69.7567      69 -68.9275      70 -69.3369
      71 -69.7543      72 -69.7637      73 -69.8259      74 -68.9257      75 -69.2869
      76 -69.3963      77 -69.3927      78 -69.3685      79 -69.2530      80 -69.7685
      81 -69.5935      82 -69.7761      83 -68.9433      84 -68.9152      85 -69.5780
      86 -69.8187      87 -69.6094      88 -68.9077      89 -69.2808      90 -69.0667
      91 -69.0990      92 -68.7729      93 -69.3160      94 -69.8532      95 -69.6943
      96 -69.5999      97 -68.9497      98 -69.3092      99 -69.7078     100 -69.9285
     101 -69.7169     102 -68.9416     103 -69.2907     104 -68.9002     105 -68.4129
     106 -69.3554     107 -69.2901     108-102.6514     109-102.6371     110-102.6184
     111-102.6538     112-102.6715     113-102.6628     114-102.6455     115-102.6372
     116-102.6217     117-102.6587     118-102.6661     119-102.6643
```

The point-charge model gives +0.069 eV for the images. Beyond 4.27 Å the 108 far atoms' potentials differ from the model's by +0.054 V, with a scatter of 0.104 V. So E_corr = 0.069 − (−1)(0.054) = +0.123 eV.

E_defect − E_perfect = −2035.8321 − (−2048.2926) = 12.461 eV.

With the second sampling of k the same atoms gave this.

```
   1 F= -.20362980E+04 E0= -.20362980E+04  d E =-.102603E-16  mag=     4.0001
```

There the difference is −2036.2980 − (−2048.7644) = 12.466 eV. The error bar is √(0.006² + 0.104² + 0.009²), which is rounded to 0.11 eV.

Against the pure elements, with E_F = 0, E_f = 12.461 + (0.123) + (−9.486) + (−1)(−0.148) = 3.25 ± 0.11 eV. It becomes 3.25 + (−1.42) = 1.83 eV when Br-rich and 3.25 + (−0.30) = 2.95 eV when Br-poor.

##### Charge −2

VASP printed this energy after each step of the relaxation, in eV, and then these last iterations.

```
   1 F= -.20343905E+04 E0= -.20343901E+04  d E =-.844970E-03  mag=     5.0000
   1 F= -.20346296E+04 E0= -.20346296E+04  d E =-.203463E+04  mag=     5.0000
   2 F= -.20347101E+04 E0= -.20347101E+04  d E =-.203471E+04  mag=     5.0000
   3 F= -.20347986E+04 E0= -.20347986E+04  d E =-.203480E+04  mag=     5.0000
   4 F= -.20348467E+04 E0= -.20348467E+04  d E =-.203485E+04  mag=     5.0000
   5 F= -.20348715E+04 E0= -.20348715E+04  d E =-.203487E+04  mag=     5.0000
   6 F= -.20348879E+04 E0= -.20348879E+04  d E =-.203489E+04  mag=     5.0000
   7 F= -.20348988E+04 E0= -.20348988E+04  d E =-.203490E+04  mag=     5.0000
   8 F= -.20349031E+04 E0= -.20349031E+04  d E =-.203490E+04  mag=     5.0000
   9 F= -.20348899E+04 E0= -.20348899E+04  d E =-.203489E+04  mag=     5.0000
  10 F= -.20349090E+04 E0= -.20349090E+04  d E =-.203491E+04  mag=     5.0000
  11 F= -.20348814E+04 E0= -.20348814E+04  d E =-.203488E+04  mag=     5.0000
  12 F= -.20349136E+04 E0= -.20349136E+04  d E =-.203491E+04  mag=     5.0000
  13 F= -.20349133E+04 E0= -.20349133E+04  d E =-.203491E+04  mag=     5.0000
  14 F= -.20349174E+04 E0= -.20349174E+04  d E =-.203492E+04  mag=     5.0000
  15 F= -.20348774E+04 E0= -.20348774E+04  d E =-.203488E+04  mag=     5.0000
  16 F= -.20349170E+04 E0= -.20349170E+04  d E =-.203492E+04  mag=     5.0000
  17 F= -.20349183E+04 E0= -.20349183E+04  d E =-.203492E+04  mag=     5.0000
  18 F= -.20349174E+04 E0= -.20349174E+04  d E =-.203492E+04  mag=     5.0000
  19 F= -.20349185E+04 E0= -.20349185E+04  d E =-.203492E+04  mag=     5.0000
   1 F= -.20349185E+04 E0= -.20349185E+04  d E =-.142596E-13  mag=     5.0000

       N       E                     dE             d eps       ncg     rms          rms(c)
DAV:   1    -0.203491848148E+04   -0.20349E+04   -0.83840E-05  1040   0.125E-01    0.181E-02
DAV:   2    -0.203491849412E+04   -0.12648E-04   -0.18768E-04  1024   0.698E-02    0.964E-03
DAV:   3    -0.203491850280E+04   -0.86818E-05   -0.10878E-04   992   0.264E-02    0.128E-02
DAV:   4    -0.203491850967E+04   -0.68701E-05   -0.54921E-05   992   0.159E-02
   1 F= -.20349185E+04 E0= -.20349185E+04  d E =-.142596E-13  mag=     5.0000

  free  energy   TOTEN  =     -2034.91850967 eV
  energy  without entropy=    -2034.91850967  energy(sigma->0) =    -2034.91850967
```

At this charge every ion could keep its nominal one. It started from the perfect crystal's positions, slightly shaken. In 21 steps F fell by 0.53 eV, E0 ended at −2034.9185 eV, and the largest force ended at 0.056 eV/Å. The cell's moment is 5.00 μB, against 4.00 without the defect. The relaxation and the second sampling of k took 114 min of wall time on 16 CPU cores.

Its atoms are B 1 to 12, Cu 13 to 23, Br 24 to 107 and Pb 108 to 119. These are the relaxed atoms nearest to the defect, and any others that moved far, with the moments that VASP found in their spheres.

| Atom | From the defect (Å) | Offset x, y, z (Å) | Moved (Å) | Moment (μB) |
|---|---|---|---|---|
| Br62 | 2.48 | 0.20 2.06 −1.37 | 0.25 | 0.12 |
| Br42 | 2.49 | −0.27 −2.08 1.35 | 0.28 | −0.07 |
| Br50 | 2.56 | 1.82 −1.16 −1.37 | 0.22 | −0.08 |
| Br105 | 2.58 | −1.60 1.28 1.56 | 0.16 | 0.16 |
| Br92 | 3.29 | −2.73 −1.13 −1.45 | 0.07 | −0.17 |
| Cu16 | 3.36 | 1.41 −3.05 −0.02 | 0.08 | −0.49 |
| Br63 | 3.38 | 2.78 1.22 1.49 | 0.02 | 0.01 |
| Cu23 | 3.39 | −1.42 3.07 0.07 | 0.11 | 0.51 |
| Cu17 | 3.79 | 2.38 2.94 −0.16 | 0.47 | 0.54 |
| Cu21 | 3.82 | −2.48 −2.91 0.15 | 0.40 | −0.53 |
| Cu22 | 4.04 | 4.04 −0.10 −0.13 | 0.29 | −0.53 |
| Br54 | 4.59 | 1.06 0.14 4.46 | 0.15 | 0.00 |
| Br56 | 4.70 | 1.17 4.30 1.50 | 0.07 | 0.18 |
| Br90 | 4.75 | −1.29 −4.31 −1.51 | 0.06 | 0.03 |

VASP's levels round the last filled one were these, in eV.

```
 spin component 1
 k-point     1 :       0.2300   -0.0220    0.0000
  band No.  band energies     occupation
    455       0.6117      1.00000
    456       0.6762      1.00000
    457       0.7270      1.00000
    458       0.8936      1.00000
    459       0.9334      1.00000
    460       1.2086      1.00000
    461       1.9531      0.00000
    462       2.1658      0.00000
    463       2.3313      0.00000
    464       2.6040      0.00000
    465       2.6308      0.00000
    466       2.8906      0.00000
 spin component 2
 k-point     1 :       0.2300   -0.0220    0.0000
  band No.  band energies     occupation
    450       0.5369      1.00000
    451       0.5533      1.00000
    452       0.7196      1.00000
    453       0.8477      1.00000
    454       0.9080      1.00000
    455       1.0901      1.00000
    456       1.5527      0.00000
    457       1.6070      0.00000
    458       1.6483      0.00000
    459       1.8162      0.00000
    460       1.8476      0.00000
    461       2.0409      0.00000
```

The mean potential at the atoms differs from the perfect cell's so that −0.011 eV is added to each, and the perfect cell's highest filled level, −0.194 eV, is taken away. The shares are from VASP's projections on the atoms.

| Spin | Band | Level (eV) | Filling | Atoms spanned | Largest shares |
|---|---|---|---|---|---|
| up | 455 | 0.80 | 1.00 | 2.8 | Br105 59%, Br92 8%, Br42 6% |
| up | 456 | 0.86 | 1.00 | 9.3 | Br50 23%, Br42 15%, Cu22 11% |
| up | 457 | 0.91 | 1.00 | 10.2 | Br42 22%, Br50 14%, Br62 11% |
| up | 460 | 1.39 | 1.00 | 7.6 | Br105 26%, Br42 17%, Br50 12% |
| up | 461 | 2.14 | 0.00 | 2.5 | Cu21 60%, Br92 11%, Br84 10% |
| down | 450 | 0.72 | 1.00 | 11.3 | Br42 18%, Br62 17%, Br92 8% |
| down | 451 | 0.74 | 1.00 | 8.9 | Br50 25%, Br62 12%, Br42 10% |
| down | 452 | 0.90 | 1.00 | 2.3 | Br105 65%, Cu23 7%, Br63 6% |
| down | 453 | 1.03 | 1.00 | 4.7 | Br50 31%, Br42 28%, Cu16 17% |
| down | 455 | 1.27 | 1.00 | 3.1 | Br105 54%, Br42 15%, Cu18 6% |
| down | 456 | 1.74 | 0.00 | 3.2 | Cu14 53%, Br70 9%, Br36 8% |

VASP's potentials at the atoms were these, in eV.

```
       1 -35.0188       2 -35.2179       3 -35.0616       4 -34.9391       5 -35.2630
       6 -35.1181       7 -35.0314       8 -35.2252       9 -35.1182      10 -34.9608
      11 -35.2668      12 -35.1482      13 -75.3721      14 -75.5330      15 -75.1201
      16 -74.7335      17 -75.0598      18 -75.0019      19 -75.4035      20 -75.4016
      21 -75.0321      22 -74.9091      23 -74.6621      24 -70.1149      25 -69.8922
      26 -69.8258      27 -69.2004      28 -68.9260      29 -69.8967      30 -69.9385
      31 -69.9540      32 -69.2240      33 -69.5703      34 -68.9890      35 -68.9490
      36 -69.0002      37 -69.5101      38 -69.8775      39 -69.6058      40 -69.8858
      41 -69.2104      42 -67.6073      43 -69.6485      44 -69.9537      45 -69.6916
      46 -69.1755      47 -69.5142      48 -68.5460      49 -68.6792      50 -67.5377
      51 -69.5499      52 -69.9992      53 -69.7244      54 -69.5867      55 -69.2298
      56 -68.6790      57 -69.7677      58 -70.1449      59 -69.7076      60 -69.2089
      61 -69.5418      62 -67.6301      63 -68.2369      64 -68.7011      65 -69.5666
      66 -70.1143      67 -69.8915      68 -69.7969      69 -69.2036      70 -69.0072
      71 -69.9053      72 -69.9366      73 -69.9475      74 -69.2198      75 -69.5689
      76 -68.8693      77 -68.8267      78 -68.9027      79 -69.5127      80 -69.9046
      81 -69.6603      82 -69.8769      83 -69.2045      84 -68.4605      85 -69.6715
      86 -69.9767      87 -69.6690      88 -69.1781      89 -69.5184      90 -68.6720
      91 -68.7179      92 -68.3110      93 -69.5560      94 -70.0152      95 -69.7643
      96 -69.6056      97 -69.2256      98 -68.4226      99 -69.7989     100 -70.1478
     101 -69.7781     102 -69.2116     103 -69.5485     104 -68.4247     105 -67.2296
     106 -68.5981     107 -69.5669     108-102.9404     109-102.9025     110-102.8979
     111-102.9269     112-102.9329     113-102.9520     114-102.9372     115-102.9016
     116-102.9008     117-102.9290     118-102.9322     119-102.9531
```

The point-charge model gives +0.274 eV for the images. Beyond 4.27 Å the 108 far atoms' potentials differ from the model's by +0.034 V, with a scatter of 0.270 V. So E_corr = 0.274 − (−2)(0.034) = +0.342 eV.

E_defect − E_perfect = −2034.9185 − (−2048.2926) = 13.374 eV.

With the second sampling of k the same atoms gave this.

```
   1 F= -.20353908E+04 E0= -.20353908E+04  d E =-.173142E-15  mag=     5.0000
```

There the difference is −2035.3908 − (−2048.7644) = 13.374 eV. The error bar is √(0.001² + 0.540² + 0.006²), which is rounded to 0.54 eV.

Against the pure elements, with E_F = 0, E_f = 13.374 + (0.342) + (−9.486) + (−2)(−0.148) = 4.53 ± 0.54 eV. It becomes 4.53 + (−1.42) = 3.11 eV when Br-rich and 4.53 + (−0.30) = 4.23 eV when Br-poor.

##### Its transition levels

Its lowest states cross where E_F = (3.25 − (2.77))/1 = 0.47 eV, from 0 to −1.

#### The Cu interstitial, from void 8

##### Charge +2

VASP printed this energy after each step of the relaxation, in eV, and then these last iterations.

```
   1 F= -.20579733E+04 E0= -.20579684E+04  d E =-.992675E-02  mag=     5.0000
   1 F= -.20580906E+04 E0= -.20580860E+04  d E =-.205809E+04  mag=     5.0000
   2 F= -.20581166E+04 E0= -.20581123E+04  d E =-.205812E+04  mag=     5.0000
   3 F= -.20581267E+04 E0= -.20581223E+04  d E =-.205813E+04  mag=     5.0000
   4 F= -.20581316E+04 E0= -.20581273E+04  d E =-.205813E+04  mag=     5.0000
   5 F= -.20581365E+04 E0= -.20581323E+04  d E =-.205814E+04  mag=     5.0000
   6 F= -.20581355E+04 E0= -.20581314E+04  d E =-.205814E+04  mag=     5.0000
   7 F= -.20581384E+04 E0= -.20581343E+04  d E =-.205814E+04  mag=     5.0000
   8 F= -.20581128E+04 E0= -.20581085E+04  d E =-.205811E+04  mag=     5.0000
   9 F= -.20581386E+04 E0= -.20581345E+04  d E =-.205814E+04  mag=     5.0000
  10 F= -.20581389E+04 E0= -.20581347E+04  d E =-.205814E+04  mag=     5.0000
  11 F= -.20581122E+04 E0= -.20581080E+04  d E =-.205811E+04  mag=     5.0000
  12 F= -.20581370E+04 E0= -.20581328E+04  d E =-.205814E+04  mag=     5.0000
   1 F= -.20581387E+04 E0= -.20581346E+04  d E =-.833392E-02  mag=     5.0000

       N       E                     dE             d eps       ncg     rms          rms(c)
...
DAV:   5    -0.205814107651E+04    0.10234E-01   -0.62347E-02  2960   0.600E-01    0.581E-01
DAV:   6    -0.205813975756E+04    0.13189E-02   -0.27392E-02  2576   0.419E-01    0.320E-01
DAV:   7    -0.205814019442E+04   -0.43686E-03   -0.72756E-03  2368   0.218E-01    0.285E-01
DAV:   8    -0.205813974035E+04    0.45407E-03   -0.59460E-04  1248   0.154E-01    0.217E-01
DAV:   9    -0.205813887500E+04    0.86535E-03   -0.17034E-03  1936   0.177E-01    0.118E-01
DAV:  10    -0.205813874188E+04    0.13312E-03   -0.23737E-03  1968   0.143E-01
   1 F= -.20581387E+04 E0= -.20581346E+04  d E =-.833392E-02  mag=     5.0000

  free  energy   TOTEN  =     -2058.13874188 eV
  energy  without entropy=    -2058.13040796  energy(sigma->0) =    -2058.13457492
```

It started from PET-MAD's structure, slightly shaken. In 14 steps F fell by 0.17 eV, E0 ended at −2058.1346 eV, and the largest force ended at 0.039 eV/Å. The cell's moment is 5.00 μB, against 4.00 without the defect. The relaxation and the second sampling of k took 55 min of wall time on 16 CPU cores.

Its atoms are B 1 to 12, Cu 13 to 25, Br 26 to 109 and Pb 110 to 121. These are the relaxed atoms nearest to the defect, and any others that moved far, with the moments that VASP found in their spheres.

| Atom | From the defect (Å) | Offset x, y, z (Å) | Moved (Å) | Moment (μB) |
|---|---|---|---|---|
| Cu25 (the defect's) | 0.00 | 0.00 0.00 0.00 |  | 0.02 |
| Br38 | 2.42 | −0.68 −2.18 −0.80 | 0.24 | 0.17 |
| Br92 | 2.44 | −2.13 0.95 −0.71 | 0.12 | 0.01 |
| Br51 | 2.47 | 0.78 0.31 2.32 | 0.19 | 0.01 |
| Br50 | 2.48 | 2.18 0.96 −0.69 | 0.08 | 0.00 |
| Cu21 | 2.70 | −2.38 −1.11 0.65 | 0.39 | 0.48 |
| Cu16 | 2.73 | 0.96 2.37 0.97 | 0.34 | −0.48 |
| Cu15 | 2.82 | 2.50 −0.86 0.96 | 0.34 | 0.49 |
| Br44 | 4.13 | −0.82 3.36 2.25 | 0.01 | −0.18 |
| Cu14 | 4.15 | −0.45 −4.05 0.82 | 0.02 | 0.50 |
| Br72 | 4.16 | −2.02 −2.86 2.24 | 0.05 | 0.18 |
| Cu22 | 4.25 | −3.50 2.25 0.89 | 0.12 | −0.49 |
| Br30 | 4.29 | 2.29 −2.85 2.25 | 0.08 | 0.18 |
| Br52 | 4.30 | 0.86 4.18 −0.58 | 0.05 | −0.18 |

These pairs are much closer than any of their kind in the perfect crystal: Cu–Cu at 2.70 Å, Cu–Cu at 2.73 Å and Cu–Cu at 2.82 Å.

VASP's levels round the last filled one were these, in eV.

```
 spin component 1
 k-point     1 :       0.2300   -0.0220    0.0000
  band No.  band energies     occupation
    464      -0.2638      1.00000
    465      -0.2143      1.00000
    466      -0.1962      1.00000
    467      -0.1828      1.00000
    468      -0.1586      1.00000
    469      -0.1507      1.00000
    470       0.6038      0.00000
    471       0.6746      0.00000
    472       0.9978      0.00000
    473       1.0347      0.00000
    474       3.2575      0.00000
    475       3.2815      0.00000
 spin component 2
 k-point     1 :       0.2300   -0.0220    0.0000
  band No.  band energies     occupation
    459      -0.2668      1.00000
    460      -0.2467      1.00000
    461      -0.1705      1.00000
    462      -0.1477      0.99943
    463      -0.1339      0.98870
    464      -0.1139      0.80721
    465      -0.0900      0.20466
    466       0.4782      0.00000
    467       0.5216      0.00000
    468       0.8026      0.00000
    469       0.8569      0.00000
    470       1.1059      0.00000
```

The mean potential at the atoms differs from the perfect cell's so that −0.004 eV is added to each, and the perfect cell's highest filled level, −0.194 eV, is taken away. The shares are from VASP's projections on the atoms.

| Spin | Band | Level (eV) | Filling | Atoms spanned | Largest shares |
|---|---|---|---|---|---|
| up | 469 | 0.04 | 1.00 | 32.6 | Br76 6%, Br34 6%, Br99 6% |
| up | 470 | 0.79 | 0.00 | 2.9 | Cu16 55%, Br52 11%, Br44 11% |
| up | 471 | 0.87 | 0.00 | 2.9 | Cu22 56%, Br86 11%, Br94 10% |
| down | 464 | 0.08 | 0.81 | 28.4 | Br62 7%, Br104 7%, Br71 5% |
| down | 465 | 0.10 | 0.20 | 31.2 | Br48 7%, Br90 7%, Br85 5% |
| down | 466 | 0.67 | 0.00 | 3.1 | Cu21 54%, Br38 10%, Br72 10% |
| down | 467 | 0.71 | 0.00 | 3 | Cu15 55%, Br80 10%, Br30 10% |
| down | 468 | 0.99 | 0.00 | 3.4 | Cu14 52%, Br37 9%, Br36 8% |
| down | 469 | 1.05 | 0.00 | 3.3 | Cu20 51%, Cu24 10%, Br79 9% |

The defect, or an ion beside it, has taken one or more electrons from the host, each of which leaves a hole. The orbital that holds the hole, or part of it, spans 28.4 atoms and lies near the valence band's edge, so the hole has gone to the band. From this start the defect doesn't localise that carrier, so this isn't counted as a charge state of its own. The carrier is taken as free, which leaves out any weaker binding.

##### Charge +1

VASP printed this energy after each step of the relaxation, in eV, and then these last iterations.

```
   1 F= -.20575721E+04 E0= -.20575683E+04  d E =-.759353E-02  mag=     3.8924
   1 F= -.20580011E+04 E0= -.20580011E+04  d E =-.205800E+04  mag=     2.0742
   2 F= -.20580709E+04 E0= -.20580709E+04  d E =-.205807E+04  mag=     2.0350
   3 F= -.20580975E+04 E0= -.20580975E+04  d E =-.205810E+04  mag=     2.0466
   4 F= -.20581047E+04 E0= -.20581047E+04  d E =-.205810E+04  mag=     2.0289
   5 F= -.20581104E+04 E0= -.20581104E+04  d E =-.205811E+04  mag=     2.0227
   6 F= -.20581128E+04 E0= -.20581128E+04  d E =-.205811E+04  mag=     2.0091
   7 F= -.20581165E+04 E0= -.20581165E+04  d E =-.205812E+04  mag=     1.9913
   8 F= -.20581144E+04 E0= -.20581144E+04  d E =-.205811E+04  mag=     1.9973
   9 F= -.20581216E+04 E0= -.20581216E+04  d E =-.205812E+04  mag=     2.0012
  10 F= -.20581165E+04 E0= -.20581165E+04  d E =-.205812E+04  mag=     1.9987
  11 F= -.20581195E+04 E0= -.20581195E+04  d E =-.205812E+04  mag=     2.0011
  12 F= -.20581085E+04 E0= -.20581085E+04  d E =-.205811E+04  mag=     1.9992
  13 F= -.20581226E+04 E0= -.20581226E+04  d E =-.205812E+04  mag=     1.9994
  14 F= -.20581220E+04 E0= -.20581220E+04  d E =-.205812E+04  mag=     2.0006
  15 F= -.20581156E+04 E0= -.20581156E+04  d E =-.205812E+04  mag=     1.9971
  16 F= -.20581198E+04 E0= -.20581198E+04  d E =-.205812E+04  mag=     2.0006
   1 F= -.20581199E+04 E0= -.20581199E+04  d E =-.339728E-05  mag=     2.0000

       N       E                     dE             d eps       ncg     rms          rms(c)
DAV:   1    -0.205811982486E+04   -0.20581E+04   -0.35743E-04  1160   0.233E-01    0.290E-02
DAV:   2    -0.205811988089E+04   -0.56026E-04   -0.72336E-04  1336   0.107E-01    0.230E-02
DAV:   3    -0.205811988878E+04   -0.78981E-05   -0.20249E-04  1040   0.341E-02    0.243E-02
DAV:   4    -0.205811991041E+04   -0.21629E-04   -0.86366E-05  1040   0.295E-02
   1 F= -.20581199E+04 E0= -.20581199E+04  d E =-.339728E-05  mag=     2.0000

  free  energy   TOTEN  =     -2058.11991041 eV
  energy  without entropy=    -2058.11990702  energy(sigma->0) =    -2058.11990871
```

It has 1 electron more than the nominal charges would give. It started from PET-MAD's structure, with the bonds round one or two ions bent to hold the extra charge, slightly shaken. In 18 steps F fell by 0.55 eV, E0 ended at −2058.1199 eV, and the largest force ended at 0.057 eV/Å. The cell's moment is 2.00 μB, against 4.00 without the defect. The relaxation and the second sampling of k took 202 min of wall time on 16 CPU cores.

Its atoms are B 1 to 12, Cu 13 to 25, Br 26 to 109 and Pb 110 to 121. These are the relaxed atoms nearest to the defect, and any others that moved far, with the moments that VASP found in their spheres.

| Atom | From the defect (Å) | Offset x, y, z (Å) | Moved (Å) | Moment (μB) |
|---|---|---|---|---|
| Cu25 (the defect's) | 0.00 | 0.00 0.00 0.00 |  | −0.02 |
| Br38 | 2.42 | −0.67 −2.19 −0.78 | 0.23 | −0.03 |
| Br92 | 2.44 | −2.14 0.94 −0.72 | 0.14 | −0.15 |
| Br51 | 2.47 | 0.78 0.31 2.32 | 0.18 | 0.01 |
| Br50 | 2.48 | 2.19 0.95 −0.68 | 0.09 | 0.01 |
| Cu21 | 2.72 | −2.39 −1.11 0.66 | 0.41 | −0.48 |
| Cu16 | 2.75 | 0.97 2.37 0.99 | 0.36 | −0.47 |
| Cu15 | 2.80 | 2.48 −0.88 0.96 | 0.30 | 0.48 |
| Br44 | 4.12 | −0.83 3.35 2.25 | 0.01 | −0.18 |
| Cu14 | 4.14 | −0.41 −4.04 0.84 | 0.04 | 0.50 |
| Br72 | 4.16 | −2.02 −2.88 2.23 | 0.04 | −0.01 |
| Cu22 | 4.25 | −3.50 2.23 0.89 | 0.10 | −0.48 |
| Br30 | 4.31 | 2.30 −2.86 2.26 | 0.08 | 0.18 |
| Br52 | 4.31 | 0.88 4.18 −0.57 | 0.07 | −0.18 |

On the way, 1 of the magnetic ions' moments turned over, so this energy also has that change of spin order in it.

These pairs are much closer than any of their kind in the perfect crystal: Cu–Cu at 2.72 Å, Cu–Cu at 2.75 Å and Cu–Cu at 2.80 Å.

VASP's levels round the last filled one were these, in eV.

```
 spin component 1
 k-point     1 :       0.2300   -0.0220    0.0000
  band No.  band energies     occupation
    463      -0.0508      1.00000
    464       0.0324      1.00000
    465       0.0423      1.00000
    466       0.0625      1.00000
    467       0.0841      1.00000
    468       0.1046      0.99999
    469       0.2208      0.00003
    470       0.3646      0.00000
    471       0.4480      0.00000
    472       0.7946      0.00000
    473       0.7968      0.00000
    474       3.4305      0.00000
 spin component 2
 k-point     1 :       0.2300   -0.0220    0.0000
  band No.  band energies     occupation
    461      -0.0514      1.00000
    462       0.0324      1.00000
    463       0.0423      1.00000
    464       0.0622      1.00000
    465       0.0841      1.00000
    466       0.1045      0.99999
    467       0.2867      0.00000
    468       0.5651      0.00000
    469       0.6226      0.00000
    470       0.8393      0.00000
    471       0.8866      0.00000
    472       0.9611      0.00000
```

The mean potential at the atoms differs from the perfect cell's so that −0.005 eV is added to each, and the perfect cell's highest filled level, −0.194 eV, is taken away. The shares are from VASP's projections on the atoms.

| Spin | Band | Level (eV) | Filling | Atoms spanned | Largest shares |
|---|---|---|---|---|---|
| up | 463 | 0.14 | 1.00 | 27.3 | Br48 7%, Br90 7%, Br71 6% |
| up | 464 | 0.22 | 1.00 | 27.5 | Br29 7%, Br71 7%, Br104 6% |
| up | 465 | 0.23 | 1.00 | 27.1 | Br99 8%, Br57 7%, Br76 6% |
| up | 466 | 0.25 | 1.00 | 21.9 | Br76 9%, Br34 9%, Br90 6% |
| up | 467 | 0.27 | 1.00 | 22.4 | Br62 8%, Br104 8%, Br71 7% |
| up | 468 | 0.29 | 1.00 | 19.8 | Br48 12%, Br90 11%, Br85 6% |
| up | 469 | 0.41 | 0.00 | 3.6 | Cu21 50%, Br72 8%, Br38 8% |
| up | 470 | 0.55 | 0.00 | 3 | Cu16 55%, Br52 11%, Br44 11% |
| up | 471 | 0.64 | 0.00 | 3.5 | Cu22 50%, Br86 10%, Br94 10% |
| up | 472 | 0.98 | 0.00 | 5.8 | Cu17 28%, Cu23 28%, Br65 5% |
| up | 473 | 0.99 | 0.00 | 5.6 | Cu17 31%, Cu23 26%, Br64 5% |
| down | 461 | 0.14 | 1.00 | 26.6 | Br48 7%, Br90 7%, Br71 7% |
| down | 462 | 0.22 | 1.00 | 27.2 | Br29 7%, Br71 7%, Br104 6% |
| down | 463 | 0.23 | 1.00 | 26.9 | Br57 7%, Br99 7%, Br76 6% |
| down | 464 | 0.25 | 1.00 | 22.2 | Br76 9%, Br34 9%, Br90 6% |
| down | 465 | 0.27 | 1.00 | 22.4 | Br62 9%, Br104 9%, Br71 7% |
| down | 466 | 0.29 | 1.00 | 19.6 | Br48 12%, Br90 12%, Br85 6% |
| down | 467 | 0.48 | 0.00 | 3 | Cu15 55%, Br80 10%, Br30 10% |
| down | 468 | 0.75 | 0.00 | 3.3 | Cu14 52%, Br37 9%, Br36 8% |
| down | 469 | 0.81 | 0.00 | 3.5 | Cu20 50%, Cu24 11%, Br79 8% |
| down | 470 | 1.03 | 0.00 | 2.9 | Cu13 55%, Br58 10%, Br66 10% |

VASP's potentials at the atoms were these, in eV.

```
       1 -34.7344       2 -34.7688       3 -34.6766       4 -34.6792       5 -34.8374
       6 -34.6758       7 -34.7428       8 -34.7858       9 -34.6811      10 -34.6856
      11 -34.8364      12 -34.6765      13 -76.2704      14 -76.4727      15 -76.6428
      16 -76.5347      17 -76.3400      18 -76.2639      19 -76.2645      20 -76.4479
      21 -76.5964      22 -76.5821      23 -76.3850      24 -76.2633      25 -74.6828
      26 -69.4929      27 -69.4509      28 -69.4396      29 -68.3233      30 -70.0378
      31 -69.5432      32 -69.4413      33 -69.6231      34 -68.3283      35 -68.6916
      36 -69.9034      37 -69.8703      38 -70.5165      39 -68.6745      40 -69.4006
      41 -69.3859      42 -69.5758      43 -68.3198      44 -70.0363      45 -69.4043
      46 -69.3737      47 -69.5503      48 -68.2976      49 -68.6889      50 -70.5170
      51 -70.5474      52 -69.9872      53 -68.6917      54 -69.3767      55 -69.3515
      56 -69.4569      57 -68.3443      58 -69.7478      59 -69.3851      60 -69.5326
      61 -69.4382      62 -68.3196      63 -68.6769      64 -69.7603      65 -69.8061
      66 -69.7415      67 -68.6904      68 -69.5120      69 -69.4618      70 -69.4388
      71 -68.3272      72 -69.9908      73 -69.5391      74 -69.4436      75 -69.6307
      76 -68.3198      77 -68.6881      78 -69.8457      79 -69.8027      80 -70.2784
      81 -68.6742      82 -69.4068      83 -69.3931      84 -69.5501      85 -68.3177
      86 -70.1676      87 -69.4083      88 -69.3787      89 -69.5296      90 -68.3028
      91 -68.6939      92 -70.5736      93 -70.2892      94 -69.9613      95 -68.6889
      96 -69.3783      97 -69.3520      98 -69.4652      99 -68.3378     100 -69.7209
     101 -69.3886     102 -69.5334     103 -69.4425     104 -68.3196     105 -68.6735
     106 -69.7497     107 -69.7889     108 -69.7584     109 -68.6963     110-102.0186
     111-102.0098     112-101.9988     113-102.0104     114-102.0184     115-102.0300
     116-102.0186     117-102.0083     118-101.9987     119-102.0098     120-102.0188
     121-102.0334
```

The point-charge model gives +0.069 eV for the images. Beyond 4.27 Å the 109 far atoms' potentials differ from the model's by −0.031 V, with a scatter of 0.131 V. So E_corr = 0.069 − (+1)(−0.031) = +0.100 eV.

E_defect − E_perfect = −2058.1199 − (−2048.2926) = −9.827 eV.

With the second sampling of k the same atoms gave this.

```
   1 F= -.20585938E+04 E0= -.20585938E+04  d E =-.736300E-07  mag=     2.0001
```

There the difference is −2058.5938 − (−2048.7644) = −9.829 eV. The error bar is √(0.002² + 0.131² + 0.009²), which is rounded to 0.13 eV.

Against the pure elements, with E_F = 0, E_f = −9.827 + (0.100) − (−9.486) + (+1)(−0.148) = −0.39 ± 0.13 eV. It becomes −0.39 − (−1.42) = 1.03 eV when Br-rich and −0.39 − (−0.30) = −0.09 eV when Br-poor.

##### Charge 0

VASP printed this energy after each step of the relaxation, in eV, and then these last iterations.

```
   1 F= -.20568510E+04 E0= -.20568456E+04  d E =-.109247E-01  mag=     3.7533
   1 F= -.20575193E+04 E0= -.20575139E+04  d E =-.107801E-01  mag=     1.8601
   1 F= -.20575650E+04 E0= -.20575595E+04  d E =-.110365E-01  mag=     1.8610
   1 F= -.20575816E+04 E0= -.20575761E+04  d E =-.111441E-01  mag=     1.9181
   1 F= -.20575931E+04 E0= -.20575874E+04  d E =-.112667E-01  mag=     1.9111
   1 F= -.20575900E+04 E0= -.20575844E+04  d E =-.112837E-01  mag=     1.9642
   1 F= -.20575962E+04 E0= -.20575905E+04  d E =-.112792E-01  mag=     1.9654
   1 F= -.20575968E+04 E0= -.20575912E+04  d E =-.112797E-01  mag=     1.9642

       N       E                     dE             d eps       ncg     rms          rms(c)
...
DAV:  18    -0.205759496787E+04    0.15688E-02   -0.54702E-03  2592   0.615E-01    0.324E-01
DAV:  19    -0.205759736196E+04   -0.23941E-02   -0.61491E-03  2416   0.213E-01    0.109E+00
DAV:  20    -0.205759612591E+04    0.12360E-02   -0.70453E-04  1352   0.110E-01    0.867E-01
DAV:  21    -0.205759582602E+04    0.29989E-03   -0.19264E-04  1048   0.131E-01    0.321E-01
DAV:  22    -0.205759655865E+04   -0.73263E-03   -0.42946E-04  1144   0.946E-02    0.828E-02
DAV:  23    -0.205759679720E+04   -0.23855E-03   -0.42242E-04  1136   0.674E-02
   1 F= -.20575968E+04 E0= -.20575912E+04  d E =-.112797E-01  mag=     1.9642

  free  energy   TOTEN  =     -2057.59679720 eV
  energy  without entropy=    -2057.58551749  energy(sigma->0) =    -2057.59115734
```

It has 2 electrons more than the nominal charges would give. It started from PET-MAD's structure, with the bonds round one or two ions bent to hold the extra charge, slightly shaken. In 8 steps F fell by 0.75 eV, E0 ended at −2057.5912 eV, and the largest force ended at 0.043 eV/Å. The cell's moment is 1.98 μB, against 4.00 without the defect. The relaxation and the second sampling of k took 111 min of wall time on 16 CPU cores.

Its atoms are B 1 to 12, Cu 13 to 25, Br 26 to 109 and Pb 110 to 121. These are the relaxed atoms nearest to the defect, and any others that moved far, with the moments that VASP found in their spheres.

| Atom | From the defect (Å) | Offset x, y, z (Å) | Moved (Å) | Moment (μB) |
|---|---|---|---|---|
| Cu25 (the defect's) | 0.00 | 0.00 0.00 0.00 |  | −0.01 |
| Br38 | 2.38 | −0.56 −2.13 −0.91 | 0.21 | 0.12 |
| Br51 | 2.43 | 0.75 0.42 2.27 | 0.21 | −0.13 |
| Br92 | 2.46 | −2.07 1.07 −0.78 | 0.06 | −0.04 |
| Br50 | 2.52 | 2.16 1.05 −0.77 | 0.09 | −0.12 |
| Cu21 | 2.70 | −2.43 −1.07 0.51 | 0.48 | 0.29 |
| Cu16 | 2.74 | 0.90 2.44 0.87 | 0.29 | −0.43 |
| Cu15 | 2.83 | 2.57 −0.73 0.94 | 0.43 | −0.35 |
| Cu14 | 4.02 | −0.38 −3.94 0.72 | 0.07 | 0.50 |
| Br72 | 4.05 | −1.99 −2.82 2.12 | 0.07 | 0.14 |
| Br44 | 4.17 | −0.86 3.46 2.17 | 0.06 | −0.17 |
| Br30 | 4.21 | 2.29 −2.80 2.15 | 0.07 | 0.03 |
| Cu22 | 4.27 | −3.50 2.31 0.78 | 0.09 | −0.48 |
| Br93 | 4.34 | −3.76 0.33 2.13 | 0.13 | −0.04 |

These pairs are much closer than any of their kind in the perfect crystal: Cu–Cu at 2.70 Å, Cu–Cu at 2.74 Å and Cu–Cu at 2.83 Å.

VASP's levels round the last filled one were these, in eV.

```
 spin component 1
 k-point     1 :       0.2300   -0.0220    0.0000
  band No.  band energies     occupation
    463      -0.1933      1.00000
    464      -0.1854      1.00000
    465      -0.1673      1.00000
    466      -0.1583      1.00000
    467      -0.1430      1.00000
    468       0.0585      1.00000
    469       0.8362      0.48928
    470       0.9610      0.00000
    471       0.9775      0.00000
    472       1.1597      0.00000
    473       1.2162      0.00000
    474       3.1981      0.00000
 spin component 2
 k-point     1 :       0.2300   -0.0220    0.0000
  band No.  band energies     occupation
    462      -0.1923      1.00000
    463      -0.1741      1.00000
    464      -0.1662      1.00000
    465      -0.1437      1.00000
    466      -0.0810      1.00000
    467       0.8354      0.51072
    468       1.0499      0.00000
    469       1.0639      0.00000
    470       1.1872      0.00000
    471       1.2242      0.00000
    472       1.3530      0.00000
    473       1.3728      0.00000
```

The mean potential at the atoms differs from the perfect cell's so that −0.062 eV is added to each, and the perfect cell's highest filled level, −0.194 eV, is taken away. The shares are from VASP's projections on the atoms.

| Spin | Band | Level (eV) | Filling | Atoms spanned | Largest shares |
|---|---|---|---|---|---|
| up | 468 | 0.19 | 1.00 | 10.1 | Cu25 19%, Cu21 16%, Br38 10% |
| up | 469 | 0.97 | 0.49 | 4.4 | Cu15 43%, Cu16 13%, Br50 7% |
| down | 467 | 0.97 | 0.51 | 3 | Cu21 56%, Br38 8%, Br72 8% |
| down | 468 | 1.18 | 0.00 | 4.5 | Cu20 39%, Cu24 23%, Br30 6% |

Some of these orbitals are only partly filled, so a further distortion or another spin state could lower the energy.

E_defect − E_perfect = −2057.5912 − (−2048.2926) = −9.299 eV.

With the second sampling of k the same atoms gave this.

```
   1 F= -.20580721E+04 E0= -.20580665E+04  d E =-.112838E-01  mag=     2.0002
```

There the difference is −2058.0665 − (−2048.7644) = −9.302 eV. The error bar is √(0.004² + 0.003²), which is rounded to 0.01 eV.

Against the pure elements, with E_F = 0, E_f = −9.299 − (−9.486) = 0.19 ± 0.01 eV. It becomes 0.19 − (−1.42) = 1.60 eV when Br-rich and 0.19 − (−0.30) = 0.49 eV when Br-poor.

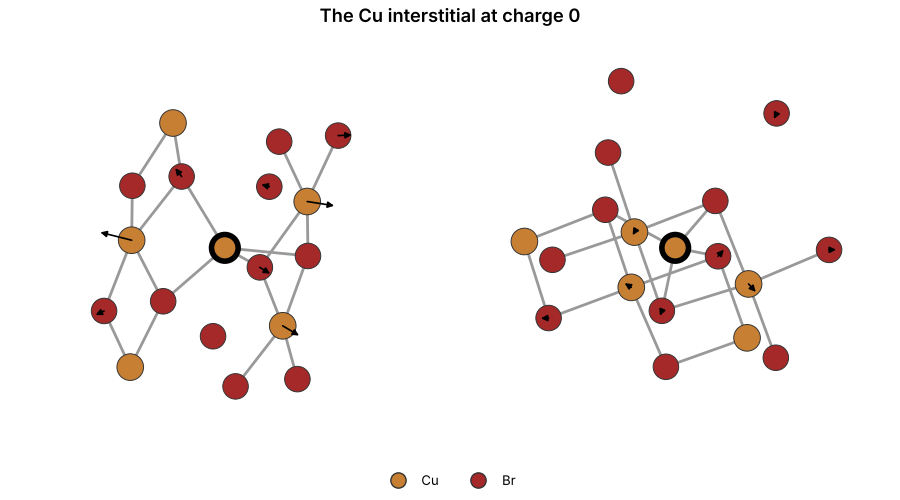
The relaxed atoms within 4.9 Å of the Cu interstitial at charge 0, in two views. The defect's own atom has a thick black ring. An arrow starts at an atom's new place and shows the move that brought it there, 2 times enlarged, where that is over 0.1 Å.

##### Charge −1

VASP printed this energy after each step of the relaxation, in eV, and then these last iterations.

```
   1 F= -.20556575E+04 E0= -.20556522E+04  d E =-.104725E-01  mag=     3.3172
   1 F= -.20563576E+04 E0= -.20563520E+04  d E =-.205636E+04  mag=     2.8621
   2 F= -.20562779E+04 E0= -.20562734E+04  d E =-.205628E+04  mag=     2.4951
   3 F= -.20563949E+04 E0= -.20563900E+04  d E =-.205639E+04  mag=     2.6055
   4 F= -.20563994E+04 E0= -.20563960E+04  d E =-.205640E+04  mag=     2.3097
   5 F= -.20564103E+04 E0= -.20564065E+04  d E =-.205641E+04  mag=     2.3710
   6 F= -.20564248E+04 E0= -.20564203E+04  d E =-.205642E+04  mag=     2.5004
   7 F= -.20564573E+04 E0= -.20564531E+04  d E =-.205646E+04  mag=     2.4525
   8 F= -.20563697E+04 E0= -.20563690E+04  d E =-.205637E+04  mag=     2.0432
   9 F= -.20564655E+04 E0= -.20564631E+04  d E =-.205647E+04  mag=     2.1860
  10 F= -.20564714E+04 E0= -.20564702E+04  d E =-.205647E+04  mag=     2.0777
  11 F= -.20564841E+04 E0= -.20564834E+04  d E =-.205648E+04  mag=     2.0420
  12 F= -.20564809E+04 E0= -.20564795E+04  d E =-.205648E+04  mag=     2.0973
  13 F= -.20564631E+04 E0= -.20564630E+04  d E =-.205646E+04  mag=     2.0020
  14 F= -.20564934E+04 E0= -.20564934E+04  d E =-.205649E+04  mag=     2.0000
  15 F= -.20564850E+04 E0= -.20564850E+04  d E =-.205648E+04  mag=     2.0000
  16 F= -.20565049E+04 E0= -.20565049E+04  d E =-.205650E+04  mag=     2.0000
  17 F= -.20565024E+04 E0= -.20565024E+04  d E =-.205650E+04  mag=     2.0000
  18 F= -.20564978E+04 E0= -.20564978E+04  d E =-.205650E+04  mag=     2.0000
  19 F= -.20564900E+04 E0= -.20564900E+04  d E =-.205649E+04  mag=     2.0000
  20 F= -.20564970E+04 E0= -.20564970E+04  d E =-.205650E+04  mag=     2.0000
  21 F= -.20564965E+04 E0= -.20564965E+04  d E =-.205650E+04  mag=     2.0000
  22 F= -.20563235E+04 E0= -.20563235E+04  d E =-.205632E+04  mag=     2.0000
  23 F= -.20564861E+04 E0= -.20564861E+04  d E =-.205649E+04  mag=     2.0000
   1 F= -.20564877E+04 E0= -.20564877E+04  d E =-.163871E-13  mag=     2.0000
   1 F= -.20565072E+04 E0= -.20565072E+04  d E =-.101605E-10  mag=     2.0000

       N       E                     dE             d eps       ncg     rms          rms(c)
DAV:   1    -0.205650715606E+04   -0.20565E+04   -0.18069E-03  1056   0.174E-01    0.141E-01
DAV:   2    -0.205650716233E+04   -0.62651E-05   -0.35959E-04  1032   0.642E-02    0.124E-01
DAV:   3    -0.205650716264E+04   -0.30814E-06   -0.19231E-04   992   0.269E-02
   1 F= -.20565072E+04 E0= -.20565072E+04  d E =-.101605E-10  mag=     2.0000

  free  energy   TOTEN  =     -2056.50716264 eV
  energy  without entropy=    -2056.50716264  energy(sigma->0) =    -2056.50716264
```

It has 3 electrons more than the nominal charges would give. It started from PET-MAD's structure, with the bonds round one or two ions bent to hold the extra charge, slightly shaken. In 26 steps F fell by 0.85 eV, E0 ended at −2056.5072 eV, and the largest force ended at 0.094 eV/Å. The cell's moment is 2.00 μB, against 4.00 without the defect. The relaxation and the second sampling of k took 286 min of wall time on 16 CPU cores.

Its atoms are B 1 to 12, Cu 13 to 25, Br 26 to 109 and Pb 110 to 121. These are the relaxed atoms nearest to the defect, and any others that moved far, with the moments that VASP found in their spheres.

| Atom | From the defect (Å) | Offset x, y, z (Å) | Moved (Å) | Moment (μB) |
|---|---|---|---|---|
| Cu25 (the defect's) | 0.00 | 0.00 0.00 0.00 |  | −0.03 |
| Br38 | 2.36 | −0.35 −2.02 −1.18 | 0.27 | 0.08 |
| Br51 | 2.39 | 0.68 0.65 2.20 | 0.34 | −0.10 |
| Br92 | 2.51 | −2.00 1.21 −0.90 | 0.07 | −0.09 |
| Br50 | 2.61 | 2.13 1.19 −0.93 | 0.19 | −0.08 |
| Cu21 | 2.64 | −2.43 −0.98 0.30 | 0.57 | −0.04 |
| Cu16 | 2.76 | 0.87 2.53 0.67 | 0.22 | −0.47 |
| Cu15 | 2.88 | 2.71 −0.57 0.80 | 0.53 | 0.06 |
| Br72 | 3.78 | −1.85 −2.69 1.92 | 0.13 | 0.10 |
| Cu14 | 3.83 | −0.26 −3.79 0.48 | 0.11 | 0.51 |
| Br30 | 4.01 | 2.28 −2.69 1.90 | 0.05 | 0.11 |
| Br44 | 4.27 | −0.76 3.69 2.00 | 0.13 | −0.17 |
| Cu22 | 4.30 | −3.50 2.42 0.59 | 0.10 | −0.47 |
| Br93 | 4.31 | −3.79 0.49 1.99 | 0.26 | −0.10 |

These pairs are much closer than any of their kind in the perfect crystal: Cu–Cu at 2.64 Å, Cu–Cu at 2.76 Å and Cu–Cu at 2.88 Å.

VASP's levels round the last filled one were these, in eV.

```
 spin component 1
 k-point     1 :       0.2300   -0.0220    0.0000
  band No.  band energies     occupation
    464       0.4052      1.00000
    465       0.4431      1.00000
    466       0.6445      1.00000
    467       0.7843      1.00000
    468       1.0544      1.00000
    469       1.2353      1.00000
    470       1.4820      0.00000
    471       1.5056      0.00000
    472       1.6428      0.00000
    473       1.6576      0.00000
    474       2.9440      0.00000
    475       2.9666      0.00000
 spin component 2
 k-point     1 :       0.2300   -0.0220    0.0000
  band No.  band energies     occupation
    462       0.3256      1.00000
    463       0.4122      1.00000
    464       0.6440      1.00000
    465       0.7806      1.00000
    466       1.0859      1.00000
    467       1.2980      1.00000
    468       1.4868      0.00000
    469       1.4914      0.00000
    470       1.6162      0.00000
    471       1.6618      0.00000
    472       1.8337      0.00000
    473       1.8505      0.00000
```

The mean potential at the atoms differs from the perfect cell's so that −0.118 eV is added to each, and the perfect cell's highest filled level, −0.194 eV, is taken away. The shares are from VASP's projections on the atoms.

| Spin | Band | Level (eV) | Filling | Atoms spanned | Largest shares |
|---|---|---|---|---|---|
| up | 464 | 0.48 | 1.00 | 13.5 | Cu15 14%, Cu21 14%, Cu25 11% |
| up | 465 | 0.52 | 1.00 | 7.2 | Cu21 31%, Cu25 14%, Cu15 10% |
| up | 466 | 0.72 | 1.00 | 5.5 | Cu15 29%, Cu25 27%, Cu21 13% |
| up | 467 | 0.86 | 1.00 | 4.3 | Cu21 41%, Cu15 19%, Cu25 10% |
| up | 469 | 1.31 | 1.00 | 3.7 | Cu21 49%, Cu23 8%, Br72 7% |
| up | 470 | 1.56 | 0.00 | 4.2 | Cu16 44%, Cu17 13%, Br44 9% |
| down | 462 | 0.40 | 1.00 | 6.5 | Cu15 28%, Cu25 19%, Cu21 17% |
| down | 463 | 0.49 | 1.00 | 5.9 | Cu15 27%, Cu21 25%, Cu25 15% |
| down | 464 | 0.72 | 1.00 | 5.7 | Cu15 29%, Cu25 23%, Cu21 16% |
| down | 465 | 0.86 | 1.00 | 4.5 | Cu21 39%, Cu15 22%, Cu25 9% |
| down | 467 | 1.37 | 1.00 | 3.3 | Cu15 53%, Cu19 8%, Br80 7% |
| down | 468 | 1.56 | 0.00 | 6.7 | Cu18 33%, Cu24 14%, Cu14 9% |

VASP's potentials at the atoms were these, in eV.

```
       1 -34.9339       2 -34.9055       3 -34.9390       4 -34.9211       5 -35.0046
       6 -34.9463       7 -34.9309       8 -34.9219       9 -34.9406      10 -34.9225
      11 -34.9944      12 -34.9430      13 -75.3440      14 -75.3669      15 -72.8392
      16 -75.4469      17 -75.4057      18 -75.5706      19 -75.1386      20 -75.3537
      21 -72.8212      22 -75.4521      23 -75.1844      24 -75.5073      25 -73.2662
      26 -69.7618      27 -69.5594      28 -69.6282      29 -68.8547      30 -68.6168
      31 -69.6573      32 -69.7479      33 -69.6770      34 -68.8536      35 -69.1926
      36 -68.9660      37 -68.9606      38 -68.8841      39 -69.1818      40 -69.7545
      41 -69.5887      42 -69.6128      43 -68.8633      44 -69.1166      45 -69.5954
      46 -69.7374      47 -69.6401      48 -68.8125      49 -69.1939      50 -68.9917
      51 -69.0081      52 -69.0871      53 -69.2209      54 -69.7495      55 -69.6051
      56 -69.6404      57 -68.8570      58 -69.0742      59 -69.6183      60 -69.8468
      61 -69.6439      62 -68.8649      63 -69.2174      64 -69.0464      65 -69.0444
      66 -69.0595      67 -69.2014      68 -69.7874      69 -69.5797      70 -69.6301
      71 -68.8556      72 -68.5403      73 -69.6480      74 -69.7484      75 -69.6695
      76 -68.8420      77 -69.1970      78 -68.8669      79 -68.8945      80 -68.7839
      81 -69.1828      82 -69.7544      83 -69.5869      84 -69.5939      85 -68.8563
      86 -69.1565      87 -69.5931      88 -69.7415      89 -69.6383      90 -68.8153
      91 -69.2008      92 -69.0695      93 -68.8075      94 -69.0729      95 -69.2315
      96 -69.7472      97 -69.6036      98 -69.6435      99 -68.8542     100 -69.0298
     101 -69.6153     102 -69.8384     103 -69.6436     104 -68.8626     105 -69.2112
     106 -69.0161     107 -69.0657     108 -69.0191     109 -69.2023     110-102.5626
     111-102.5450     112-102.5400     113-102.5793     114-102.5847     115-102.5609
     116-102.5725     117-102.5488     118-102.5422     119-102.5854     120-102.5867
     121-102.5600
```

Cu15, 2.9 Å away, lies 2.4 V from the far atoms' median, and its moment has gone from 0.51 to 0.06 μB, so it holds a carrier. So the alignment leaves out Br80 and Br93.

The point-charge model gives +0.069 eV for the images. Beyond 4.27 Å the 107 remaining far atoms' potentials differ from the model's by −0.063 V, with a scatter of 0.195 V. So E_corr = 0.069 − (−1)(−0.063) = +0.005 eV.

E_defect − E_perfect = −2056.5072 − (−2048.2926) = −8.215 eV.

With the second sampling of k the same atoms gave this.

```
   1 F= -.20569805E+04 E0= -.20569805E+04  d E =-.645517E-11  mag=     2.0000
```

There the difference is −2056.9805 − (−2048.7644) = −8.216 eV. The error bar is √(0.002² + 0.195² + 0.006²), which is rounded to 0.20 eV.

Against the pure elements, with E_F = 0, E_f = −8.215 + (0.005) − (−9.486) + (−1)(−0.148) = 1.43 ± 0.20 eV. It becomes 1.43 − (−1.42) = 2.84 eV when Br-rich and 1.43 − (−0.30) = 1.72 eV when Br-poor.

##### Its transition levels

Its lowest states cross where E_F = (0.19 − (−0.39))/1 = 0.58 eV, from +1 to 0.

#### The Cu-on-B antisite, on site B3

##### Charge +1, started with one Pb oxidised by two

VASP printed this energy after each step of the relaxation, in eV, and then these last iterations.

```
   1 F= -.20470232E+04 E0= -.20470215E+04  d E =-.332881E-02  mag=     4.8964
   1 F= -.20478306E+04 E0= -.20478257E+04  d E =-.204783E+04  mag=     4.5322
   2 F= -.20479655E+04 E0= -.20479592E+04  d E =-.204797E+04  mag=     4.2579
   3 F= -.20480565E+04 E0= -.20480495E+04  d E =-.204806E+04  mag=     4.2062
   4 F= -.20480948E+04 E0= -.20480873E+04  d E =-.204809E+04  mag=     4.1253
   5 F= -.20481259E+04 E0= -.20481177E+04  d E =-.204813E+04  mag=     3.8456
   6 F= -.20481435E+04 E0= -.20481358E+04  d E =-.204814E+04  mag=     4.2481
   7 F= -.20481523E+04 E0= -.20481446E+04  d E =-.204815E+04  mag=     4.4053
   8 F= -.20481541E+04 E0= -.20481466E+04  d E =-.204815E+04  mag=     4.4701
   9 F= -.20481592E+04 E0= -.20481512E+04  d E =-.204816E+04  mag=     4.0034
  10 F= -.20481619E+04 E0= -.20481540E+04  d E =-.204816E+04  mag=     3.9924
  11 F= -.20481628E+04 E0= -.20481550E+04  d E =-.204816E+04  mag=     4.0768
  12 F= -.20481597E+04 E0= -.20481521E+04  d E =-.204816E+04  mag=     3.9635
  13 F= -.20481658E+04 E0= -.20481580E+04  d E =-.204817E+04  mag=     3.9343
  14 F= -.20481643E+04 E0= -.20481563E+04  d E =-.204816E+04  mag=     3.8505
  15 F= -.20481653E+04 E0= -.20481573E+04  d E =-.204817E+04  mag=     3.5656
  16 F= -.20481660E+04 E0= -.20481580E+04  d E =-.204817E+04  mag=     3.5826
  17 F= -.20481682E+04 E0= -.20481601E+04  d E =-.204817E+04  mag=     3.5635
  18 F= -.20481574E+04 E0= -.20481494E+04  d E =-.204816E+04  mag=     3.5416
   1 F= -.20481593E+04 E0= -.20481523E+04  d E =-.139717E-01  mag=     3.0928

       N       E                     dE             d eps       ncg     rms          rms(c)
...
DAV:   4    -0.204815804560E+04   -0.97859E-03   -0.59882E-03  2320   0.268E-01    0.155E-01
DAV:   5    -0.204815831187E+04   -0.26627E-03   -0.11610E-03  1440   0.130E-01    0.100E-01
DAV:   6    -0.204815857592E+04   -0.26406E-03   -0.10980E-03  1280   0.698E-02    0.103E-01
DAV:   7    -0.204815885050E+04   -0.27458E-03   -0.10363E-03  1368   0.629E-02    0.868E-02
DAV:   8    -0.204815909102E+04   -0.24052E-03   -0.92635E-04  1280   0.737E-02    0.608E-02
DAV:   9    -0.204815925362E+04   -0.16260E-03   -0.58529E-04  1168   0.534E-02
   1 F= -.20481593E+04 E0= -.20481523E+04  d E =-.139717E-01  mag=     3.0928

  free  energy   TOTEN  =     -2048.15925362 eV
  energy  without entropy=    -2048.14528188  energy(sigma->0) =    -2048.15226775
```

It started from the atoms of charge 0, with that cation's neighbours drawn in. In 20 steps F fell by 1.14 eV, E0 ended at −2048.1523 eV, and the largest force ended at 0.085 eV/Å. The cell's moment is 3.04 μB, against 4.00 without the defect. The relaxation and the second sampling of k took 173 min of wall time on 16 CPU cores.

Its atoms are B 1 to 11, Cu 12 to 24, Br 25 to 108 and Pb 109 to 120. These are the relaxed atoms nearest to the defect, and any others that moved far, with the moments that VASP found in their spheres.

| Atom | From the defect (Å) | Offset x, y, z (Å) | Moved (Å) | Moment (μB) |
|---|---|---|---|---|
| Cu12 (the defect's) | 0.00 | 0.00 0.00 0.00 | 0.56 | 0.39 |
| Br58 | 2.21 | 0.64 1.82 1.08 | 0.92 | 0.13 |
| Br45 | 2.27 | −0.04 −1.26 −1.89 | 0.30 | −0.21 |
| Br60 | 2.28 | −1.26 −1.73 0.80 | 0.36 | −0.18 |
| Br102 | 3.39 | 2.85 −1.50 1.04 | 0.11 | 0.00 |
| Br103 | 3.95 | 2.11 2.02 −2.65 | 0.14 | −0.02 |
| B8 | 3.98 | 3.96 −0.42 −0.07 | 0.04 | 0.00 |
| Br61 | 4.05 | −2.12 2.14 −2.71 | 0.04 | −0.01 |
| Br100 | 4.18 | −3.95 1.25 0.53 | 0.20 | 0.00 |
| Br65 | 4.20 | 0.54 −0.25 4.15 | 0.10 | 0.16 |
| Br87 | 4.64 | −4.13 −1.09 −1.80 | 0.05 | −0.01 |
| Pb113 | 4.67 | 0.00 1.33 −4.48 | 0.05 | 0.00 |
| Br44 | 4.92 | 0.45 −4.87 0.52 | 0.11 | 0.00 |
| Br32 | 5.02 | −1.83 4.60 0.82 | 0.19 | 0.00 |

VASP's levels round the last filled one were these, in eV.

```
 spin component 1
 k-point     1 :       0.2300   -0.0220    0.0000
  band No.  band energies     occupation
    462      -0.2829      1.00000
    463      -0.2645      0.99999
    464      -0.2554      0.99990
    465      -0.2344      0.98702
    466      -0.2235      0.92743
    467      -0.2087      0.65791
    468      -0.2011      0.44971
    469       0.2812      0.00000
    470       1.0576      0.00000
    471       1.0745      0.00000
    472       1.1376      0.00000
    473       1.1564      0.00000
 spin component 2
 k-point     1 :       0.2300   -0.0220    0.0000
  band No.  band energies     occupation
    459      -0.3635      1.00000
    460      -0.2946      1.00000
    461      -0.2879      1.00000
    462      -0.2686      1.00000
    463      -0.2507      0.99963
    464      -0.2315      0.97841
    465       0.6265      0.00000
    466       0.8882      0.00000
    467       0.9227      0.00000
    468       0.9315      0.00000
    469       0.9500      0.00000
    470       1.0772      0.00000
```

The mean potential at the atoms differs from the perfect cell's so that +0.006 eV is added to each, and the perfect cell's highest filled level, −0.194 eV, is taken away. The shares are from VASP's projections on the atoms.

| Spin | Band | Level (eV) | Filling | Atoms spanned | Largest shares |
|---|---|---|---|---|---|
| up | 467 | −0.01 | 0.66 | 34.7 | Br65 5%, Cu18 5%, Br57 5% |
| up | 468 | 0.00 | 0.45 | 52.8 | Br47 6%, Br89 6%, Br84 3% |
| up | 469 | 0.48 | 0.00 | 3.4 | Br60 38%, Br45 37%, Cu12 8% |
| down | 464 | −0.03 | 0.98 | 24.6 | Br75 10%, Br33 10%, Br98 5% |
| down | 465 | 0.83 | 0.00 | 3.6 | Cu12 48%, Br58 13%, Br60 13% |

The orbital that holds the hole, or part of it, spans 34.7 atoms and lies near the valence band's edge, so the hole has gone to the band. From this start the defect doesn't localise that carrier, so this isn't counted as a charge state of its own. The carrier is taken as free, which leaves out any weaker binding.

##### Charge +1, another start

VASP printed this energy after each step of the relaxation, in eV, and then these last iterations.

```
   1 F= -.20408367E+04 E0= -.20408332E+04  d E =-.692848E-02  mag=     4.7235
   1 F= -.20468160E+04 E0= -.20468113E+04  d E =-.204682E+04  mag=     2.5593
   2 F= -.20474560E+04 E0= -.20474491E+04  d E =-.204746E+04  mag=     2.6535
   3 F= -.20477968E+04 E0= -.20477894E+04  d E =-.204780E+04  mag=     2.6836
   4 F= -.20478630E+04 E0= -.20478583E+04  d E =-.204786E+04  mag=     2.8467
   5 F= -.20479011E+04 E0= -.20478951E+04  d E =-.204790E+04  mag=     2.7062
   6 F= -.20479082E+04 E0= -.20479012E+04  d E =-.204791E+04  mag=     2.8185
   7 F= -.20479153E+04 E0= -.20479101E+04  d E =-.204792E+04  mag=     2.8897
   8 F= -.20479184E+04 E0= -.20479136E+04  d E =-.204792E+04  mag=     3.2555
   9 F= -.20479255E+04 E0= -.20479207E+04  d E =-.204793E+04  mag=     3.2300
  10 F= -.20479309E+04 E0= -.20479254E+04  d E =-.204793E+04  mag=     3.1851
  11 F= -.20479362E+04 E0= -.20479311E+04  d E =-.204794E+04  mag=     3.1887
  12 F= -.20479409E+04 E0= -.20479361E+04  d E =-.204794E+04  mag=     3.1756
  13 F= -.20479452E+04 E0= -.20479402E+04  d E =-.204795E+04  mag=     3.1111
  14 F= -.20479485E+04 E0= -.20479439E+04  d E =-.204795E+04  mag=     3.0958
  15 F= -.20479527E+04 E0= -.20479480E+04  d E =-.204795E+04  mag=     3.1099
  16 F= -.20479537E+04 E0= -.20479495E+04  d E =-.204795E+04  mag=     3.0700
  17 F= -.20479553E+04 E0= -.20479506E+04  d E =-.204796E+04  mag=     3.0648
  18 F= -.20479529E+04 E0= -.20479493E+04  d E =-.204795E+04  mag=     2.9485
  19 F= -.20479595E+04 E0= -.20479553E+04  d E =-.204796E+04  mag=     2.9992
  20 F= -.20479573E+04 E0= -.20479532E+04  d E =-.204796E+04  mag=     3.0585
  21 F= -.20479632E+04 E0= -.20479588E+04  d E =-.204796E+04  mag=     3.0229
  22 F= -.20479626E+04 E0= -.20479591E+04  d E =-.204796E+04  mag=     3.0459
  23 F= -.20479624E+04 E0= -.20479590E+04  d E =-.204796E+04  mag=     3.0410
  24 F= -.20479512E+04 E0= -.20479472E+04  d E =-.204795E+04  mag=     2.9145
  25 F= -.20479636E+04 E0= -.20479595E+04  d E =-.204796E+04  mag=     3.0133
  26 F= -.20479587E+04 E0= -.20479543E+04  d E =-.204796E+04  mag=     3.0721
   1 F= -.20479673E+04 E0= -.20479660E+04  d E =-.272101E-02  mag=     2.9818
   1 F= -.20477110E+04 E0= -.20477088E+04  d E =-.447272E-02  mag=     3.2141
   1 F= -.20479785E+04 E0= -.20479730E+04  d E =-.110425E-01  mag=     3.0524

       N       E                     dE             d eps       ncg     rms          rms(c)
...
DAV:  34    -0.204797492474E+04   -0.44382E-02   -0.19771E-02  2672   0.735E-01    0.244E-01
DAV:  35    -0.204797691691E+04   -0.19922E-02   -0.72120E-03  2504   0.226E-01    0.225E-01
DAV:  36    -0.204797802980E+04   -0.11129E-02   -0.16903E-03  1776   0.240E-01    0.215E-01
DAV:  37    -0.204797809898E+04   -0.69177E-04   -0.33468E-03  1688   0.254E-01    0.372E-01
DAV:  38    -0.204797839137E+04   -0.29239E-03   -0.26690E-03  2088   0.217E-01    0.253E-01
DAV:  39    -0.204797852161E+04   -0.13024E-03   -0.83369E-04  1472   0.563E-02
   1 F= -.20479785E+04 E0= -.20479730E+04  d E =-.110425E-01  mag=     3.0524

  free  energy   TOTEN  =     -2047.97852161 eV
  energy  without entropy=    -2047.96747912  energy(sigma->0) =    -2047.97300037
```

It started from the perfect crystal's positions, with the bonds round one or two ions bent to hold the extra charge, slightly shaken. In 30 steps F fell by 7.14 eV, E0 ended at −2047.9730 eV, and the largest force ended at 0.308 eV/Å. The relaxation hadn't ended, with about 0.05 eV still to gain, so the energy is an upper bound. The cell's moment is 3.18 μB, against 4.00 without the defect. The relaxation and the second sampling of k took 189 min of wall time on 16 CPU cores.

Its atoms are B 1 to 11, Cu 12 to 24, Br 25 to 108 and Pb 109 to 120. These are the relaxed atoms nearest to the defect, and any others that moved far, with the moments that VASP found in their spheres.

| Atom | From the defect (Å) | Offset x, y, z (Å) | Moved (Å) | Moment (μB) |
|---|---|---|---|---|
| Cu12 (the defect's) | 0.00 | 0.00 0.00 0.00 | 0.18 | −0.11 |
| Br58 | 2.22 | 0.73 1.88 0.93 | 0.50 | −0.05 |
| Br45 | 2.27 | 0.39 −0.89 −2.05 | 0.41 | −0.12 |
| Br60 | 2.27 | −1.18 −1.45 1.29 | 0.33 | 0.04 |
| Br102 | 3.55 | 3.16 −1.23 1.06 | 0.24 | 0.00 |
| Br61 | 3.96 | −1.70 2.43 −2.62 | 0.08 | −0.01 |
| Br100 | 4.07 | −3.71 1.57 0.59 | 0.03 | 0.00 |
| Br87 | 4.15 | −3.69 −0.80 −1.71 | 0.03 | 0.00 |
| B8 | 4.26 | −4.25 −0.14 −0.01 | 0.07 | 0.00 |
| Br103 | 4.26 | 2.51 2.29 −2.56 | 0.18 | −0.03 |
| Br65 | 4.38 | 1.05 0.05 4.25 | 0.01 | 0.18 |
| Br44 | 4.58 | 0.80 −4.48 0.55 | 0.07 | 0.00 |
| Br47 | 4.64 | −1.27 −3.56 −2.69 | 0.31 | −0.14 |
| Pb113 | 4.65 | 0.40 1.53 −4.37 | 0.13 | 0.00 |

On the way, 2 of the magnetic ions' moments turned over, so this energy also has that change of spin order in it.

VASP's levels round the last filled one were these, in eV.

```
 spin component 1
 k-point     1 :       0.2300   -0.0220    0.0000
  band No.  band energies     occupation
    462      -0.2912      1.00000
    463      -0.2789      1.00000
    464      -0.2497      1.00000
    465      -0.2054      0.99984
    466      -0.1848      0.98423
    467      -0.1685      0.83935
    468      -0.1456      0.26598
    469       0.2405      0.00000
    470       0.8689      0.00000
    471       1.0351      0.00000
    472       1.0597      0.00000
    473       1.2779      0.00000
 spin component 2
 k-point     1 :       0.2300   -0.0220    0.0000
  band No.  band energies     occupation
    459      -0.3103      1.00000
    460      -0.2777      1.00000
    461      -0.2561      1.00000
    462      -0.2184      1.00000
    463      -0.1914      0.99556
    464      -0.1738      0.91504
    465      -0.0044      0.00000
    466       0.7433      0.00000
    467       0.8942      0.00000
    468       0.9481      0.00000
    469       0.9627      0.00000
    470       1.0760      0.00000
```

The mean potential at the atoms differs from the perfect cell's so that +0.010 eV is added to each, and the perfect cell's highest filled level, −0.194 eV, is taken away. The shares are from VASP's projections on the atoms.

| Spin | Band | Level (eV) | Filling | Atoms spanned | Largest shares |
|---|---|---|---|---|---|
| up | 467 | 0.04 | 0.84 | 26.2 | Br37 6%, Br71 6%, Br36 5% |
| up | 468 | 0.06 | 0.27 | 24.5 | Br47 10%, Br58 9%, Cu12 8% |
| up | 469 | 0.44 | 0.00 | 5.2 | Cu12 34%, Br45 19%, Br58 13% |
| down | 464 | 0.03 | 0.92 | 11.9 | Br79 15%, Cu15 15%, Br29 12% |
| down | 465 | 0.20 | 0.00 | 7.3 | Cu12 25%, Br60 20%, Br58 13% |
| down | 466 | 0.95 | 0.00 | 6.9 | Cu22 27%, Cu18 19%, Cu14 17% |

The orbital that holds the hole, or part of it, spans 26.2 atoms and lies near the valence band's edge, so the hole has gone to the band. From this start the defect doesn't localise that carrier, so this isn't counted as a charge state of its own. The carrier is taken as free, which leaves out any weaker binding.

##### Charge 0

VASP printed this energy after each step of the relaxation, in eV, and then these last iterations.

```
   1 F= -.20475704E+04 E0= -.20475704E+04  d E =-.810493E-19  mag=     4.0027
   1 F= -.20482080E+04 E0= -.20482080E+04  d E =-.312911E-10  mag=     4.0000
   1 F= -.20482624E+04 E0= -.20482624E+04  d E =-.560979E-09  mag=     4.0000
   1 F= -.20483047E+04 E0= -.20483047E+04  d E =-.630372E-12  mag=     3.9991
   1 F= -.20483205E+04 E0= -.20483205E+04  d E =-.112300E-13  mag=     4.0002
   1 F= -.20483349E+04 E0= -.20483349E+04  d E =-.225855E-19  mag=     4.0000
   1 F= -.20483380E+04 E0= -.20483380E+04  d E =-.192044E-11  mag=     4.0000
   1 F= -.20483421E+04 E0= -.20483421E+04  d E =-.896922E-28  mag=     3.9998
   1 F= -.20483447E+04 E0= -.20483447E+04  d E =-.211006E-17  mag=     4.0000
   1 F= -.20483486E+04 E0= -.20483486E+04  d E =-.124586E-24  mag=     4.0001
   1 F= -.20481618E+04 E0= -.20481618E+04  d E =-.334271E-08  mag=     6.0160
   1 F= -.20482568E+04 E0= -.20482568E+04  d E =-.388314E-12  mag=     6.0061
   1 F= -.20483483E+04 E0= -.20483483E+04  d E =-.160094E-27  mag=     4.0019
   1 F= -.20483490E+04 E0= -.20483490E+04  d E =-.204835E+04  mag=     4.0000
   2 F= -.20483488E+04 E0= -.20483488E+04  d E =-.204835E+04  mag=     4.0000
   3 F= -.20483528E+04 E0= -.20483528E+04  d E =-.204835E+04  mag=     4.0000
   4 F= -.20483535E+04 E0= -.20483535E+04  d E =-.204835E+04  mag=     4.0000
   5 F= -.20483547E+04 E0= -.20483547E+04  d E =-.204835E+04  mag=     4.0000
   6 F= -.20482879E+04 E0= -.20482879E+04  d E =-.204829E+04  mag=     4.0000
   7 F= -.20483533E+04 E0= -.20483533E+04  d E =-.204835E+04  mag=     4.0000
   8 F= -.20483548E+04 E0= -.20483548E+04  d E =-.204835E+04  mag=     4.0000
   9 F= -.20483110E+04 E0= -.20483110E+04  d E =-.204831E+04  mag=     4.0000
  10 F= -.20483534E+04 E0= -.20483534E+04  d E =-.204835E+04  mag=     4.0000
  11 F= -.20483553E+04 E0= -.20483553E+04  d E =-.204836E+04  mag=     4.0000
  12 F= -.20483356E+04 E0= -.20483356E+04  d E =-.204834E+04  mag=     4.0000
   1 F= -.20483356E+04 E0= -.20483356E+04  d E =-.314803E-23  mag=     4.0000
   1 F= -.20483752E+04 E0= -.20483752E+04  d E =-.554586E-24  mag=     4.0025

       N       E                     dE             d eps       ncg     rms          rms(c)
...
DAV:  20    -0.204837446383E+04    0.10628E-02   -0.67699E-03  2464   0.452E-01    0.326E-01
DAV:  21    -0.204837537458E+04   -0.91075E-03   -0.46809E-03  2384   0.429E-01    0.189E-01
DAV:  22    -0.204837521824E+04    0.15634E-03   -0.27078E-03  1960   0.224E-01    0.131E-01
DAV:  23    -0.204837476516E+04    0.45308E-03   -0.36018E-03  2320   0.316E-01    0.118E-01
DAV:  24    -0.204837511725E+04   -0.35209E-03   -0.15075E-03  2056   0.102E-01    0.101E-01
DAV:  25    -0.204837517846E+04   -0.61210E-04   -0.18282E-04  1072   0.396E-02
   1 F= -.20483752E+04 E0= -.20483752E+04  d E =-.554586E-24  mag=     4.0025

  free  energy   TOTEN  =     -2048.37517846 eV
  energy  without entropy=    -2048.37517846  energy(sigma->0) =    -2048.37517846
```

It has 1 hole more than the nominal charges would give. It started from PET-MAD's structure, with the bonds round one or two ions bent to hold the extra charge, slightly shaken. In 27 steps F fell by 0.80 eV, E0 ended at −2048.3752 eV, and the largest force ended at 0.046 eV/Å. The cell's moment is 4.00 μB, against 4.00 without the defect. The last 15 of those steps, a run of their own, and the second sampling of k took 112 min of wall time on 16 CPU cores.

Its atoms are B 1 to 11, Cu 12 to 24, Br 25 to 108 and Pb 109 to 120. These are the relaxed atoms nearest to the defect, and any others that moved far, with the moments that VASP found in their spheres.

| Atom | From the defect (Å) | Offset x, y, z (Å) | Moved (Å) | Moment (μB) |
|---|---|---|---|---|
| Cu12 (the defect's) | 0.00 | 0.00 0.00 0.00 | 0.54 | −0.39 |
| Br58 | 2.20 | 0.70 1.82 1.01 | 0.90 | −0.14 |
| Br45 | 2.27 | 0.02 −1.21 −1.92 | 0.28 | 0.20 |
| Br60 | 2.28 | −1.21 −1.77 0.77 | 0.37 | 0.19 |
| Br102 | 3.44 | 2.92 −1.53 1.01 | 0.13 | 0.00 |
| Br61 | 4.01 | −2.04 2.13 −2.71 | 0.07 | 0.00 |
| Br103 | 4.01 | 2.21 2.04 −2.66 | 0.11 | 0.01 |
| B8 | 4.05 | 4.02 −0.44 −0.10 | 0.04 | 0.00 |
| Br100 | 4.12 | −3.90 1.22 0.51 | 0.18 | 0.00 |
| Br65 | 4.19 | 0.64 −0.28 4.14 | 0.08 | 0.18 |
| Br87 | 4.60 | −4.07 −1.11 −1.84 | 0.07 | 0.00 |
| Pb113 | 4.64 | 0.08 1.29 −4.45 | 0.08 | 0.00 |
| Br44 | 4.95 | 0.52 −4.90 0.48 | 0.09 | 0.00 |
| Br32 | 4.99 | −1.76 4.60 0.81 | 0.21 | 0.01 |

VASP's levels round the last filled one were these, in eV.

```
 spin component 1
 k-point     1 :       0.2300   -0.0220    0.0000
  band No.  band energies     occupation
    463      -0.2585      1.00000
    464      -0.2354      1.00000
    465      -0.2252      1.00000
    466      -0.2008      1.00000
    467      -0.1891      1.00000
    468      -0.1710      1.00000
    469       0.6860      0.00000
    470       1.0591      0.00000
    471       1.0967      0.00000
    472       1.1559      0.00000
    473       1.1889      0.00000
    474       3.1435      0.00000
 spin component 2
 k-point     1 :       0.2300   -0.0220    0.0000
  band No.  band energies     occupation
    459      -0.3357      1.00000
    460      -0.2746      1.00000
    461      -0.2588      1.00000
    462      -0.2336      1.00000
    463      -0.2263      1.00000
    464      -0.1861      1.00000
    465       0.2775      0.00000
    466       0.9907      0.00000
    467       1.0096      0.00000
    468       1.0198      0.00000
    469       1.0479      0.00000
    470       1.1860      0.00000
```

The mean potential at the atoms differs from the perfect cell's so that −0.013 eV is added to each, and the perfect cell's highest filled level, −0.194 eV, is taken away. The shares are from VASP's projections on the atoms.

| Spin | Band | Level (eV) | Filling | Atoms spanned | Largest shares |
|---|---|---|---|---|---|
| up | 468 | 0.01 | 1.00 | 19.3 | Br35 8%, Br36 8%, Br65 7% |
| up | 469 | 0.87 | 0.00 | 3 | Cu12 53%, Br58 18%, Br60 12% |
| down | 464 | −0.01 | 1.00 | 16.7 | Br47 14%, Br89 14%, Pb117 5% |
| down | 465 | 0.46 | 0.00 | 3.5 | Br60 38%, Br45 36%, Cu12 9% |

E_defect − E_perfect = −2048.3752 − (−2048.2926) = −0.083 eV.

With the second sampling of k the same atoms gave this.

```
   1 F= -.20488470E+04 E0= -.20488470E+04  d E =-.148342E-13  mag=     4.0000
```

There the difference is −2048.8470 − (−2048.7644) = −0.083 eV. The error bar is √(0.000² + 0.003²), which is rounded to 0.01 eV.

Against the pure elements, with E_F = 0, E_f = −0.083 − (−9.486) + (−7.321) = 2.08 ± 0.01 eV. It becomes 2.08 − (−1.42) + (−2.21) = 1.29 eV when Br-rich and 2.08 − (−0.30) + (−0.53) = 1.85 eV when Br-poor.

##### Charge −1

VASP printed this energy after each step of the relaxation, in eV, and then these last iterations.

```
   1 F= -.20439018E+04 E0= -.20438978E+04  d E =-.786243E-02  mag=     5.0000
   1 F= -.20473986E+04 E0= -.20473986E+04  d E =-.204740E+04  mag=     5.0000
   2 F= -.20480489E+04 E0= -.20480489E+04  d E =-.204805E+04  mag=     5.0000
   3 F= -.20481655E+04 E0= -.20481655E+04  d E =-.204817E+04  mag=     5.0000
   4 F= -.20482115E+04 E0= -.20482115E+04  d E =-.204821E+04  mag=     5.0000
   5 F= -.20482367E+04 E0= -.20482367E+04  d E =-.204824E+04  mag=     5.0000
   6 F= -.20482476E+04 E0= -.20482476E+04  d E =-.204825E+04  mag=     5.0000
   7 F= -.20482542E+04 E0= -.20482542E+04  d E =-.204825E+04  mag=     5.0000
   8 F= -.20482578E+04 E0= -.20482578E+04  d E =-.204826E+04  mag=     5.0000
   9 F= -.20482639E+04 E0= -.20482639E+04  d E =-.204826E+04  mag=     5.0000
  10 F= -.20482640E+04 E0= -.20482640E+04  d E =-.204826E+04  mag=     5.0000
  11 F= -.20482675E+04 E0= -.20482675E+04  d E =-.204827E+04  mag=     5.0000
  12 F= -.20482643E+04 E0= -.20482643E+04  d E =-.204826E+04  mag=     5.0000
  13 F= -.20482685E+04 E0= -.20482685E+04  d E =-.204827E+04  mag=     5.0000
  14 F= -.20482661E+04 E0= -.20482661E+04  d E =-.204827E+04  mag=     5.0000
  15 F= -.20482698E+04 E0= -.20482698E+04  d E =-.204827E+04  mag=     5.0000
  16 F= -.20482690E+04 E0= -.20482690E+04  d E =-.204827E+04  mag=     5.0000
   1 F= -.20482708E+04 E0= -.20482708E+04  d E =-.126484E-16  mag=     5.0000
   1 F= -.20482650E+04 E0= -.20482650E+04  d E =-.101231E-13  mag=     5.0000

       N       E                     dE             d eps       ncg     rms          rms(c)
...
DAV:  10    -0.204826860556E+04    0.11414E-02   -0.23014E-02  2704   0.546E-01    0.314E-01
DAV:  11    -0.204826843577E+04    0.16978E-03   -0.34051E-03  2488   0.150E-01    0.268E-01
DAV:  12    -0.204826698899E+04    0.14468E-02   -0.12809E-03  1760   0.210E-01    0.155E-01
DAV:  13    -0.204826495056E+04    0.20384E-02   -0.59013E-03  2680   0.324E-01    0.137E-01
DAV:  14    -0.204826511243E+04   -0.16187E-03   -0.38256E-03  2424   0.129E-01    0.105E-01
DAV:  15    -0.204826504257E+04    0.69854E-04   -0.13081E-04  1040   0.606E-02
   1 F= -.20482650E+04 E0= -.20482650E+04  d E =-.101231E-13  mag=     5.0000

  free  energy   TOTEN  =     -2048.26504257 eV
  energy  without entropy=    -2048.26504257  energy(sigma->0) =    -2048.26504257
```

At this charge every ion could keep its nominal one. It started from the perfect crystal's positions, slightly shaken. In 19 steps F fell by 4.36 eV, E0 ended at −2048.2650 eV, and the largest force ended at 0.067 eV/Å. The cell's moment is 5.00 μB, against 4.00 without the defect. The relaxation and the second sampling of k took 241 min of wall time on 16 CPU cores.

Its atoms are B 1 to 11, Cu 12 to 24, Br 25 to 108 and Pb 109 to 120. These are the relaxed atoms nearest to the defect, and any others that moved far, with the moments that VASP found in their spheres.

| Atom | From the defect (Å) | Offset x, y, z (Å) | Moved (Å) | Moment (μB) |
|---|---|---|---|---|
| Cu12 (the defect's) | 0.00 | 0.00 0.00 0.00 | 0.37 | 0.53 |
| Br58 | 2.24 | 0.90 1.94 0.68 | 0.70 | 0.13 |
| Br60 | 2.27 | −1.23 −1.67 0.92 | 0.38 | 0.10 |
| Br45 | 2.33 | 0.44 −0.82 −2.14 | 0.26 | 0.10 |
| Br102 | 3.56 | 3.19 −1.37 0.79 | 0.19 | 0.00 |
| Br100 | 3.91 | −3.63 1.41 0.35 | 0.13 | 0.00 |
| Br65 | 4.07 | 0.98 −0.10 3.95 | 0.09 | 0.19 |
| Br61 | 4.09 | −1.72 2.42 −2.82 | 0.18 | 0.00 |
| B8 | 4.23 | −4.21 −0.28 −0.28 | 0.04 | 0.00 |
| Br87 | 4.33 | −3.72 −0.90 −2.02 | 0.09 | 0.00 |
| Pb113 | 4.45 | 0.44 1.24 −4.26 | 0.51 | 0.00 |
| Br103 | 4.50 | 2.60 2.38 −2.79 | 0.17 | 0.00 |
| Br44 | 4.71 | 0.73 −4.65 0.27 | 0.05 | 0.00 |
| Br35 | 4.97 | −0.67 2.98 3.92 | 0.05 | 0.19 |

VASP's levels round the last filled one were these, in eV.

```
 spin component 1
 k-point     1 :       0.2300   -0.0220    0.0000
  band No.  band energies     occupation
    464      -0.1590      1.00000
    465      -0.1070      1.00000
    466      -0.0825      1.00000
    467       0.0662      1.00000
    468       0.1158      1.00000
    469       0.1747      1.00000
    470       0.9744      0.00000
    471       1.0054      0.00000
    472       1.0756      0.00000
    473       1.1292      0.00000
    474       3.1933      0.00000
    475       3.2059      0.00000
 spin component 2
 k-point     1 :       0.2300   -0.0220    0.0000
  band No.  band energies     occupation
    459      -0.1959      1.00000
    460      -0.1051      1.00000
    461      -0.0980      1.00000
    462       0.0080      1.00000
    463       0.1669      1.00000
    464       0.2117      1.00000
    465       0.9018      0.00000
    466       0.9088      0.00000
    467       0.9332      0.00000
    468       0.9568      0.00000
    469       1.1037      0.00000
    470       1.1235      0.00000
```

The mean potential at the atoms differs from the perfect cell's so that −0.019 eV is added to each, and the perfect cell's highest filled level, −0.194 eV, is taken away. The shares are from VASP's projections on the atoms.

| Spin | Band | Level (eV) | Filling | Atoms spanned | Largest shares |
|---|---|---|---|---|---|
| up | 467 | 0.24 | 1.00 | 3.2 | Br58 50%, Br60 23%, Cu12 11% |
| up | 468 | 0.29 | 1.00 | 4.7 | Br60 33%, Br58 27%, Cu12 17% |
| up | 469 | 0.35 | 1.00 | 6.1 | Br58 26%, Br60 24%, Br45 15% |
| up | 470 | 1.15 | 0.00 | 4.3 | Cu22 40%, Cu23 22%, Br93 10% |
| down | 462 | 0.18 | 1.00 | 6.7 | Br45 32%, Br60 17%, Br47 9% |
| down | 463 | 0.34 | 1.00 | 2.8 | Br58 55%, Br60 18%, Cu12 15% |
| down | 464 | 0.39 | 1.00 | 3.6 | Br60 43%, Br58 27%, Cu12 14% |
| down | 465 | 1.08 | 0.00 | 9.9 | Cu15 22%, Cu20 13%, Cu19 11% |

VASP's potentials at the atoms were these, in eV.

```
       1 -34.8064       2 -35.0075       3 -34.9455       4 -34.8132       5 -34.9184
       6 -34.8369       7 -35.0065       8 -34.6868       9 -34.9468      10 -34.8397
      11 -34.9204      12 -75.1820      13 -76.0698      14 -76.0547      15 -76.1325
      16 -76.1156      17 -75.9751      18 -76.0314      19 -76.0585      20 -76.1195
      21 -76.1319      22 -76.1263      23 -76.0923      24 -76.0556      25 -69.7786
      26 -69.6885      27 -69.6677      28 -68.6211      29 -69.6292      30 -69.5212
      31 -69.6059      32 -69.5322      33 -68.5935      34 -68.9544      35 -69.5642
      36 -69.5818      37 -69.6221      38 -68.9586      39 -69.6998      40 -69.6250
      41 -69.7511      42 -68.5566      43 -69.6134      44 -69.4510      45 -68.5457
      46 -69.6028      47 -68.5749      48 -69.0300      49 -69.6225      50 -69.6367
      51 -69.6232      52 -68.8658      53 -69.6209      54 -69.5964      55 -69.6937
      56 -68.6754      57 -69.5791      58 -68.0091      59 -69.5843      60 -68.0217
      61 -68.5977      62 -68.6339      63 -69.5146      64 -69.5685      65 -69.5302
      66 -68.9938      67 -69.7795      68 -69.6876      69 -69.6654      70 -68.5832
      71 -69.5911      72 -69.5459      73 -69.6174      74 -69.5449      75 -68.6017
      76 -69.0039      77 -69.5508      78 -69.5875      79 -69.6237      80 -68.9542
      81 -69.7037      82 -69.6292      83 -69.7478      84 -68.4583      85 -69.6501
      86 -69.4839      87 -69.4558      88 -69.5943      89 -68.5792      90 -68.9997
      91 -69.6242      92 -69.6449      93 -69.6580      94 -68.8489      95 -69.6234
      96 -69.5988      97 -69.6928      98 -68.6279      99 -69.5721     100 -69.3253
     101 -69.6615     102 -69.3727     103 -68.5923     104 -68.9900     105 -69.5306
     106 -69.5772     107 -69.5406     108 -68.9945     109-102.3195     110-102.3405
     111-102.3292     112-102.2121     113-102.1766     114-102.3670     115-102.3357
     116-102.3319     117-102.3163     118-102.2077     119-102.3194     120-102.3692
```

The point-charge model gives +0.069 eV for the images. Beyond 4.27 Å the 111 far atoms' potentials differ from the model's by −0.031 V, with a scatter of 0.132 V. So E_corr = 0.069 − (−1)(−0.031) = +0.038 eV.

E_defect − E_perfect = −2048.2650 − (−2048.2926) = 0.028 eV.

With the second sampling of k the same atoms gave this.

```
   1 F= -.20487451E+04 E0= -.20487451E+04  d E =-.502001E-14  mag=     5.0000
```

There the difference is −2048.7451 − (−2048.7644) = 0.019 eV. The error bar is √(0.008² + 0.132² + 0.011²), which is rounded to 0.13 eV.

Against the pure elements, with E_F = 0, E_f = 0.028 + (0.038) − (−9.486) + (−7.321) + (−1)(−0.148) = 2.38 ± 0.13 eV. It becomes 2.38 − (−1.42) + (−2.21) = 1.59 eV when Br-rich and 2.38 − (−0.30) + (−0.53) = 2.14 eV when Br-poor.

##### Its transition levels

Its lowest states cross where E_F = (2.38 − (2.08))/1 = 0.30 eV, from 0 to −1.

#### The Cu-on-Pb antisite, on site Pb6

##### Charge +2, started with one Pb oxidised by two

VASP printed this energy after each step of the relaxation, in eV, and then these last iterations.

```
   1 F= -.19983424E+04 E0= -.19983347E+04  d E =-.153118E-01  mag=     5.3854
   1 F= -.19988116E+04 E0= -.19988010E+04  d E =-.199881E+04  mag=     5.4470
   2 F= -.19990019E+04 E0= -.19989958E+04  d E =-.199900E+04  mag=     3.6095
   3 F= -.19990352E+04 E0= -.19990270E+04  d E =-.199904E+04  mag=     2.8862
   4 F= -.19990338E+04 E0= -.19990250E+04  d E =-.199903E+04  mag=     2.7126
   5 F= -.19990542E+04 E0= -.19990456E+04  d E =-.199905E+04  mag=     3.1723
   6 F= -.19990569E+04 E0= -.19990469E+04  d E =-.199906E+04  mag=     3.0155
   7 F= -.19990690E+04 E0= -.19990596E+04  d E =-.199907E+04  mag=     3.0043
   8 F= -.19990737E+04 E0= -.19990641E+04  d E =-.199907E+04  mag=     3.0021
   9 F= -.19990753E+04 E0= -.19990657E+04  d E =-.199908E+04  mag=     2.9998
  10 F= -.19990770E+04 E0= -.19990674E+04  d E =-.199908E+04  mag=     3.0126
  11 F= -.19990759E+04 E0= -.19990664E+04  d E =-.199908E+04  mag=     3.0038
  12 F= -.19990768E+04 E0= -.19990673E+04  d E =-.199908E+04  mag=     2.9959
  13 F= -.19990672E+04 E0= -.19990579E+04  d E =-.199907E+04  mag=     3.0129
  14 F= -.19990772E+04 E0= -.19990677E+04  d E =-.199908E+04  mag=     3.0005
  15 F= -.19990654E+04 E0= -.19990556E+04  d E =-.199907E+04  mag=     2.9895
   1 F= -.19990654E+04 E0= -.19990556E+04  d E =-.196171E-01  mag=     3.0000

       N       E                     dE             d eps       ncg     rms          rms(c)
DAV:   1    -0.199907673050E+04   -0.19991E+04   -0.96450E-02  1680   0.434E-01    0.112E+00
DAV:   2    -0.199908498933E+04   -0.82588E-02   -0.62564E-01  2472   0.178E+00    0.162E+00
DAV:   3    -0.199906023208E+04    0.24757E-01   -0.55406E-02  2440   0.122E+00    0.645E-01
DAV:   4    -0.199906395524E+04   -0.37232E-02   -0.23246E-02  2088   0.297E-01    0.966E-02
DAV:   5    -0.199906548897E+04   -0.15337E-02   -0.36550E-03  2016   0.153E-01    0.167E-01
DAV:   6    -0.199906538992E+04    0.99056E-04   -0.10086E-03  1024   0.100E-01
   1 F= -.19990654E+04 E0= -.19990556E+04  d E =-.196171E-01  mag=     3.0000

  free  energy   TOTEN  =     -1999.06538992 eV
  energy  without entropy=    -1999.04577283  energy(sigma->0) =    -1999.05558137
```

It started from the atoms of charge 0, with that cation's neighbours drawn in. In 17 steps F fell by 0.72 eV, E0 ended at −1999.0556 eV, and the largest force ended at 0.128 eV/Å. The cell's moment is 3.00 μB, against 4.00 without the defect. The relaxation and the second sampling of k took 312 min of wall time on 16 CPU cores.

Its atoms are B 1 to 12, Cu 13 to 25, Br 26 to 109 and Pb 110 to 120. These are the relaxed atoms nearest to the defect, and any others that moved far, with the moments that VASP found in their spheres.

| Atom | From the defect (Å) | Offset x, y, z (Å) | Moved (Å) | Moment (μB) |
|---|---|---|---|---|
| Cu19 (the defect's) | 0.00 | 0.00 0.00 0.00 | 1.56 | 0.54 |
| Br99 | 2.28 | −2.10 0.48 −0.75 | 0.11 | 0.10 |
| Br57 | 2.28 | 2.11 0.48 −0.73 | 0.13 | 0.10 |
| Br67 | 2.35 | 0.02 −1.65 1.67 | 0.14 | 0.09 |
| Br54 | 3.23 | 0.12 −2.60 −1.90 | 0.10 | 0.00 |
| Br26 | 4.07 | 0.06 3.66 −1.78 | 0.04 | −0.01 |
| Br35 | 4.14 | 2.08 1.50 3.25 | 0.10 | −0.01 |
| Br77 | 4.16 | −2.10 1.54 3.25 | 0.09 | −0.01 |
| Br27 | 4.28 | 0.18 1.29 −4.08 | 0.06 | 0.00 |
| B2 | 4.63 | −0.38 3.01 −3.50 | 0.03 | 0.00 |
| Pb120 | 4.64 | 4.26 1.42 1.19 | 0.32 | 0.00 |
| Pb115 | 4.79 | −2.12 −1.23 4.11 | 0.15 | 0.00 |
| Pb110 | 4.82 | 2.15 −1.26 4.13 | 0.12 | 0.00 |
| B6 | 4.85 | −0.52 −3.19 −3.61 | 0.07 | 0.00 |

VASP's levels round the last filled one were these, in eV.

```
 spin component 1
 k-point     1 :       0.2300   -0.0220    0.0000
  band No.  band energies     occupation
    456      -0.4398      1.00000
    457      -0.4217      1.00000
    458      -0.3728      1.00000
    459      -0.3245      0.92886
    460      -0.3154      0.79467
    461      -0.3128      0.73828
    462      -0.2983      0.34765
    463      -0.2914      0.19054
    464       1.0047      0.00000
    465       1.0124      0.00000
    466       1.0732      0.00000
    467       1.0820      0.00000
 spin component 2
 k-point     1 :       0.2300   -0.0220    0.0000
  band No.  band energies     occupation
    453      -0.4638      1.00000
    454      -0.4549      1.00000
    455      -0.4334      1.00000
    456      -0.3941      1.00000
    457      -0.3739      1.00000
    458      -0.3688      1.00000
    459       0.4412      0.00000
    460       0.7503      0.00000
    461       0.7598      0.00000
    462       0.7793      0.00000
    463       0.7906      0.00000
    464       0.9485      0.00000
```

The mean potential at the atoms differs from the perfect cell's so that +0.104 eV is added to each, and the perfect cell's highest filled level, −0.194 eV, is taken away. The shares are from VASP's projections on the atoms.

| Spin | Band | Level (eV) | Filling | Atoms spanned | Largest shares |
|---|---|---|---|---|---|
| up | 461 | −0.01 | 0.74 | 50.1 | Br34 7%, Br76 4%, Br62 3% |
| up | 462 | 0.00 | 0.35 | 39.2 | Br90 6%, Br29 5%, Br71 5% |
| down | 458 | −0.07 | 1.00 | 24.5 | Br34 12%, Br76 7%, Br85 6% |
| down | 459 | 0.74 | 0.00 | 2.3 | Cu19 63%, Br99 11%, Br57 11% |
| down | 460 | 1.05 | 0.00 | 14.5 | Cu18 15%, Cu14 13%, Cu22 8% |
| down | 461 | 1.06 | 0.00 | 15.6 | Cu25 13%, Cu15 11%, Cu21 10% |

The orbital that holds the hole, or part of it, spans 50.6 atoms and lies near the valence band's edge, so the hole has gone to the band. From this start the defect doesn't localise that carrier, so this isn't counted as a charge state of its own. The carrier is taken as free, which leaves out any weaker binding.

##### Charge +1

VASP printed this energy after each step of the relaxation, in eV, and then these last iterations.

```
   1 F= -.19971542E+04 E0= -.19971478E+04  d E =-.127587E-01  mag=     2.0149
   1 F= -.19982984E+04 E0= -.19982897E+04  d E =-.199830E+04  mag=     5.2020
   2 F= -.19990412E+04 E0= -.19990343E+04  d E =-.199904E+04  mag=     5.3052
   3 F= -.19992904E+04 E0= -.19992904E+04  d E =-.199929E+04  mag=     5.6342
   4 F= -.19993978E+04 E0= -.19993900E+04  d E =-.199940E+04  mag=     4.8659
   5 F= -.19995612E+04 E0= -.19995596E+04  d E =-.199956E+04  mag=     4.0427
   6 F= -.19995387E+04 E0= -.19995349E+04  d E =-.199954E+04  mag=     3.0756
   7 F= -.19995398E+04 E0= -.19995330E+04  d E =-.199954E+04  mag=     4.0639
   8 F= -.19995727E+04 E0= -.19995652E+04  d E =-.199957E+04  mag=     4.2244
   9 F= -.19995783E+04 E0= -.19995702E+04  d E =-.199958E+04  mag=     4.2573
  10 F= -.19995830E+04 E0= -.19995750E+04  d E =-.199958E+04  mag=     4.6047
  11 F= -.19995517E+04 E0= -.19995480E+04  d E =-.199955E+04  mag=     5.5481
  12 F= -.19995882E+04 E0= -.19995831E+04  d E =-.199959E+04  mag=     5.6550
  13 F= -.19995985E+04 E0= -.19995924E+04  d E =-.199960E+04  mag=     5.1249
  14 F= -.19995873E+04 E0= -.19995805E+04  d E =-.199959E+04  mag=     4.6223
  15 F= -.19995982E+04 E0= -.19995917E+04  d E =-.199960E+04  mag=     4.8175
  16 F= -.19995981E+04 E0= -.19995901E+04  d E =-.199960E+04  mag=     4.3180
  17 F= -.19995983E+04 E0= -.19995907E+04  d E =-.199960E+04  mag=     4.7971
  18 F= -.19995931E+04 E0= -.19995853E+04  d E =-.199959E+04  mag=     4.8537
   1 F= -.19996011E+04 E0= -.19995950E+04  d E =-.121775E-01  mag=     3.9626

       N       E                     dE             d eps       ncg     rms          rms(c)
...
DAV:   8    -0.199960570246E+04    0.27820E-02   -0.40366E-02  2680   0.544E-01    0.402E-01
DAV:   9    -0.199960559761E+04    0.10485E-03   -0.54630E-03  2552   0.215E-01    0.384E-01
DAV:  10    -0.199960272798E+04    0.28696E-02   -0.89463E-03  2208   0.283E-01    0.262E-01
DAV:  11    -0.199960149414E+04    0.12338E-02   -0.12096E-02  2792   0.265E-01    0.312E-01
DAV:  12    -0.199960097461E+04    0.51953E-03   -0.46713E-03  2320   0.133E-01    0.210E-01
DAV:  13    -0.199960107404E+04   -0.99429E-04   -0.49157E-04  1056   0.527E-02
   1 F= -.19996011E+04 E0= -.19995950E+04  d E =-.121775E-01  mag=     3.9626

  free  energy   TOTEN  =     -1999.60107404 eV
  energy  without entropy=    -1999.58889657  energy(sigma->0) =    -1999.59498530
```

It started from the perfect crystal's positions, with the bonds round one or two ions bent to hold the extra charge, slightly shaken. In 20 steps F fell by 2.45 eV, E0 ended at −1999.5950 eV, and the largest force ended at 0.026 eV/Å. The cell's moment is 4.00 μB, against 4.00 without the defect. The relaxation and the second sampling of k took 227 min of wall time on 16 CPU cores.

Its atoms are B 1 to 12, Cu 13 to 25, Br 26 to 109 and Pb 110 to 120. These are the relaxed atoms nearest to the defect, and any others that moved far, with the moments that VASP found in their spheres.

| Atom | From the defect (Å) | Offset x, y, z (Å) | Moved (Å) | Moment (μB) |
|---|---|---|---|---|
| Cu19 (the defect's) | 0.00 | 0.00 0.00 0.00 | 0.56 | 0.53 |
| Br99 | 2.42 | −1.71 −0.07 −1.72 | 0.67 | 0.09 |
| Br57 | 2.43 | 1.73 −0.14 −1.70 | 0.66 | 0.08 |
| Br35 | 2.53 | 1.77 0.48 1.74 | 0.47 | 0.07 |
| Br77 | 2.53 | −1.78 0.46 1.75 | 0.44 | 0.07 |
| Br67 | 2.78 | 0.02 −2.73 0.53 | 0.31 | −0.03 |
| Br39 | 3.84 | −0.22 3.79 0.53 | 0.03 | −0.01 |
| Pb115 | 4.22 | −2.09 −2.36 2.80 | 0.14 | 0.00 |
| Pb110 | 4.23 | 2.12 −2.35 2.80 | 0.15 | 0.00 |
| Pb120 | 4.30 | −4.27 0.42 −0.31 | 0.07 | 0.00 |
| Br26 | 4.33 | 0.13 2.96 −3.16 | 0.22 | −0.03 |
| Br54 | 4.55 | −0.02 −3.32 −3.11 | 0.10 | 0.00 |
| Br34 | 4.81 | 0.02 −1.51 4.56 | 0.11 | −0.01 |
| Br109 | 4.92 | −4.24 −2.45 0.44 | 0.05 | −0.01 |
| Br76 | 6.18 | −4.26 −1.18 4.32 | 0.37 | 0.00 |

VASP's levels round the last filled one were these, in eV.

```
 spin component 1
 k-point     1 :       0.2300   -0.0220    0.0000
  band No.  band energies     occupation
    457      -0.3651      1.00000
    458      -0.3496      1.00000
    459      -0.3418      1.00000
    460      -0.2830      0.96688
    461      -0.2780      0.93155
    462      -0.2682      0.78578
    463      -0.2503      0.31802
    464       1.0334      0.00000
    465       1.0409      0.00000
    466       1.1132      0.00000
    467       1.1213      0.00000
    468       3.0581      0.00000
 spin component 2
 k-point     1 :       0.2300   -0.0220    0.0000
  band No.  band energies     occupation
    453      -0.4362      1.00000
    454      -0.4142      1.00000
    455      -0.3728      1.00000
    456      -0.3581      1.00000
    457      -0.3204      1.00000
    458      -0.2972      0.99777
    459       0.8565      0.00000
    460       0.8709      0.00000
    461       0.8822      0.00000
    462       0.8982      0.00000
    463       1.0092      0.00000
    464       1.0527      0.00000
```

The mean potential at the atoms differs from the perfect cell's so that +0.083 eV is added to each, and the perfect cell's highest filled level, −0.194 eV, is taken away. The shares are from VASP's projections on the atoms.

| Spin | Band | Level (eV) | Filling | Atoms spanned | Largest shares |
|---|---|---|---|---|---|
| up | 462 | 0.01 | 0.79 | 46 | Br37 4%, Br36 4%, Br58 3% |
| up | 463 | 0.03 | 0.32 | 31.4 | Br85 8%, Br43 8%, Br29 6% |
| down | 458 | −0.02 | 1.00 | 30.3 | Br85 7%, Br43 6%, Br67 6% |
| down | 459 | 1.13 | 0.00 | 10.8 | Cu18 17%, Cu14 15%, Cu22 13% |

The orbital that holds the hole, or part of it, spans 46 atoms and lies near the valence band's edge, so the hole has gone to the band. From this start the defect doesn't localise that carrier, so this isn't counted as a charge state of its own. The carrier is taken as free, which leaves out any weaker binding.

##### Charge 0

VASP printed this energy after each step of the relaxation, in eV, and then these last iterations.

```
   1 F= -.19993752E+04 E0= -.19993752E+04  d E =-.748355E-05  mag=     5.0000
   1 F= -.19995187E+04 E0= -.19995187E+04  d E =-.199952E+04  mag=     5.0000
   2 F= -.19995680E+04 E0= -.19995680E+04  d E =-.199957E+04  mag=     5.0000
   3 F= -.19995895E+04 E0= -.19995895E+04  d E =-.199959E+04  mag=     5.0000
   4 F= -.19995978E+04 E0= -.19995978E+04  d E =-.199960E+04  mag=     5.0000
   5 F= -.19996018E+04 E0= -.19996018E+04  d E =-.199960E+04  mag=     5.0000
   6 F= -.19996033E+04 E0= -.19996033E+04  d E =-.199960E+04  mag=     5.0000
   7 F= -.19996021E+04 E0= -.19996021E+04  d E =-.199960E+04  mag=     5.0000
   8 F= -.19996051E+04 E0= -.19996051E+04  d E =-.199961E+04  mag=     5.0000
   9 F= -.19996010E+04 E0= -.19996010E+04  d E =-.199960E+04  mag=     5.0000
  10 F= -.19996056E+04 E0= -.19996056E+04  d E =-.199961E+04  mag=     5.0000
  11 F= -.19996013E+04 E0= -.19996013E+04  d E =-.199960E+04  mag=     5.0000
  12 F= -.19996059E+04 E0= -.19996059E+04  d E =-.199961E+04  mag=     5.0000
   1 F= -.19996058E+04 E0= -.19996058E+04  d E =-.927865E-20  mag=     5.0000

       N       E                     dE             d eps       ncg     rms          rms(c)
...
DAV:   5    -0.199961663312E+04   -0.27746E-01   -0.36456E-01  2368   0.116E+00    0.109E+00
DAV:   6    -0.199961489590E+04    0.17372E-02   -0.29515E-02  2832   0.447E-01    0.689E-01
DAV:   7    -0.199960736286E+04    0.75330E-02   -0.14176E-02  2712   0.351E-01    0.396E-01
DAV:   8    -0.199960610240E+04    0.12605E-02   -0.13245E-02  2560   0.273E-01    0.140E-01
DAV:   9    -0.199960587912E+04    0.22328E-03   -0.43043E-03  2528   0.132E-01    0.152E-01
DAV:  10    -0.199960576624E+04    0.11289E-03   -0.41267E-04  1168   0.491E-02
   1 F= -.19996058E+04 E0= -.19996058E+04  d E =-.927865E-20  mag=     5.0000

  free  energy   TOTEN  =     -1999.60576624 eV
  energy  without entropy=    -1999.60576624  energy(sigma->0) =    -1999.60576624
```

At this charge every ion could keep its nominal one. It started from PET-MAD's structure, slightly shaken. In 14 steps F fell by 0.23 eV, E0 ended at −1999.6058 eV, and the largest force ended at 0.046 eV/Å. The cell's moment is 5.00 μB, against 4.00 without the defect. The relaxation and the second sampling of k took 56 min of wall time on 16 CPU cores.

Its atoms are B 1 to 12, Cu 13 to 25, Br 26 to 109 and Pb 110 to 120. These are the relaxed atoms nearest to the defect, and any others that moved far, with the moments that VASP found in their spheres.

| Atom | From the defect (Å) | Offset x, y, z (Å) | Moved (Å) | Moment (μB) |
|---|---|---|---|---|
| Cu19 (the defect's) | 0.00 | 0.00 0.00 0.00 | 1.53 | 0.54 |
| Br99 | 2.27 | −2.11 0.44 −0.73 | 0.11 | 0.10 |
| Br57 | 2.28 | 2.12 0.43 −0.71 | 0.14 | 0.10 |
| Br67 | 2.35 | 0.02 −1.67 1.65 | 0.15 | 0.10 |
| Br54 | 3.27 | 0.13 −2.65 −1.91 | 0.12 | 0.00 |
| Br26 | 4.01 | 0.05 3.61 −1.76 | 0.04 | 0.00 |
| Br35 | 4.14 | 2.10 1.43 3.27 | 0.07 | 0.00 |
| Br77 | 4.15 | −2.08 1.45 3.28 | 0.05 | 0.00 |
| Br27 | 4.26 | 0.16 1.24 −4.07 | 0.05 | 0.00 |
| B2 | 4.59 | −0.40 2.96 −3.48 | 0.02 | 0.00 |
| Pb120 | 4.66 | −4.27 1.37 1.24 | 0.36 | 0.00 |
| Pb115 | 4.83 | −2.12 −1.31 4.14 | 0.10 | 0.00 |
| Pb110 | 4.86 | 2.16 −1.33 4.14 | 0.08 | 0.00 |
| Br109 | 4.86 | −4.23 −1.56 1.81 | 0.06 | 0.01 |

VASP's levels round the last filled one were these, in eV.

```
 spin component 1
 k-point     1 :       0.2300   -0.0220    0.0000
  band No.  band energies     occupation
    458      -0.3430      1.00000
    459      -0.2933      1.00000
    460      -0.2683      1.00000
    461      -0.2558      1.00000
    462      -0.2397      1.00000
    463      -0.1853      1.00000
    464       1.0373      0.00000
    465       1.0451      0.00000
    466       1.1258      0.00000
    467       1.1338      0.00000
    468       3.1227      0.00000
    469       3.1668      0.00000
 spin component 2
 k-point     1 :       0.2300   -0.0220    0.0000
  band No.  band energies     occupation
    453      -0.4114      1.00000
    454      -0.3481      1.00000
    455      -0.3390      1.00000
    456      -0.2900      1.00000
    457      -0.2440      1.00000
    458      -0.1847      1.00000
    459       0.3880      0.00000
    460       0.9245      0.00000
    461       0.9325      0.00000
    462       0.9478      0.00000
    463       0.9603      0.00000
    464       1.1156      0.00000
```

The mean potential at the atoms differs from the perfect cell's so that +0.064 eV is added to each, and the perfect cell's highest filled level, −0.194 eV, is taken away. The shares are from VASP's projections on the atoms.

| Spin | Band | Level (eV) | Filling | Atoms spanned | Largest shares |
|---|---|---|---|---|---|
| up | 463 | 0.07 | 1.00 | 9.9 | Br90 21%, Br48 16%, Br39 10% |
| up | 464 | 1.30 | 0.00 | 8.6 | Cu17 19%, Cu16 19%, Cu24 13% |
| down | 458 | 0.07 | 1.00 | 9.9 | Br90 21%, Br48 16%, Br39 10% |
| down | 459 | 0.65 | 0.00 | 2.3 | Cu19 63%, Br99 11%, Br67 11% |

E_defect − E_perfect = −1999.6058 − (−2048.2926) = 48.687 eV.

With the second sampling of k the same atoms gave this.

```
   1 F= -.20000786E+04 E0= -.20000786E+04  d E =-.518309E-17  mag=     5.0000
```

There the difference is −2000.0786 − (−2048.7644) = 48.686 eV. The error bar is √(0.001² + 0.002²), which is rounded to 0.01 eV.

Against the pure elements, with E_F = 0, E_f = 48.687 − (−9.486) + (−55.900) = 2.27 ± 0.01 eV. It becomes 2.27 − (−1.42) + (−3.15) = 0.53 eV when Br-rich and 2.27 − (−0.30) + (−2.04) = 0.53 eV when Br-poor.

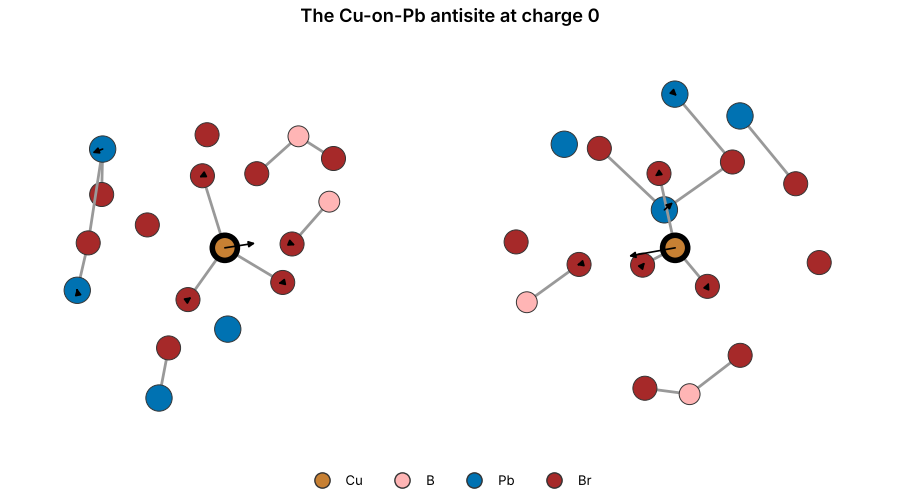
The relaxed atoms within 5.3 Å of the Cu-on-Pb antisite at charge 0, in two views. The defect's own atom has a thick black ring. An arrow starts at an atom's new place and shows the move that brought it there, at true scale, where that is over 0.1 Å.

##### Charge −1

VASP printed this energy after each step of the relaxation, in eV, and then these last iterations.

```
   1 F= -.19973788E+04 E0= -.19973758E+04  d E =-.613286E-02  mag=     4.0009
   1 F= -.19981619E+04 E0= -.19981596E+04  d E =-.447285E-02  mag=     4.0000
   1 F= -.19981602E+04 E0= -.19981559E+04  d E =-.846240E-02  mag=     3.5852
   1 F= -.19986315E+04 E0= -.19986256E+04  d E =-.117309E-01  mag=     4.0003
   1 F= -.19984912E+04 E0= -.19984838E+04  d E =-.149469E-01  mag=     4.0275
   1 F= -.19987105E+04 E0= -.19987040E+04  d E =-.130940E-01  mag=     4.0005
   1 F= -.19987743E+04 E0= -.19987671E+04  d E =-.145170E-01  mag=     4.0001
   1 F= -.19987871E+04 E0= -.19987798E+04  d E =-.145644E-01  mag=     4.0007
   1 F= -.19987899E+04 E0= -.19987826E+04  d E =-.144829E-01  mag=     4.0009
   1 F= -.19987977E+04 E0= -.19987907E+04  d E =-.140424E-01  mag=     4.0010

       N       E                     dE             d eps       ncg     rms          rms(c)
DAV:   1    -0.199880520021E+04   -0.19988E+04   -0.63839E-02  1410   0.404E-01    0.351E+00
DAV:   2    -0.199879681732E+04    0.83829E-02   -0.10471E-02  1410   0.475E-01    0.186E+00
DAV:   3    -0.199879769441E+04   -0.87709E-03   -0.17041E-02  1155   0.254E-01
   1 F= -.19987977E+04 E0= -.19987907E+04  d E =-.140424E-01  mag=     4.0010

  free  energy   TOTEN  =     -1998.79769441 eV
  energy  without entropy=    -1998.78365206  energy(sigma->0) =    -1998.79067323
```

It started from the perfect crystal's positions, with the bonds round one or two ions bent to hold the extra charge, slightly shaken. In 10 steps F fell by 1.42 eV, E0 ended at −1998.7907 eV, and the largest force ended at 0.078 eV/Å. The cell's moment is 4.00 μB, against 4.00 without the defect. The last 8 of those steps, a run of their own, and the second sampling of k took 345 min of wall time on 60 CPU cores.

Its atoms are B 1 to 12, Cu 13 to 25, Br 26 to 109 and Pb 110 to 120. These are the relaxed atoms nearest to the defect, and any others that moved far, with the moments that VASP found in their spheres.

| Atom | From the defect (Å) | Offset x, y, z (Å) | Moved (Å) | Moment (μB) |
|---|---|---|---|---|
| Cu19 (the defect's) | 0.00 | 0.00 0.00 0.00 | 0.54 | 0.31 |
| Br99 | 2.46 | −1.80 −0.07 −1.67 | 0.54 | 0.04 |
| Br57 | 2.48 | 1.82 −0.13 −1.68 | 0.50 | 0.05 |
| Br35 | 2.66 | 1.80 0.62 1.86 | 0.42 | 0.03 |
| Br67 | 2.67 | 0.00 −2.59 0.67 | 0.25 | 0.00 |
| Br77 | 2.74 | −1.87 0.61 1.90 | 0.35 | 0.03 |
| Br39 | 3.93 | −0.27 3.87 0.65 | 0.01 | 0.00 |
| Pb110 | 4.16 | 2.09 −2.11 2.91 | 0.11 | 0.00 |
| Pb115 | 4.17 | −2.11 −2.11 2.91 | 0.09 | 0.00 |
| Br26 | 4.23 | 0.05 2.98 −2.99 | 0.14 | 0.00 |
| Pb120 | 4.30 | 4.26 0.50 −0.25 | 0.01 | 0.00 |
| Br54 | 4.43 | 0.02 −3.25 −3.01 | 0.06 | 0.00 |
| Br109 | 4.91 | −4.26 −2.36 0.59 | 0.03 | 0.00 |
| Br34 | 4.94 | 0.00 −1.37 4.75 | 0.04 | 0.00 |

VASP's levels round the last filled one were these, in eV.

```
 spin component 1
 k-point     1 :       0.2300   -0.0220    0.0000
  band No.  band energies     occupation
    458      -0.2636      1.00000
    459      -0.2240      1.00000
    460      -0.1808      1.00000
    461      -0.0821      1.00000
    462      -0.0707      1.00000
    463      -0.0474      1.00000
    464       1.0934      0.00022
    465       1.1014      0.00002
    466       1.1991      0.00000
    467       1.2083      0.00000
    468       3.0448      0.00000
    469       3.1506      0.00000
 spin component 2
 k-point     1 :       0.2300   -0.0220    0.0000
  band No.  band energies     occupation
    454      -0.3375      1.00000
    455      -0.3088      1.00000
    456      -0.2855      1.00000
    457      -0.1959      1.00000
    458      -0.0984      1.00000
    459       1.0428      0.52187
    460       1.0495      0.33760
    461       1.0590      0.13767
    462       1.0833      0.00252
    463       1.0960      0.00011
    464       1.2520      0.00000
    465       1.2706      0.00000
```

The mean potential at the atoms differs from the perfect cell's so that +0.036 eV is added to each, and the perfect cell's highest filled level, −0.194 eV, is taken away. The shares are from VASP's projections on the atoms.

| Spin | Band | Level (eV) | Filling | Atoms spanned | Largest shares |
|---|---|---|---|---|---|
| up | 461 | 0.15 | 1.00 | 27.6 | Br79 6%, Br78 6%, Br100 5% |
| up | 462 | 0.16 | 1.00 | 28.9 | Br37 6%, Br36 6%, Br58 5% |
| up | 463 | 0.18 | 1.00 | 5.7 | Cu19 29%, Br57 19%, Br99 18% |
| up | 464 | 1.32 | 0.00 | 8.4 | Cu16 21%, Cu17 18%, Cu24 12% |
| down | 458 | 0.13 | 1.00 | 6.3 | Cu19 30%, Br67 18%, Br57 13% |
| down | 459 | 1.27 | 0.52 | 2.5 | Cu19 61%, Br57 8%, Br99 8% |
| down | 460 | 1.28 | 0.34 | 14 | Cu22 15%, Cu18 13%, Cu13 10% |

The orbital that holds the electron, or part of it, spans 14 atoms and lies near the conduction band's edge, so the electron has gone to the band. From this start the defect doesn't localise that carrier, so this isn't counted as a charge state of its own. The carrier is taken as free, which leaves out any weaker binding.

##### Its transition levels

Only charge 0 counts as a state of its own, so no level is found.

#### The B vacancy, on site B4

##### Charge +1

VASP printed this energy after each step of the relaxation, in eV, and then these last iterations.

```
   1 F= -.20350903E+04 E0= -.20350846E+04  d E =-.113209E-01  mag=     7.3922
   1 F= -.20364612E+04 E0= -.20364587E+04  d E =-.500424E-02  mag=     6.0126
   1 F= -.20369496E+04 E0= -.20369475E+04  d E =-.425735E-02  mag=     4.0008
   1 F= -.20365586E+04 E0= -.20365584E+04  d E =-.266677E-03  mag=     2.0003
   1 F= -.20372627E+04 E0= -.20372624E+04  d E =-.587382E-03  mag=     2.0009
   1 F= -.20374648E+04 E0= -.20374608E+04  d E =-.797488E-02  mag=     5.7414
   1 F= -.20373783E+04 E0= -.20373740E+04  d E =-.869517E-02  mag=     3.6817
   1 F= -.20374617E+04 E0= -.20374576E+04  d E =-.203746E+04  mag=     3.6394
   2 F= -.20377882E+04 E0= -.20377882E+04  d E =-.203779E+04  mag=     3.5785
   3 F= -.20379223E+04 E0= -.20379223E+04  d E =-.203792E+04  mag=     4.0694
   4 F= -.20378909E+04 E0= -.20378909E+04  d E =-.203789E+04  mag=     3.9921
   5 F= -.20380708E+04 E0= -.20380708E+04  d E =-.203807E+04  mag=     4.1234
   6 F= -.20381496E+04 E0= -.20381496E+04  d E =-.203815E+04  mag=     3.9927
   7 F= -.20381910E+04 E0= -.20381910E+04  d E =-.203819E+04  mag=     4.0025
   8 F= -.20382351E+04 E0= -.20382351E+04  d E =-.203824E+04  mag=     4.0000
   9 F= -.20382807E+04 E0= -.20382807E+04  d E =-.203828E+04  mag=     4.0223
  10 F= -.20383189E+04 E0= -.20383189E+04  d E =-.203832E+04  mag=     4.0036
  11 F= -.20383347E+04 E0= -.20383347E+04  d E =-.203833E+04  mag=     3.9971
  12 F= -.20383493E+04 E0= -.20383493E+04  d E =-.203835E+04  mag=     3.9997
  13 F= -.20383736E+04 E0= -.20383736E+04  d E =-.203837E+04  mag=     4.0082
  14 F= -.20383848E+04 E0= -.20383848E+04  d E =-.203838E+04  mag=     4.0013
  15 F= -.20383890E+04 E0= -.20383890E+04  d E =-.203839E+04  mag=     4.0048
  16 F= -.20383994E+04 E0= -.20383994E+04  d E =-.203840E+04  mag=     4.0020
  17 F= -.20383982E+04 E0= -.20383982E+04  d E =-.203840E+04  mag=     4.0026
  18 F= -.20384063E+04 E0= -.20384063E+04  d E =-.203841E+04  mag=     4.0025
  19 F= -.20384053E+04 E0= -.20384053E+04  d E =-.203841E+04  mag=     3.9990
  20 F= -.20384099E+04 E0= -.20384099E+04  d E =-.203841E+04  mag=     3.9993
  21 F= -.20384087E+04 E0= -.20384087E+04  d E =-.203841E+04  mag=     3.9978
  22 F= -.20384112E+04 E0= -.20384112E+04  d E =-.203841E+04  mag=     4.0018
  23 F= -.20384093E+04 E0= -.20384093E+04  d E =-.203841E+04  mag=     4.0020
  24 F= -.20384149E+04 E0= -.20384149E+04  d E =-.203841E+04  mag=     4.0023
  25 F= -.20384151E+04 E0= -.20384151E+04  d E =-.203842E+04  mag=     3.9955
  26 F= -.20384141E+04 E0= -.20384141E+04  d E =-.203841E+04  mag=     3.9990
  27 F= -.20384140E+04 E0= -.20384140E+04  d E =-.203841E+04  mag=     3.9990
   1 F= -.20384141E+04 E0= -.20384141E+04  d E =-.193831E-26  mag=     4.0000

       N       E                     dE             d eps       ncg     rms          rms(c)
DAV:   1    -0.203841406043E+04   -0.20384E+04   -0.44125E-04  1290   0.121E-01    0.223E-02
DAV:   2    -0.203841409029E+04   -0.29856E-04   -0.42593E-04  1095   0.583E-02    0.193E-02
DAV:   3    -0.203841409224E+04   -0.19475E-05   -0.12996E-04  1050   0.325E-02    0.194E-02
DAV:   4    -0.203841409711E+04   -0.48749E-05   -0.55047E-05  1050   0.161E-02
   1 F= -.20384141E+04 E0= -.20384141E+04  d E =-.193831E-26  mag=     4.0000

  free  energy   TOTEN  =     -2038.41409711 eV
  energy  without entropy=    -2038.41409711  energy(sigma->0) =    -2038.41409711
```

It has 4 holes more than the nominal charges would give. It started from the perfect crystal's positions, with the bonds round one or two ions bent to hold the extra charge, slightly shaken. In 35 steps F fell by 3.32 eV, E0 ended at −2038.4141 eV, and the largest force ended at 0.065 eV/Å. The cell's moment is 4.00 μB, against 4.00 without the defect. The last 29 of those steps, a run of their own, and the second sampling of k took 76 min of wall time on 60 CPU cores.

Its atoms are B 1 to 11, Cu 12 to 23, Br 24 to 107 and Pb 108 to 119. These are the relaxed atoms nearest to the defect, and any others that moved far, with the moments that VASP found in their spheres.

| Atom | From the defect (Å) | Offset x, y, z (Å) | Moved (Å) | Moment (μB) |
|---|---|---|---|---|
| Br39 | 0.68 | 0.39 −0.50 −0.25 | 1.53 | 0.02 |
| Br38 | 2.18 | 0.60 1.56 1.41 | 1.55 | 0.00 |
| Br54 | 2.57 | 1.38 0.80 −2.01 | 1.03 | 0.00 |
| Br96 | 3.53 | −3.11 1.14 −1.23 | 0.28 | 0.00 |
| B9 | 3.93 | −3.93 −0.05 −0.01 | 0.37 | 0.00 |
| Br27 | 3.94 | 1.73 −2.40 2.60 | 0.17 | 0.00 |
| Br69 | 4.27 | −2.31 −2.46 2.62 | 0.32 | 0.00 |
| Br80 | 4.55 | 4.16 0.61 1.73 | 0.53 | 0.00 |
| Br42 | 4.60 | −0.56 −1.12 −4.43 | 0.32 | −0.17 |
| Br41 | 4.61 | 1.15 3.68 2.52 | 0.26 | 0.00 |
| Br81 | 4.65 | 4.24 −1.83 −0.50 | 0.33 | 0.00 |
| Br53 | 4.69 | −1.09 4.50 −0.77 | 0.11 | 0.00 |
| Pb109 | 4.89 | −0.31 −1.77 4.55 | 0.22 | 0.00 |
| Br105 | 5.16 | −1.84 2.11 −4.34 | 0.13 | 0.00 |
| Br82 | 5.18 | −1.40 −4.86 −1.12 | 0.36 | 0.00 |
| Pb111 | 6.55 | −0.89 4.51 4.67 | 0.34 | 0.00 |

These pairs are much closer than any of their kind in the perfect crystal: Br–Br at 2.40 Å, Br–Br at 2.46 Å and Br–Br at 2.65 Å.

Br39 has moved to within 0.68 Å of the emptied site, so the defect has ended as Br on the B site. Its own old place is the empty one.

VASP's levels round the last filled one were these, in eV.

```
 spin component 1
 k-point     1 :       0.2300   -0.0220    0.0000
  band No.  band energies     occupation
    457      -0.3243      1.00000
    458      -0.2704      1.00000
    459      -0.2568      1.00000
    460      -0.2403      1.00000
    461      -0.1997      1.00000
    462      -0.1477      1.00000
    463       0.9674      0.00000
    464       1.0664      0.00000
    465       1.1586      0.00000
    466       1.1851      0.00000
    467       1.6177      0.00000
    468       1.6762      0.00000
 spin component 2
 k-point     1 :       0.2300   -0.0220    0.0000
  band No.  band energies     occupation
    453      -0.3908      1.00000
    454      -0.3531      1.00000
    455      -0.3398      1.00000
    456      -0.2684      1.00000
    457      -0.2572      1.00000
    458      -0.2396      1.00000
    459       0.7891      0.00000
    460       1.0341      0.00000
    461       1.0427      0.00000
    462       1.0717      0.00000
    463       1.1963      0.00000
    464       1.2470      0.00000
```

The mean potential at the atoms differs from the perfect cell's so that +0.049 eV is added to each, and the perfect cell's highest filled level, −0.194 eV, is taken away. The shares are from VASP's projections on the atoms.

| Spin | Band | Level (eV) | Filling | Atoms spanned | Largest shares |
|---|---|---|---|---|---|
| up | 462 | 0.10 | 1.00 | 15.2 | Br77 10%, Br76 9%, Br28 9% |
| up | 463 | 1.21 | 0.00 | 3.1 | Cu22 54%, Br92 10%, Br84 10% |
| down | 458 | 0.00 | 1.00 | 14.2 | Br88 16%, Br46 15%, Br37 6% |
| down | 459 | 1.03 | 0.00 | 3.8 | Cu17 49%, Br64 9%, Br56 8% |

VASP's potentials at the atoms were these, in eV.

```
       1 -34.7904       2 -34.8183       3 -34.8508       4 -34.8172       5 -34.8329
       6 -34.8058       7 -34.8256       8 -34.8830       9 -34.8238      10 -34.8429
      11 -34.9078      12 -76.0251      13 -75.9584      14 -75.9405      15 -75.9860
      16 -76.0216      17 -76.1544      18 -75.9860      19 -75.9378      20 -75.9577
      21 -75.9751      22 -76.0575      23 -76.0199      24 -69.6337      25 -69.4777
      26 -69.5911      27 -68.7183      28 -69.4105      29 -69.4747      30 -69.5780
      31 -69.5524      32 -68.6579      33 -69.0041      34 -69.4257      35 -69.4521
      36 -69.4401      37 -69.0213      38 -70.2218      39 -70.8088      40 -69.5436
      41 -70.1488      42 -69.5708      43 -69.4539      44 -69.6346      45 -69.5328
      46 -68.6421      47 -69.0178      48 -69.4215      49 -69.4402      50 -69.5582
      51 -69.1060      52 -69.5551      53 -69.5295      54 -70.3123      55 -68.6794
      56 -69.5925      57 -69.5318      58 -69.6220      59 -69.5700      60 -68.7903
      61 -69.1326      62 -69.4976      63 -69.9849      64 -69.5768      65 -69.0420
      66 -69.6338      67 -69.4959      68 -69.5554      69 -68.6818      70 -69.4453
      71 -69.4894      72 -69.6006      73 -69.5626      74 -68.6704      75 -69.0392
      76 -69.4353      77 -69.4299      78 -69.4236      79 -68.9919      80 -69.6539
      81 -69.5176      82 -69.5138      83 -68.9023      84 -69.5237      85 -69.4677
      86 -69.6823      87 -69.5145      88 -68.6146      89 -69.0778      90 -69.4437
      91 -69.4259      92 -69.5827      93 -69.1622      94 -69.6893      95 -69.5938
      96 -69.5450      97 -68.6468      98 -69.4900      99 -69.5453     100 -69.6565
     101 -69.5943     102 -68.7530     103 -69.5345     104 -69.6114     105 -69.5268
     106 -69.5007     107 -68.9973     108-102.3314     109-102.3210     110-102.3416
     111-102.6268     112-102.4778     113-102.3902     114-102.3424     115-102.4154
     116-102.3659     117-102.7149     118-102.5652     119-102.3645
```

The point-charge model gives +0.069 eV for the images. Beyond 4.27 Å the 112 far atoms' potentials differ from the model's by +0.079 V, with a scatter of 0.210 V. So E_corr = 0.069 − (+1)(0.079) = −0.011 eV.

E_defect − E_perfect = −2038.4141 − (−2048.2926) = 9.879 eV.

With the second sampling of k the same atoms gave this.

```
   1 F= -.20388584E+04 E0= -.20388584E+04  d E =-.368356E-12  mag=     4.0001
```

There the difference is −2038.8584 − (−2048.7644) = 9.906 eV. The error bar is √(0.028² + 0.210² + 0.007²), which is rounded to 0.21 eV.

Against the pure elements, with E_F = 0, E_f = 9.879 + (−0.011) + (−7.321) + (+1)(−0.148) = 2.40 ± 0.21 eV. It becomes 2.40 + (−2.21) = 0.19 eV when Br-rich and 2.40 + (−0.53) = 1.86 eV when Br-poor.

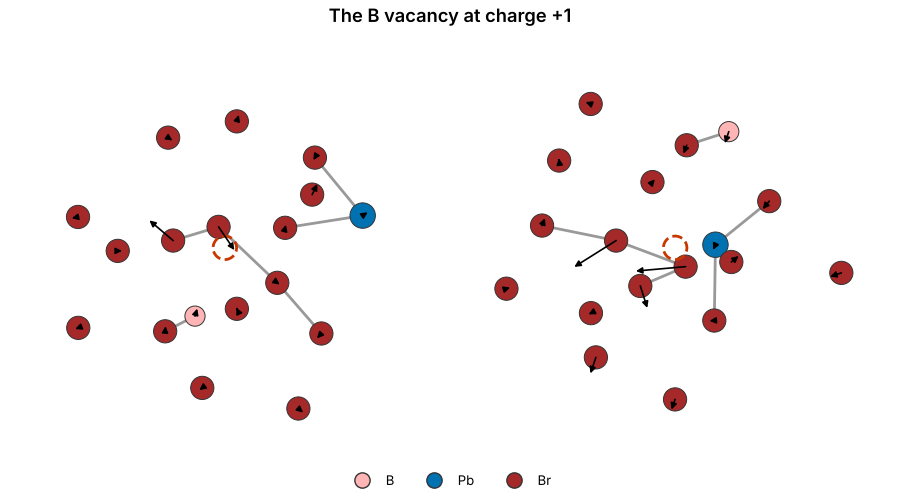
The relaxed atoms within 5.5 Å of the B vacancy at charge +1, in two views. The dashed ring is the site that was emptied, which a neighbour has moved to fill. An arrow starts at an atom's new place and shows the move that brought it there, at true scale, where that is over 0.1 Å.

##### Charge 0, from the atoms of charge −1

VASP printed this energy after each step of the relaxation, in eV, and then these last iterations.

```
   1 F= -.20374540E+04 E0= -.20374535E+04  d E =-.981405E-03  mag=     4.9948
   1 F= -.20375549E+04 E0= -.20375549E+04  d E =-.203755E+04  mag=     3.0017
   2 F= -.20376557E+04 E0= -.20376557E+04  d E =-.203766E+04  mag=     2.9996
   3 F= -.20377096E+04 E0= -.20377096E+04  d E =-.203771E+04  mag=     3.0005
   4 F= -.20377419E+04 E0= -.20377419E+04  d E =-.203774E+04  mag=     3.0004
   5 F= -.20377602E+04 E0= -.20377602E+04  d E =-.203776E+04  mag=     2.9998
   6 F= -.20377710E+04 E0= -.20377710E+04  d E =-.203777E+04  mag=     3.0002
   7 F= -.20377790E+04 E0= -.20377790E+04  d E =-.203778E+04  mag=     3.0004
   8 F= -.20377838E+04 E0= -.20377838E+04  d E =-.203778E+04  mag=     3.0000
   9 F= -.20377883E+04 E0= -.20377883E+04  d E =-.203779E+04  mag=     3.0003
  10 F= -.20377920E+04 E0= -.20377920E+04  d E =-.203779E+04  mag=     2.9990
  11 F= -.20377954E+04 E0= -.20377954E+04  d E =-.203780E+04  mag=     3.0003
  12 F= -.20378044E+04 E0= -.20378044E+04  d E =-.203780E+04  mag=     3.0002
  13 F= -.20378289E+04 E0= -.20378289E+04  d E =-.203783E+04  mag=     2.9987
  14 F= -.20378374E+04 E0= -.20378374E+04  d E =-.203784E+04  mag=     2.9999
  15 F= -.20378501E+04 E0= -.20378501E+04  d E =-.203785E+04  mag=     3.0002
  16 F= -.20378582E+04 E0= -.20378582E+04  d E =-.203786E+04  mag=     3.0002
  17 F= -.20378924E+04 E0= -.20378924E+04  d E =-.203789E+04  mag=     2.9996
  18 F= -.20379030E+04 E0= -.20379030E+04  d E =-.203790E+04  mag=     2.9999
  19 F= -.20379072E+04 E0= -.20379072E+04  d E =-.203791E+04  mag=     3.0003
  20 F= -.20379144E+04 E0= -.20379144E+04  d E =-.203791E+04  mag=     2.9999
  21 F= -.20379170E+04 E0= -.20379170E+04  d E =-.203792E+04  mag=     2.9998
   1 F= -.20379189E+04 E0= -.20379189E+04  d E =-.121560E-15  mag=     3.0000

       N       E                     dE             d eps       ncg     rms          rms(c)
...
DAV:   5    -0.203792569685E+04   -0.17022E-01   -0.20789E-01  2536   0.934E-01    0.925E-01
DAV:   6    -0.203792477580E+04    0.92105E-03   -0.12357E-02  2664   0.305E-01    0.646E-01
DAV:   7    -0.203792247161E+04    0.23042E-02   -0.18195E-03  1872   0.142E-01    0.555E-01
DAV:   8    -0.203791906062E+04    0.34110E-02   -0.75370E-03  2568   0.319E-01    0.174E-01
DAV:   9    -0.203791912013E+04   -0.59509E-04   -0.51157E-03  2472   0.134E-01    0.134E-01
DAV:  10    -0.203791893240E+04    0.18772E-03   -0.39346E-04  1024   0.601E-02
   1 F= -.20379189E+04 E0= -.20379189E+04  d E =-.121560E-15  mag=     3.0000

  free  energy   TOTEN  =     -2037.91893240 eV
  energy  without entropy=    -2037.91893240  energy(sigma->0) =    -2037.91893240
```

It has 3 holes more than the nominal charges would give. It started from an earlier relaxed structure of charge −1, whose atoms had ended in other places. In 23 steps F fell by 0.46 eV, E0 ended at −2037.9189 eV, and the largest force ended at 0.033 eV/Å. The cell's moment is 3.00 μB, against 4.00 without the defect. The relaxation and the second sampling of k took 136 min of wall time on 16 CPU cores.

Its atoms are B 1 to 11, Cu 12 to 23, Br 24 to 107 and Pb 108 to 119. These are the relaxed atoms nearest to the defect, and any others that moved far, with the moments that VASP found in their spheres.

| Atom | From the defect (Å) | Offset x, y, z (Å) | Moved (Å) | Moment (μB) |
|---|---|---|---|---|
| Br39 | 0.30 | 0.28 −0.08 0.10 | 1.93 | −0.19 |
| Br38 | 2.49 | −0.50 0.58 2.37 | 0.72 | −0.20 |
| Br54 | 2.51 | 1.43 1.02 −1.79 | 0.81 | −0.21 |
| Br96 | 3.54 | −3.16 1.20 −1.06 | 0.25 | 0.00 |
| Br80 | 4.08 | 3.67 0.63 1.68 | 0.05 | 0.00 |
| Br27 | 4.10 | 1.70 −2.67 2.61 | 0.14 | 0.00 |
| B9 | 4.15 | −4.15 −0.01 0.02 | 0.14 | 0.00 |
| Br42 | 4.48 | −0.41 −1.04 −4.34 | 0.15 | −0.17 |
| Br69 | 4.52 | −2.54 −2.66 2.63 | 0.13 | 0.00 |
| Br81 | 4.53 | 4.13 −1.79 −0.52 | 0.20 | 0.00 |
| Br53 | 4.59 | −0.95 4.44 −0.72 | 0.07 | 0.00 |
| Br41 | 4.73 | 1.41 3.68 2.60 | 0.02 | 0.00 |
| Pb109 | 4.77 | −0.41 −1.85 4.38 | 0.13 | −0.01 |
| Br105 | 5.12 | −1.77 2.15 −4.30 | 0.07 | 0.00 |

These pairs are much closer than any of their kind in the perfect crystal: Br–Br at 2.47 Å and Br–Br at 2.49 Å.

Br39 has moved to within 0.30 Å of the emptied site, so the defect has ended as Br on the B site. Its own old place is the empty one.

VASP's levels round the last filled one were these, in eV.

```
 spin component 1
 k-point     1 :       0.2300   -0.0220    0.0000
  band No.  band energies     occupation
    457      -0.2844      1.00000
    458      -0.2684      1.00000
    459      -0.2355      1.00000
    460      -0.2296      1.00000
    461      -0.1928      1.00000
    462      -0.1659      1.00000
    463       0.7180      0.00000
    464       0.9690      0.00000
    465       0.9853      0.00000
    466       1.0591      0.00000
    467       1.0737      0.00000
    468       2.5058      0.00000
 spin component 2
 k-point     1 :       0.2300   -0.0220    0.0000
  band No.  band energies     occupation
    454      -0.2825      1.00000
    455      -0.2429      1.00000
    456      -0.2351      1.00000
    457      -0.2091      1.00000
    458      -0.1762      1.00000
    459      -0.0002      1.00000
    460       0.8733      0.00000
    461       0.9030      0.00000
    462       0.9217      0.00000
    463       0.9346      0.00000
    464       1.0832      0.00000
    465       1.1062      0.00000
```

The mean potential at the atoms differs from the perfect cell's so that +0.041 eV is added to each, and the perfect cell's highest filled level, −0.194 eV, is taken away. The shares are from VASP's projections on the atoms.

| Spin | Band | Level (eV) | Filling | Atoms spanned | Largest shares |
|---|---|---|---|---|---|
| up | 462 | 0.07 | 1.00 | 20.4 | Br88 11%, Br46 10%, Br69 7% |
| up | 463 | 0.95 | 0.00 | 5.7 | Br39 25%, Br54 24%, Br38 22% |
| down | 459 | 0.23 | 1.00 | 8.5 | Br38 19%, Br39 19%, Br54 18% |
| down | 460 | 1.11 | 0.00 | 6.2 | Cu17 32%, Cu13 20%, Br63 5% |

E_defect − E_perfect = −2037.9189 − (−2048.2926) = 10.374 eV.

With the second sampling of k the same atoms gave this.

```
   1 F= -.20383668E+04 E0= -.20383668E+04  d E =-.140824E-15  mag=     3.0002
```

There the difference is −2038.3667 − (−2048.7644) = 10.398 eV. The error bar is √(0.024² + 0.003²), which is rounded to 0.03 eV.

Against the pure elements, with E_F = 0, E_f = 10.374 + (−7.321) = 3.05 ± 0.03 eV. It becomes 3.05 + (−2.21) = 0.84 eV when Br-rich and 3.05 + (−0.53) = 2.52 eV when Br-poor.

##### Charge 0, another start

VASP printed this energy after each step of the relaxation, in eV, and then these last iterations.

```
   1 F= -.20373240E+04 E0= -.20373237E+04  d E =-.544823E-03  mag=     5.0023
   1 F= -.20374565E+04 E0= -.20374565E+04  d E =-.203746E+04  mag=     2.9987
   2 F= -.20375605E+04 E0= -.20375605E+04  d E =-.203756E+04  mag=     3.0003
   3 F= -.20375992E+04 E0= -.20375992E+04  d E =-.203760E+04  mag=     2.9995
   4 F= -.20376498E+04 E0= -.20376498E+04  d E =-.203765E+04  mag=     3.0001
   5 F= -.20376831E+04 E0= -.20376831E+04  d E =-.203768E+04  mag=     2.9987
   6 F= -.20377274E+04 E0= -.20377274E+04  d E =-.203773E+04  mag=     2.9991
   7 F= -.20376813E+04 E0= -.20376813E+04  d E =-.203768E+04  mag=     2.9986
   8 F= -.20377888E+04 E0= -.20377888E+04  d E =-.203779E+04  mag=     2.9988
   9 F= -.20378048E+04 E0= -.20378048E+04  d E =-.203780E+04  mag=     3.0007
  10 F= -.20378194E+04 E0= -.20378194E+04  d E =-.203782E+04  mag=     3.0003
  11 F= -.20378303E+04 E0= -.20378303E+04  d E =-.203783E+04  mag=     2.9991
  12 F= -.20378364E+04 E0= -.20378364E+04  d E =-.203784E+04  mag=     3.0003
  13 F= -.20378424E+04 E0= -.20378424E+04  d E =-.203784E+04  mag=     2.9985
  14 F= -.20378441E+04 E0= -.20378441E+04  d E =-.203784E+04  mag=     3.0002
  15 F= -.20378466E+04 E0= -.20378466E+04  d E =-.203785E+04  mag=     3.0005
  16 F= -.20378486E+04 E0= -.20378486E+04  d E =-.203785E+04  mag=     2.9996
  17 F= -.20378497E+04 E0= -.20378497E+04  d E =-.203785E+04  mag=     2.9990
  18 F= -.20378489E+04 E0= -.20378489E+04  d E =-.203785E+04  mag=     2.9987
  19 F= -.20378508E+04 E0= -.20378508E+04  d E =-.203785E+04  mag=     2.9995
  20 F= -.20378552E+04 E0= -.20378552E+04  d E =-.203786E+04  mag=     3.0006
  21 F= -.20378580E+04 E0= -.20378580E+04  d E =-.203786E+04  mag=     3.0002
  22 F= -.20378576E+04 E0= -.20378576E+04  d E =-.203786E+04  mag=     2.9992
  23 F= -.20378609E+04 E0= -.20378609E+04  d E =-.203786E+04  mag=     2.9994
  24 F= -.20378613E+04 E0= -.20378613E+04  d E =-.203786E+04  mag=     2.9994
  25 F= -.20378613E+04 E0= -.20378613E+04  d E =-.203786E+04  mag=     2.9995
  26 F= -.20378529E+04 E0= -.20378529E+04  d E =-.203785E+04  mag=     2.9995
  27 F= -.20378665E+04 E0= -.20378665E+04  d E =-.203787E+04  mag=     2.9996
  28 F= -.20378615E+04 E0= -.20378615E+04  d E =-.203786E+04  mag=     3.0000
  29 F= -.20378683E+04 E0= -.20378683E+04  d E =-.203787E+04  mag=     3.0003
  30 F= -.20378684E+04 E0= -.20378684E+04  d E =-.203787E+04  mag=     3.0000
  31 F= -.20378685E+04 E0= -.20378685E+04  d E =-.203787E+04  mag=     3.0000
  32 F= -.20378673E+04 E0= -.20378673E+04  d E =-.203787E+04  mag=     3.0000
  33 F= -.20378664E+04 E0= -.20378664E+04  d E =-.203787E+04  mag=     2.9999
  34 F= -.20378656E+04 E0= -.20378656E+04  d E =-.203787E+04  mag=     3.0003
   1 F= -.20378656E+04 E0= -.20378656E+04  d E =-.113335E-17  mag=     3.0000

       N       E                     dE             d eps       ncg     rms          rms(c)
DAV:   1    -0.203786569003E+04   -0.20379E+04   -0.12561E-03  1584   0.187E-01    0.441E-02
DAV:   2    -0.203786574664E+04   -0.56618E-04   -0.97938E-04  1592   0.634E-02    0.405E-02
DAV:   3    -0.203786572107E+04    0.25573E-04   -0.85925E-05  1024   0.214E-02    0.359E-02
DAV:   4    -0.203786562794E+04    0.93129E-04   -0.61345E-05  1040   0.546E-02
   1 F= -.20378656E+04 E0= -.20378656E+04  d E =-.113335E-17  mag=     3.0000

  free  energy   TOTEN  =     -2037.86562794 eV
  energy  without entropy=    -2037.86562794  energy(sigma->0) =    -2037.86562794
```

It has 3 holes more than the nominal charges would give. It started from PET-MAD's structure, slightly shaken. In 36 steps F fell by 0.54 eV, E0 ended at −2037.8656 eV, and the largest force ended at 0.061 eV/Å. The cell's moment is 3.00 μB, against 4.00 without the defect. The relaxation and the second sampling of k took 140 min of wall time on 16 CPU cores.

Its atoms are B 1 to 11, Cu 12 to 23, Br 24 to 107 and Pb 108 to 119. These are the relaxed atoms nearest to the defect, and any others that moved far, with the moments that VASP found in their spheres.

| Atom | From the defect (Å) | Offset x, y, z (Å) | Moved (Å) | Moment (μB) |
|---|---|---|---|---|
| Br54 | 1.20 | 0.64 0.24 −0.98 | 1.00 | 0.00 |
| Br39 | 2.11 | −0.16 −1.92 −0.86 | 0.40 | −0.01 |
| Br38 | 2.79 | −1.60 −0.02 2.29 | 1.38 | −0.42 |
| Br96 | 3.70 | −3.29 1.20 −1.21 | 0.05 | 0.00 |
| Br80 | 3.82 | 3.43 0.78 1.50 | 0.33 | 0.00 |
| Br27 | 4.02 | 1.78 −2.44 2.65 | 0.10 | 0.00 |
| B9 | 4.26 | −4.26 0.05 −0.06 | 0.06 | 0.00 |
| Br69 | 4.47 | −2.39 −2.77 2.56 | 0.31 | −0.30 |
| Br81 | 4.51 | 4.12 −1.79 −0.46 | 0.16 | 0.00 |
| Br42 | 4.53 | −0.35 −0.98 −4.41 | 0.15 | −0.18 |
| Br41 | 4.57 | 1.36 3.50 2.62 | 0.21 | 0.00 |
| Br53 | 4.60 | −1.01 4.43 −0.72 | 0.06 | 0.00 |
| Pb109 | 4.77 | −0.32 −1.67 4.45 | 0.14 | 0.00 |
| Br105 | 5.14 | −1.74 2.16 −4.32 | 0.07 | 0.00 |
| Br82 | 5.21 | −1.36 −4.89 −1.18 | 0.31 | 0.00 |

These pairs are much closer than any of their kind in the perfect crystal: Br–Br at 2.31 Å.

VASP's levels round the last filled one were these, in eV.

```
 spin component 1
 k-point     1 :       0.2300   -0.0220    0.0000
  band No.  band energies     occupation
    457      -0.2658      1.00000
    458      -0.2529      1.00000
    459      -0.2443      1.00000
    460      -0.2267      1.00000
    461      -0.2116      1.00000
    462      -0.1728      1.00000
    463       1.0688      0.00000
    464       1.0774      0.00000
    465       1.0904      0.00000
    466       1.1645      0.00000
    467       1.1748      0.00000
    468       2.3245      0.00000
 spin component 2
 k-point     1 :       0.2300   -0.0220    0.0000
  band No.  band energies     occupation
    454      -0.2776      1.00000
    455      -0.2703      1.00000
    456      -0.2586      1.00000
    457      -0.2298      1.00000
    458      -0.1776      1.00000
    459      -0.0741      1.00000
    460       0.9403      0.00000
    461       0.9487      0.00000
    462       0.9624      0.00000
    463       0.9763      0.00000
    464       1.1321      0.00000
    465       1.1525      0.00000
```

The mean potential at the atoms differs from the perfect cell's so that +0.038 eV is added to each, and the perfect cell's highest filled level, −0.194 eV, is taken away. The shares are from VASP's projections on the atoms.

| Spin | Band | Level (eV) | Filling | Atoms spanned | Largest shares |
|---|---|---|---|---|---|
| up | 462 | 0.06 | 1.00 | 6.5 | Br54 29%, Br39 24%, Br80 7% |
| up | 463 | 1.30 | 0.00 | 5.4 | Cu15 36%, Cu16 18%, Br42 9% |
| down | 459 | 0.16 | 1.00 | 5.1 | Br38 32%, Br69 28%, Br83 7% |
| down | 460 | 1.17 | 0.00 | 14.6 | Cu13 15%, Cu17 12%, Cu12 9% |

E_defect − E_perfect = −2037.8656 − (−2048.2926) = 10.427 eV.

With the second sampling of k the same atoms gave this.

```
   1 F= -.20383207E+04 E0= -.20383207E+04  d E =-.508533E-16  mag=     3.0000
```

There the difference is −2038.3207 − (−2048.7644) = 10.444 eV. The error bar is √(0.017² + 0.009²), which is rounded to 0.02 eV.

Against the pure elements, with E_F = 0, E_f = 10.427 + (−7.321) = 3.11 ± 0.02 eV. It becomes 3.11 + (−2.21) = 0.90 eV when Br-rich and 3.11 + (−0.53) = 2.57 eV when Br-poor. The first start shown for this charge has a formation energy lower by 0.053 eV, and that one counts.

##### Charge −1, from the atoms of charge 0

VASP printed this energy after each step of the relaxation, in eV, and then these last iterations.

```
   1 F= -.20367497E+04 E0= -.20367420E+04  d E =-.154493E-01  mag=     4.0670
   1 F= -.20370221E+04 E0= -.20370182E+04  d E =-.779280E-02  mag=     4.0000
   1 F= -.20369976E+04 E0= -.20369918E+04  d E =-.115129E-01  mag=     3.7193
   1 F= -.20371556E+04 E0= -.20371541E+04  d E =-.298759E-02  mag=     4.0000
   1 F= -.20372257E+04 E0= -.20372257E+04  d E =-.198667E-14  mag=     3.9651
   1 F= -.20372599E+04 E0= -.20372596E+04  d E =-.592688E-03  mag=     3.9974
   1 F= -.20372811E+04 E0= -.20372811E+04  d E =-.516083E-05  mag=     4.0005
   1 F= -.20372997E+04 E0= -.20372997E+04  d E =-.136398E-10  mag=     3.9997
   1 F= -.20373212E+04 E0= -.20373212E+04  d E =-.109464E-18  mag=     4.0004
   1 F= -.20373385E+04 E0= -.20373385E+04  d E =-.161328E-16  mag=     3.9986
   1 F= -.20373587E+04 E0= -.20373587E+04  d E =-.365926E-17  mag=     4.0003
   1 F= -.20373727E+04 E0= -.20373727E+04  d E =-.891253E-17  mag=     4.0004
   1 F= -.20373812E+04 E0= -.20373812E+04  d E =-.330448E-18  mag=     3.9822
   1 F= -.20373860E+04 E0= -.20373860E+04  d E =-.925388E-14  mag=     4.0000
   1 F= -.20373882E+04 E0= -.20373882E+04  d E =-.120002E-17  mag=     4.0000
   1 F= -.20373891E+04 E0= -.20373891E+04  d E =-.275031E-18  mag=     4.0000

       N       E                     dE             d eps       ncg     rms          rms(c)
...
DAV:  19    -0.203738932983E+04    0.24719E-03   -0.19053E-04  1140   0.750E-02    0.163E-01
DAV:  20    -0.203738938437E+04   -0.54539E-04   -0.46945E-03  2310   0.211E-01    0.179E-01
DAV:  21    -0.203738975655E+04   -0.37218E-03   -0.33223E-03  2190   0.809E-02    0.228E-01
DAV:  22    -0.203738948480E+04    0.27175E-03   -0.10034E-04  1050   0.393E-02    0.195E-01
DAV:  23    -0.203738895909E+04    0.52571E-03   -0.28188E-03  2250   0.115E-01    0.705E-02
DAV:  24    -0.203738905687E+04   -0.97781E-04   -0.11184E-03  1695   0.558E-02
   1 F= -.20373891E+04 E0= -.20373891E+04  d E =-.275031E-18  mag=     4.0000

  free  energy   TOTEN  =     -2037.38905687 eV
  energy  without entropy=    -2037.38905687  energy(sigma->0) =    -2037.38905687
```

It has 2 holes more than the nominal charges would give. It started from an earlier relaxed structure of charge 0, whose atoms had ended in other places. In 16 steps F fell by 0.64 eV, E0 ended at −2037.3891 eV, and the largest force ended at 0.041 eV/Å. The cell's moment is 4.00 μB, against 4.00 without the defect. The last 14 of those steps, a run of their own, and the second sampling of k took 137 min of wall time on 60 CPU cores.

Its atoms are B 1 to 11, Cu 12 to 23, Br 24 to 107 and Pb 108 to 119. These are the relaxed atoms nearest to the defect, and any others that moved far, with the moments that VASP found in their spheres.

| Atom | From the defect (Å) | Offset x, y, z (Å) | Moved (Å) | Moment (μB) |
|---|---|---|---|---|
| Br54 | 1.83 | 1.20 0.06 −1.38 | 1.16 | 0.00 |
| Br38 | 2.01 | −0.76 0.57 1.78 | 0.22 | 0.00 |
| Br39 | 2.22 | 0.15 −1.96 −1.02 | 0.73 | 0.00 |
| Br96 | 3.73 | −3.30 1.27 −1.21 | 0.12 | 0.00 |
| Br27 | 3.96 | 1.78 −2.52 2.49 | 0.20 | 0.00 |
| B9 | 4.01 | −4.01 0.00 0.01 | 0.26 | 0.00 |
| Pb109 | 4.02 | −0.42 −1.17 3.82 | 0.83 | 0.00 |
| Br80 | 4.18 | 3.79 0.63 1.66 | 0.13 | 0.00 |
| Br81 | 4.47 | −4.05 −1.84 −0.46 | 0.55 | 0.00 |
| Br53 | 4.59 | −0.97 4.44 −0.61 | 0.08 | 0.00 |
| Br42 | 4.60 | −0.45 −1.02 −4.46 | 0.25 | −0.17 |
| Br69 | 4.63 | −2.53 −2.77 2.73 | 0.24 | 0.00 |
| Br41 | 4.76 | 1.44 3.67 2.67 | 0.07 | 0.00 |
| Br105 | 5.14 | −1.75 2.15 −4.32 | 0.08 | 0.00 |

These pairs are much closer than any of their kind in the perfect crystal: Br–Br at 2.31 Å.

VASP's levels round the last filled one were these, in eV.

```
 spin component 1
 k-point     1 :       0.2300   -0.0220    0.0000
  band No.  band energies     occupation
    458      -0.0916      1.00000
    459      -0.0518      1.00000
    460       0.0608      1.00000
    461       0.2417      1.00000
    462       0.3555      1.00000
    463       0.4226      1.00000
    464       0.8138      0.00000
    465       0.8435      0.00000
    466       0.9041      0.00000
    467       0.9239      0.00000
    468       2.2678      0.00000
    469       3.2585      0.00000
 spin component 2
 k-point     1 :       0.2300   -0.0220    0.0000
  band No.  band energies     occupation
    454      -0.0916      1.00000
    455      -0.0510      1.00000
    456       0.0607      1.00000
    457       0.2419      1.00000
    458       0.3554      1.00000
    459       0.4230      1.00000
    460       0.6894      0.00000
    461       0.6975      0.00000
    462       0.7097      0.00000
    463       0.7256      0.00000
    464       0.8790      0.00000
    465       0.9011      0.00000
```

The mean potential at the atoms differs from the perfect cell's so that +0.042 eV is added to each, and the perfect cell's highest filled level, −0.194 eV, is taken away. The shares are from VASP's projections on the atoms.

| Spin | Band | Level (eV) | Filling | Atoms spanned | Largest shares |
|---|---|---|---|---|---|
| up | 458 | 0.14 | 1.00 | 25.3 | Br27 9%, Br37 7%, Br69 6% |
| up | 459 | 0.18 | 1.00 | 18 | Br37 11%, Br69 11%, Br88 9% |
| up | 460 | 0.30 | 1.00 | 7.7 | Br88 24%, Br37 17%, Br46 16% |
| up | 461 | 0.48 | 1.00 | 5.5 | Br38 33%, Pb109 18%, Br69 13% |
| up | 462 | 0.59 | 1.00 | 2 | Br38 70%, Br69 6%, Br27 5% |
| up | 463 | 0.66 | 1.00 | 1.8 | Br38 74%, Br69 5%, Br41 3% |
| up | 464 | 1.05 | 0.00 | 4.4 | Cu15 40%, Cu16 21%, Br42 10% |
| down | 454 | 0.14 | 1.00 | 25.3 | Br27 8%, Br37 7%, Br69 6% |
| down | 455 | 0.19 | 1.00 | 18.3 | Br69 11%, Br37 11%, Br88 9% |
| down | 456 | 0.30 | 1.00 | 7.7 | Br88 24%, Br37 17%, Br46 16% |
| down | 457 | 0.48 | 1.00 | 5.5 | Br38 33%, Pb109 18%, Br69 13% |
| down | 458 | 0.59 | 1.00 | 2 | Br38 70%, Br69 6%, Br27 5% |
| down | 459 | 0.66 | 1.00 | 1.8 | Br38 74%, Br69 5%, Br41 3% |
| down | 460 | 0.93 | 0.00 | 15.5 | Cu19 12%, Cu13 11%, Cu23 10% |
| down | 461 | 0.93 | 0.00 | 14 | Cu13 15%, Cu17 13%, Cu19 10% |
| down | 462 | 0.95 | 0.00 | 13 | Cu18 18%, Cu12 11%, Cu14 10% |
| down | 463 | 0.96 | 0.00 | 12.4 | Cu12 20%, Cu20 12%, Cu18 7% |

VASP's potentials at the atoms were these, in eV.

```
       1 -34.9081       2 -34.9994       3 -34.9790       4 -35.0139       5 -34.9626
       6 -34.8946       7 -34.9404       8 -34.9777       9 -34.6595      10 -35.0190
      11 -34.9509      12 -76.3234      13 -76.3257      14 -76.3021      15 -76.2968
      16 -76.2508      17 -76.2973      18 -76.3279      19 -76.3276      20 -76.2925
      21 -76.2321      22 -76.2448      23 -76.3077      24 -69.6927      25 -69.7060
      26 -69.7140      27 -68.2990      28 -69.8159      29 -69.6980      30 -69.6174
      31 -69.7865      32 -68.6060      33 -68.9285      34 -69.8161      35 -69.8097
      36 -69.8113      37 -68.4185      38 -67.3892      39 -69.8235      40 -69.6858
      41 -68.5126      42 -69.8290      43 -69.5909      44 -69.6931      45 -69.6800
      46 -68.4254      47 -68.6231      48 -69.7904      49 -69.7853      50 -69.8346
      51 -68.9498      52 -69.6733      53 -69.6204      54 -69.7454      55 -68.5014
      56 -69.8067      57 -69.6761      58 -69.7425      59 -69.7385      60 -68.5476
      61 -68.8555      62 -69.7711      63 -69.7444      64 -69.8168      65 -68.8679
      66 -69.6796      67 -69.6689      68 -69.7178      69 -68.3408      70 -69.8057
      71 -69.6992      72 -69.5786      73 -69.7866      74 -68.5658      75 -68.9244
      76 -69.8186      77 -69.8072      78 -69.8232      79 -68.8531      80 -69.3898
      81 -69.3150      82 -69.8691      83 -68.5180      84 -69.7592      85 -69.5783
      86 -69.6854      87 -69.6810      88 -68.2735      89 -68.6618      90 -69.7390
      91 -69.7719      92 -69.7742      93 -68.9069      94 -69.6602      95 -69.6216
      96 -69.3808      97 -68.5190      98 -69.7971      99 -69.6758     100 -69.7486
     101 -69.7343     102 -68.5035     103 -68.8561     104 -69.7586     105 -69.7559
     106 -69.8302     107 -68.9537     108-102.2901     109-101.6129     110-102.0353
     111-102.2200     112-102.2518     113-102.2127     114-102.2873     115-102.1133
     116-102.0488     117-102.1996     118-102.2484     119-102.2670
```

The point-charge model gives +0.069 eV for the images. Beyond 4.27 Å the 111 far atoms' potentials differ from the model's by +0.018 V, with a scatter of 0.235 V. So E_corr = 0.069 − (−1)(0.018) = +0.086 eV.

E_defect − E_perfect = −2037.3891 − (−2048.2926) = 10.904 eV.

With the second sampling of k the same atoms gave this.

```
   1 F= -.20378470E+04 E0= -.20378470E+04  d E =-.142103E-12  mag=     4.0000
```

There the difference is −2037.8470 − (−2048.7644) = 10.917 eV. The error bar is √(0.014² + 0.235² + 0.003²), which is rounded to 0.24 eV.

Against the pure elements, with E_F = 0, E_f = 10.904 + (0.086) + (−7.321) + (−1)(−0.148) = 3.82 ± 0.24 eV. It becomes 3.82 + (−2.21) = 1.61 eV when Br-rich and 3.82 + (−0.53) = 3.28 eV when Br-poor.

Another start ended at nearly the same energy, in 50 min of wall time on 60 CPU cores.

```
1 F= -.20373725E+04 E0= -.20373725E+04  d E =-.646239E-18  mag=     4.0000
```

##### Charge −2

VASP printed this energy after each step of the relaxation, in eV, and then these last iterations.

```
   1 F= -.20348389E+04 E0= -.20348320E+04  d E =-.138375E-01  mag=     5.0538
   1 F= -.20353074E+04 E0= -.20353011E+04  d E =-.203531E+04  mag=     5.0090
   2 F= -.20354465E+04 E0= -.20354406E+04  d E =-.203545E+04  mag=     5.0109
   3 F= -.20355725E+04 E0= -.20355669E+04  d E =-.203557E+04  mag=     4.9959
   4 F= -.20356137E+04 E0= -.20356082E+04  d E =-.203561E+04  mag=     4.9974
   5 F= -.20356458E+04 E0= -.20356403E+04  d E =-.203565E+04  mag=     5.0003
   6 F= -.20356504E+04 E0= -.20356449E+04  d E =-.203565E+04  mag=     5.0045
   7 F= -.20356574E+04 E0= -.20356520E+04  d E =-.203566E+04  mag=     5.0013
   8 F= -.20356588E+04 E0= -.20356533E+04  d E =-.203566E+04  mag=     4.9983
   9 F= -.20356620E+04 E0= -.20356566E+04  d E =-.203566E+04  mag=     4.9990
  10 F= -.20356588E+04 E0= -.20356533E+04  d E =-.203566E+04  mag=     5.0005
  11 F= -.20356644E+04 E0= -.20356589E+04  d E =-.203566E+04  mag=     4.9992
  12 F= -.20356632E+04 E0= -.20356577E+04  d E =-.203566E+04  mag=     5.0004
  13 F= -.20356635E+04 E0= -.20356580E+04  d E =-.203566E+04  mag=     5.0043
  14 F= -.20356620E+04 E0= -.20356565E+04  d E =-.203566E+04  mag=     4.9979
  15 F= -.20356601E+04 E0= -.20356547E+04  d E =-.203566E+04  mag=     4.9994
   1 F= -.20356601E+04 E0= -.20356546E+04  d E =-.108920E-01  mag=     5.0000

       N       E                     dE             d eps       ncg     rms          rms(c)
...
DAV:   2    -0.203566831500E+04   -0.38427E-02   -0.28488E-01  2152   0.432E+00    0.306E+00
DAV:   3    -0.203565570027E+04    0.12615E-01   -0.37859E-02  2144   0.265E+00    0.122E+00
DAV:   4    -0.203565802783E+04   -0.23276E-02   -0.62571E-03  1968   0.750E-01    0.308E-01
DAV:   5    -0.203565988245E+04   -0.18546E-02   -0.15899E-03  1776   0.184E-01    0.151E-01
DAV:   6    -0.203566014233E+04   -0.25988E-03   -0.36747E-04  1088   0.896E-02    0.233E-01
DAV:   7    -0.203566007565E+04    0.66679E-04   -0.40738E-04  1088   0.225E-01
   1 F= -.20356601E+04 E0= -.20356546E+04  d E =-.108920E-01  mag=     5.0000

  free  energy   TOTEN  =     -2035.66007565 eV
  energy  without entropy=    -2035.64918361  energy(sigma->0) =    -2035.65462963
```

It started from the perfect crystal's positions, with the bonds round one or two ions bent to hold the extra charge, slightly shaken. In 17 steps F fell by 0.82 eV, E0 ended at −2035.6546 eV, and the largest force ended at 0.072 eV/Å. The cell's moment is 5.00 μB, against 4.00 without the defect. The relaxation and the second sampling of k took 100 min of wall time on 16 CPU cores.

Its atoms are B 1 to 11, Cu 12 to 23, Br 24 to 107 and Pb 108 to 119. These are the relaxed atoms nearest to the defect, and any others that moved far, with the moments that VASP found in their spheres.

| Atom | From the defect (Å) | Offset x, y, z (Å) | Moved (Å) | Moment (μB) |
|---|---|---|---|---|
| Br39 | 1.12 | −0.20 −1.03 −0.37 | 0.79 | 0.67 |
| Br38 | 2.15 | −0.66 0.48 1.99 | 0.38 | 0.32 |
| Br54 | 2.16 | 1.16 1.20 −1.36 | 0.30 | 0.43 |
| Br96 | 3.72 | −3.35 1.22 −1.08 | 0.12 | 0.00 |
| Br80 | 4.04 | 3.61 0.60 1.73 | 0.11 | 0.00 |
| Br27 | 4.09 | 1.70 −2.67 2.60 | 0.15 | 0.00 |
| B9 | 4.24 | 4.24 0.01 0.02 | 0.04 | 0.00 |
| Pb109 | 4.34 | −0.48 −1.49 4.05 | 0.44 | 0.00 |
| Br81 | 4.38 | 3.96 −1.78 −0.53 | 0.04 | 0.00 |
| Br42 | 4.42 | −0.29 −1.01 −4.29 | 0.03 | −0.17 |
| Br53 | 4.52 | −0.92 4.38 −0.62 | 0.14 | 0.00 |
| Br69 | 4.57 | −2.60 −2.72 2.60 | 0.19 | 0.00 |
| Br41 | 4.67 | 1.39 3.59 2.64 | 0.10 | 0.00 |
| Br105 | 5.09 | −1.72 2.12 −4.30 | 0.04 | −0.01 |

VASP's levels round the last filled one were these, in eV.

```
 spin component 1
 k-point     1 :       0.2300   -0.0220    0.0000
  band No.  band energies     occupation
    459       0.0559      1.00000
    460       0.0754      1.00000
    461       0.2167      1.00000
    462       0.2388      1.00000
    463       0.3284      1.00000
    464       0.7089      1.00000
    465       1.3731      0.00000
    466       1.3917      0.00000
    467       1.4876      0.00000
    468       1.5171      0.00000
    469       2.9060      0.00000
    470       2.9739      0.00000
 spin component 2
 k-point     1 :       0.2300   -0.0220    0.0000
  band No.  band energies     occupation
    454      -0.1943      1.00000
    455      -0.1071      1.00000
    456      -0.0783      1.00000
    457       0.2714      1.00000
    458       0.3384      1.00000
    459       1.2901      0.60539
    460       1.2977      0.39453
    461       1.3474      0.00008
    462       1.3579      0.00000
    463       1.5061      0.00000
    464       1.5211      0.00000
    465       1.5644      0.00000
```

The mean potential at the atoms differs from the perfect cell's so that −0.025 eV is added to each, and the perfect cell's highest filled level, −0.194 eV, is taken away. The shares are from VASP's projections on the atoms.

| Spin | Band | Level (eV) | Filling | Atoms spanned | Largest shares |
|---|---|---|---|---|---|
| up | 459 | 0.22 | 1.00 | 10.2 | Br54 27%, Br39 9%, Br38 5% |
| up | 460 | 0.24 | 1.00 | 7.4 | Br54 34%, Br39 9%, Br38 7% |
| up | 461 | 0.39 | 1.00 | 17 | Br38 10%, Br39 9%, Br35 8% |
| up | 462 | 0.41 | 1.00 | 15.9 | Br77 10%, Br76 9%, Br98 8% |
| up | 463 | 0.50 | 1.00 | 5.2 | Br39 28%, Br38 24%, Br54 23% |
| up | 464 | 0.88 | 1.00 | 2.7 | Br54 48%, Br39 37%, Br63 4% |
| up | 465 | 1.54 | 0.00 | 4.6 | Cu15 32%, Cu16 30%, Br42 10% |
| down | 457 | 0.44 | 1.00 | 2.3 | Br54 63%, Br39 14%, Br38 7% |
| down | 458 | 0.51 | 1.00 | 2.2 | Br54 65%, Br39 14%, Br63 4% |
| down | 459 | 1.46 | 0.61 | 14.7 | Cu14 14%, Cu18 11%, Cu23 11% |
| down | 460 | 1.47 | 0.39 | 13.6 | Cu20 17%, Cu12 13%, Cu13 8% |

The defect, or an ion beside it, has given up one or more of the electrons that its nominal charge would keep. The orbital that holds the electron, or part of it, spans 13.6 atoms and lies near the conduction band's edge, so the electron has gone to the band. From this start the defect doesn't localise that carrier, so this isn't counted as a charge state of its own. The carrier is taken as free, which leaves out any weaker binding.

##### Charge −3

VASP printed this energy after each step of the relaxation, in eV, and then these last iterations.

```
   1 F= -.20331190E+04 E0= -.20331133E+04  d E =-.113541E-01  mag=     4.0000
   1 F= -.20336348E+04 E0= -.20336300E+04  d E =-.203363E+04  mag=     4.0000
   2 F= -.20337281E+04 E0= -.20337239E+04  d E =-.203373E+04  mag=     4.0000
   3 F= -.20336526E+04 E0= -.20336464E+04  d E =-.203365E+04  mag=     4.0000
   4 F= -.20339738E+04 E0= -.20339692E+04  d E =-.203397E+04  mag=     4.0000
   5 F= -.20342418E+04 E0= -.20342359E+04  d E =-.203424E+04  mag=     4.0000
   6 F= -.20344572E+04 E0= -.20344512E+04  d E =-.203446E+04  mag=     4.0000
   7 F= -.20345359E+04 E0= -.20345269E+04  d E =-.203454E+04  mag=     4.0000
   8 F= -.20343690E+04 E0= -.20343582E+04  d E =-.203437E+04  mag=     4.0000
   9 F= -.20346017E+04 E0= -.20345931E+04  d E =-.203460E+04  mag=     4.0000
  10 F= -.20346282E+04 E0= -.20346178E+04  d E =-.203463E+04  mag=     4.0000
  11 F= -.20346672E+04 E0= -.20346570E+04  d E =-.203467E+04  mag=     4.0000
  12 F= -.20347419E+04 E0= -.20347315E+04  d E =-.203474E+04  mag=     4.0000
  13 F= -.20347899E+04 E0= -.20347792E+04  d E =-.203479E+04  mag=     4.0000
  14 F= -.20348598E+04 E0= -.20348493E+04  d E =-.203486E+04  mag=     4.0000
  15 F= -.20348586E+04 E0= -.20348483E+04  d E =-.203486E+04  mag=     4.0000
  16 F= -.20348896E+04 E0= -.20348794E+04  d E =-.203489E+04  mag=     4.0000
  17 F= -.20348813E+04 E0= -.20348713E+04  d E =-.203488E+04  mag=     4.0000
  18 F= -.20348642E+04 E0= -.20348549E+04  d E =-.203486E+04  mag=     4.0000
  19 F= -.20347407E+04 E0= -.20347323E+04  d E =-.203474E+04  mag=     4.0000
  20 F= -.20348750E+04 E0= -.20348663E+04  d E =-.203488E+04  mag=     4.0000
  21 F= -.20349046E+04 E0= -.20348955E+04  d E =-.203490E+04  mag=     4.0000
  22 F= -.20348724E+04 E0= -.20348620E+04  d E =-.203487E+04  mag=     4.0000
  23 F= -.20347343E+04 E0= -.20347230E+04  d E =-.203473E+04  mag=     4.0000
  24 F= -.20345114E+04 E0= -.20345002E+04  d E =-.203451E+04  mag=     4.0000
  25 F= -.20342066E+04 E0= -.20341962E+04  d E =-.203421E+04  mag=     4.0000
   1 F= -.20345191E+04 E0= -.20345078E+04  d E =-.226016E-01  mag=     4.0000
   1 F= -.20345006E+04 E0= -.20344902E+04  d E =-.208684E-01  mag=     4.0000
   1 F= -.20346800E+04 E0= -.20346695E+04  d E =-.203468E+04  mag=     4.0000
   2 F= -.20347868E+04 E0= -.20347763E+04  d E =-.203479E+04  mag=     4.0000
   3 F= -.20348527E+04 E0= -.20348420E+04  d E =-.203485E+04  mag=     4.0000
   4 F= -.20348908E+04 E0= -.20348798E+04  d E =-.203489E+04  mag=     4.0000
   5 F= -.20349142E+04 E0= -.20349042E+04  d E =-.203491E+04  mag=     4.0000
   6 F= -.20349189E+04 E0= -.20349098E+04  d E =-.203492E+04  mag=     4.0000
   7 F= -.20349440E+04 E0= -.20349345E+04  d E =-.203494E+04  mag=     4.0000
   8 F= -.20349533E+04 E0= -.20349436E+04  d E =-.203495E+04  mag=     4.0000
   9 F= -.20349428E+04 E0= -.20349330E+04  d E =-.203494E+04  mag=     4.0000
  10 F= -.20349603E+04 E0= -.20349509E+04  d E =-.203496E+04  mag=     4.0000
  11 F= -.20349527E+04 E0= -.20349436E+04  d E =-.203495E+04  mag=     4.0000
  12 F= -.20349590E+04 E0= -.20349503E+04  d E =-.203496E+04  mag=     4.0000
  13 F= -.20349504E+04 E0= -.20349414E+04  d E =-.203495E+04  mag=     4.0000
  14 F= -.20349659E+04 E0= -.20349571E+04  d E =-.203497E+04  mag=     4.0000
  15 F= -.20349593E+04 E0= -.20349507E+04  d E =-.203496E+04  mag=     4.0000
  16 F= -.20349664E+04 E0= -.20349576E+04  d E =-.203497E+04  mag=     4.0000
  17 F= -.20349338E+04 E0= -.20349244E+04  d E =-.203493E+04  mag=     4.0000
  18 F= -.20349666E+04 E0= -.20349575E+04  d E =-.203497E+04  mag=     4.0000
  19 F= -.20349684E+04 E0= -.20349595E+04  d E =-.203497E+04  mag=     4.0000
  20 F= -.20349689E+04 E0= -.20349600E+04  d E =-.203497E+04  mag=     4.0000
  21 F= -.20349683E+04 E0= -.20349594E+04  d E =-.203497E+04  mag=     4.0000
   1 F= -.20349690E+04 E0= -.20349600E+04  d E =-.180499E-01  mag=     4.0000

       N       E                     dE             d eps       ncg     rms          rms(c)
...
DAV:   8    -0.203497425689E+04    0.17616E-02   -0.38170E-02  2680   0.119E+00    0.560E-01
DAV:   9    -0.203497499300E+04   -0.73611E-03   -0.65005E-03  2296   0.457E-01    0.502E-01
DAV:  10    -0.203497238605E+04    0.26069E-02   -0.50226E-03  2384   0.555E-01    0.670E-01
DAV:  11    -0.203496919440E+04    0.31917E-02   -0.81921E-03  2768   0.676E-01    0.329E-01
DAV:  12    -0.203496920488E+04   -0.10476E-04   -0.67593E-03  2464   0.442E-01    0.372E-01
DAV:  13    -0.203496898175E+04    0.22313E-03   -0.87108E-04  1232   0.182E-01
   1 F= -.20349690E+04 E0= -.20349600E+04  d E =-.180499E-01  mag=     4.0000

  free  energy   TOTEN  =     -2034.96898175 eV
  energy  without entropy=    -2034.95093183  energy(sigma->0) =    -2034.95995679
```

It started from the perfect crystal's positions, slightly shaken. In 50 steps F fell by 1.85 eV, E0 ended at −2034.9600 eV, and the largest force ended at 0.058 eV/Å. The cell's moment is 4.00 μB, against 4.00 without the defect. The last 23 of those steps, a run of their own, and the second sampling of k took 360 min of wall time on 16 CPU cores.

Its atoms are B 1 to 11, Cu 12 to 23, Br 24 to 107 and Pb 108 to 119. These are the relaxed atoms nearest to the defect, and any others that moved far, with the moments that VASP found in their spheres.

| Atom | From the defect (Å) | Offset x, y, z (Å) | Moved (Å) | Moment (μB) |
|---|---|---|---|---|
| Br38 | 2.02 | −0.68 0.57 1.82 | 0.19 | 0.00 |
| Br39 | 2.08 | 0.36 −1.81 −0.97 | 0.85 | 0.00 |
| Br54 | 2.10 | 1.26 0.21 −1.66 | 1.14 | 0.00 |
| Br96 | 3.71 | −3.30 1.23 −1.18 | 0.08 | 0.00 |
| Pb109 | 4.04 | −0.40 −1.18 3.84 | 0.81 | 0.00 |
| B9 | 4.08 | −4.08 −0.03 0.00 | 0.21 | 0.00 |
| Br27 | 4.08 | 1.79 −2.62 2.57 | 0.18 | 0.00 |
| Br80 | 4.11 | 3.72 0.60 1.66 | 0.11 | 0.00 |
| Br81 | 4.56 | −4.14 −1.86 −0.46 | 0.48 | 0.00 |
| Br53 | 4.58 | −1.00 4.43 −0.61 | 0.08 | 0.00 |
| Br69 | 4.62 | −2.52 −2.75 2.73 | 0.24 | 0.00 |
| Br42 | 4.67 | −0.60 −1.13 −4.50 | 0.41 | −0.11 |
| Br41 | 4.72 | 1.43 3.62 2.67 | 0.09 | 0.00 |
| Br105 | 5.08 | −1.78 2.15 −4.25 | 0.08 | 0.03 |
| Br82 | 5.22 | −1.37 −4.88 −1.23 | 0.33 | 0.00 |

These pairs are much closer than any of their kind in the perfect crystal: Br–Br at 2.31 Å.

VASP's levels round the last filled one were these, in eV.

```
 spin component 1
 k-point     1 :       0.2300   -0.0220    0.0000
  band No.  band energies     occupation
    459       0.2178      1.00000
    460       0.2704      1.00000
    461       0.3113      1.00000
    462       0.5049      1.00000
    463       0.5440      1.00000
    464       1.7838      0.80888
    465       1.8085      0.19112
    466       1.9008      0.00000
    467       1.9110      0.00000
    468       2.4502      0.00000
    469       2.7601      0.00000
    470       2.8518      0.00000
 spin component 2
 k-point     1 :       0.2300   -0.0220    0.0000
  band No.  band energies     occupation
    455       0.0935      1.00000
    456       0.4277      1.00000
    457       0.5010      1.00000
    458       0.5217      1.00000
    459       0.5774      1.00000
    460       1.5305      0.66144
    461       1.5423      0.33856
    462       1.6090      0.00000
    463       1.6294      0.00000
    464       1.7465      0.00000
    465       1.7747      0.00000
    466       1.9422      0.00000
```

The mean potential at the atoms differs from the perfect cell's so that −0.075 eV is added to each, and the perfect cell's highest filled level, −0.194 eV, is taken away. The shares are from VASP's projections on the atoms.

| Spin | Band | Level (eV) | Filling | Atoms spanned | Largest shares |
|---|---|---|---|---|---|
| up | 459 | 0.34 | 1.00 | 11.5 | Br42 22%, Cu21 13%, Br92 8% |
| up | 460 | 0.39 | 1.00 | 23.6 | Cu14 7%, Cu23 7%, Br78 6% |
| up | 461 | 0.43 | 1.00 | 21.3 | Cu20 9%, Br36 7%, Br70 7% |
| up | 462 | 0.62 | 1.00 | 17.7 | Br77 8%, Br76 8%, Br98 8% |
| up | 463 | 0.66 | 1.00 | 18 | Cu17 8%, Br35 8%, Br34 8% |
| up | 464 | 1.90 | 0.81 | 7.8 | Cu16 21%, Cu15 20%, Cu22 15% |
| up | 465 | 1.93 | 0.19 | 8 | Cu22 22%, Cu21 18%, Cu15 14% |
| down | 455 | 0.21 | 1.00 | 5.3 | Br38 34%, Br39 21%, Br54 14% |
| down | 456 | 0.55 | 1.00 | 6.8 | Br84 21%, Cu21 20%, Br92 19% |
| down | 457 | 0.62 | 1.00 | 7.6 | Cu15 19%, Br42 19%, Br50 18% |
| down | 458 | 0.64 | 1.00 | 8 | Cu22 22%, Br84 14%, Br63 13% |
| down | 459 | 0.70 | 1.00 | 9.4 | Cu16 18%, Br42 13%, Br50 12% |
| down | 460 | 1.65 | 0.66 | 14.5 | Cu13 14%, Cu12 11%, Cu17 11% |
| down | 461 | 1.66 | 0.34 | 14.3 | Cu19 15%, Cu18 12%, Cu23 9% |

The defect, or an ion beside it, has given up one or more of the electrons that its nominal charge would keep. The orbital that holds the electron, or part of it, spans 8 atoms and lies near the conduction band's edge, so the electron has gone to the band. From this start the defect doesn't localise that carrier, so this isn't counted as a charge state of its own. The carrier is taken as free, which leaves out any weaker binding.

##### Its transition levels

Its lowest states cross where E_F = (3.05 − (2.40))/1 = 0.65 eV, from +1 to 0 and E_F = (3.82 − (3.05))/1 = 0.76 eV, from 0 to −1.

#### The B interstitial, from void 7

##### Charge +3

VASP printed this energy after each step of the relaxation, in eV, and then these last iterations.

```
   1 F= -.20546950E+04 E0= -.20546871E+04  d E =-.159032E-01  mag=     4.0000
   1 F= -.20550156E+04 E0= -.20550066E+04  d E =-.205502E+04  mag=     4.0000
   2 F= -.20550973E+04 E0= -.20550891E+04  d E =-.205510E+04  mag=     4.0000
   3 F= -.20551271E+04 E0= -.20551184E+04  d E =-.205513E+04  mag=     4.0000
   4 F= -.20551508E+04 E0= -.20551424E+04  d E =-.205515E+04  mag=     4.0000
   5 F= -.20551668E+04 E0= -.20551585E+04  d E =-.205517E+04  mag=     4.0000
   6 F= -.20551734E+04 E0= -.20551652E+04  d E =-.205517E+04  mag=     4.0000
   7 F= -.20551769E+04 E0= -.20551687E+04  d E =-.205518E+04  mag=     4.0000
   8 F= -.20551732E+04 E0= -.20551649E+04  d E =-.205517E+04  mag=     4.0000
   9 F= -.20551808E+04 E0= -.20551727E+04  d E =-.205518E+04  mag=     4.0000
  10 F= -.20551817E+04 E0= -.20551737E+04  d E =-.205518E+04  mag=     4.0000
  11 F= -.20551832E+04 E0= -.20551750E+04  d E =-.205518E+04  mag=     4.0000
  12 F= -.20550826E+04 E0= -.20550750E+04  d E =-.205508E+04  mag=     4.0000
  13 F= -.20551807E+04 E0= -.20551727E+04  d E =-.205518E+04  mag=     4.0000
  14 F= -.20551850E+04 E0= -.20551770E+04  d E =-.205518E+04  mag=     4.0000
  15 F= -.20551622E+04 E0= -.20551542E+04  d E =-.205516E+04  mag=     4.0000
  16 F= -.20551866E+04 E0= -.20551787E+04  d E =-.205519E+04  mag=     4.0000
   1 F= -.20551872E+04 E0= -.20551795E+04  d E =-.155247E-01  mag=     4.0000

       N       E                     dE             d eps       ncg     rms          rms(c)
...
DAV:  10    -0.205518795488E+04   -0.36265E-03   -0.44666E-03  1904   0.253E-01    0.100E+00
DAV:  11    -0.205518657996E+04    0.13749E-02   -0.27039E-03  2160   0.283E-01    0.486E-01
DAV:  12    -0.205518752609E+04   -0.94613E-03   -0.18745E-03  1752   0.114E-01    0.793E-01
DAV:  13    -0.205518660065E+04    0.92544E-03   -0.13537E-03  1560   0.383E-01    0.513E-01
DAV:  14    -0.205518712017E+04   -0.51952E-03   -0.13439E-03  1640   0.167E-01    0.242E-01
DAV:  15    -0.205518722058E+04   -0.10042E-03   -0.28027E-04  1048   0.436E-02
   1 F= -.20551872E+04 E0= -.20551795E+04  d E =-.155247E-01  mag=     4.0000

  free  energy   TOTEN  =     -2055.18722058 eV
  energy  without entropy=    -2055.17169585  energy(sigma->0) =    -2055.17945822
```

It started from PET-MAD's structure, slightly shaken. In 18 steps F fell by 0.49 eV, E0 ended at −2055.1795 eV, and the largest force ended at 0.035 eV/Å. The cell's moment is 4.00 μB, against 4.00 without the defect. The relaxation and the second sampling of k took 98 min of wall time on 16 CPU cores.

Its atoms are B 1 to 13, Cu 14 to 25, Br 26 to 109 and Pb 110 to 121. These are the relaxed atoms nearest to the defect, and any others that moved far, with the moments that VASP found in their spheres.

| Atom | From the defect (Å) | Offset x, y, z (Å) | Moved (Å) | Moment (μB) |
|---|---|---|---|---|
| B13 (the defect's) | 0.00 | 0.00 0.00 0.00 |  | 0.00 |
| Br86 | 1.88 | 1.72 0.66 0.41 | 1.42 | −0.01 |
| Br51 | 1.94 | −0.29 −1.92 −0.07 | 0.44 | 0.01 |
| Br44 | 1.94 | −1.59 1.11 0.07 | 0.40 | −0.04 |
| Cu17 | 2.32 | −0.30 −0.45 −2.26 | 0.81 | −0.01 |
| Br52 | 3.49 | 0.21 1.81 −2.97 | 0.15 | −0.08 |
| Cu18 | 3.71 | −1.12 3.20 −1.49 | 0.35 | −0.49 |
| Br41 | 3.88 | −1.23 0.20 3.67 | 0.25 | 0.00 |
| Br50 | 3.90 | 1.84 −1.38 −3.15 | 0.18 | 0.02 |
| Br92 | 4.21 | −2.41 −1.28 −3.21 | 0.19 | 0.01 |
| Cu16 | 4.26 | 2.07 −3.28 −1.77 | 0.42 | 0.49 |
| Cu24 | 4.35 | 2.31 2.99 −2.15 | 0.79 | −0.47 |
| Br65 | 4.36 | 1.26 4.16 −0.35 | 0.25 | −0.15 |
| Br56 | 4.36 | −0.15 3.23 2.93 | 0.07 | 0.00 |
| Cu23 | 4.57 | 3.99 −0.48 −2.17 | 0.75 | −0.39 |
| Br83 | 4.84 | 3.08 0.10 3.74 | 0.35 | 0.00 |
| Br94 | 5.34 | 4.20 1.75 −2.80 | 0.47 | −0.11 |

On the way, 1 of the magnetic ions' moments turned over, so this energy also has that change of spin order in it.

These pairs are much closer than any of their kind in the perfect crystal: Cu–B at 2.32 Å.

VASP's levels round the last filled one were these, in eV.

```
 spin component 1
 k-point     1 :       0.2300   -0.0220    0.0000
  band No.  band energies     occupation
    459      -0.2216      1.00000
    460      -0.1869      1.00000
    461      -0.1667      1.00000
    462      -0.1464      1.00000
    463      -0.1108      0.99979
    464      -0.0667      0.65888
    465      -0.0551      0.34133
    466       0.2666      0.00000
    467       0.4028      0.00000
    468       0.9520      0.00000
    469       1.8699      0.00000
    470       3.3046      0.00000
 spin component 2
 k-point     1 :       0.2300   -0.0220    0.0000
  band No.  band energies     occupation
    455      -0.2456      1.00000
    456      -0.2143      1.00000
    457      -0.1524      1.00000
    458      -0.1245      0.99990
    459      -0.1076      0.99414
    460      -0.0905      0.90487
    461      -0.0540      0.10110
    462       0.1667      0.00000
    463       0.5784      0.00000
    464       0.8300      0.00000
    465       0.9811      0.00000
    466       1.0808      0.00000
```

The mean potential at the atoms differs from the perfect cell's so that +0.010 eV is added to each, and the perfect cell's highest filled level, −0.194 eV, is taken away. The shares are from VASP's projections on the atoms.

| Spin | Band | Level (eV) | Filling | Atoms spanned | Largest shares |
|---|---|---|---|---|---|
| up | 464 | 0.14 | 0.66 | 14.6 | Br85 11%, Br43 11%, Br62 11% |
| up | 465 | 0.15 | 0.34 | 3.5 | Cu23 50%, Cu24 11%, Br94 7% |
| up | 466 | 0.47 | 0.00 | 3.8 | Cu24 47%, Br106 13%, Cu23 11% |
| up | 467 | 0.61 | 0.00 | 2.8 | Cu18 56%, Br64 13%, Br107 10% |
| down | 460 | 0.11 | 0.90 | 31.3 | Br57 6%, Br99 6%, Br71 5% |
| down | 461 | 0.15 | 0.10 | 24.4 | Br90 8%, Br48 8%, Br99 6% |
| down | 462 | 0.37 | 0.00 | 2.9 | Cu16 56%, Br80 15%, Br30 8% |
| down | 463 | 0.78 | 0.00 | 2.9 | Cu22 56%, Br38 11%, Br72 10% |
| down | 464 | 1.03 | 0.00 | 4 | Cu21 45%, Cu25 17%, Br78 7% |

The defect, or an ion beside it, has taken one or more electrons from the host, each of which leaves a hole. The orbital that holds the hole, or part of it, spans 14.6 atoms and lies near the valence band's edge, so the hole has gone to the band. From this start the defect doesn't localise that carrier, so this isn't counted as a charge state of its own. The carrier is taken as free, which leaves out any weaker binding.

##### Charge +2

VASP printed this energy after each step of the relaxation, in eV, and then these last iterations.

```
   1 F= -.20544779E+04 E0= -.20544710E+04  d E =-.138267E-01  mag=     4.9708
   1 F= -.20550266E+04 E0= -.20550195E+04  d E =-.205503E+04  mag=     6.4782
   2 F= -.20551095E+04 E0= -.20551025E+04  d E =-.205511E+04  mag=     6.4468
   3 F= -.20551451E+04 E0= -.20551381E+04  d E =-.205515E+04  mag=     6.4496
   4 F= -.20551592E+04 E0= -.20551521E+04  d E =-.205516E+04  mag=     6.4446
   5 F= -.20551746E+04 E0= -.20551675E+04  d E =-.205517E+04  mag=     6.4198
   6 F= -.20551840E+04 E0= -.20551769E+04  d E =-.205518E+04  mag=     6.4182
   7 F= -.20551762E+04 E0= -.20551691E+04  d E =-.205518E+04  mag=     6.3840
   8 F= -.20551774E+04 E0= -.20551702E+04  d E =-.205518E+04  mag=     6.3607
   9 F= -.20551855E+04 E0= -.20551784E+04  d E =-.205519E+04  mag=     6.3717
  10 F= -.20551866E+04 E0= -.20551794E+04  d E =-.205519E+04  mag=     6.3882
  11 F= -.20551926E+04 E0= -.20551855E+04  d E =-.205519E+04  mag=     6.3854
  12 F= -.20551945E+04 E0= -.20551873E+04  d E =-.205519E+04  mag=     6.3901
  13 F= -.20551958E+04 E0= -.20551886E+04  d E =-.205520E+04  mag=     6.3832
  14 F= -.20551957E+04 E0= -.20551886E+04  d E =-.205520E+04  mag=     6.3876
  15 F= -.20548589E+04 E0= -.20548522E+04  d E =-.205486E+04  mag=     6.4364
  16 F= -.20551873E+04 E0= -.20551801E+04  d E =-.205519E+04  mag=     6.3990
  17 F= -.20551951E+04 E0= -.20551880E+04  d E =-.205520E+04  mag=     6.3886
  18 F= -.20551936E+04 E0= -.20551865E+04  d E =-.205519E+04  mag=     6.3872
   1 F= -.20551934E+04 E0= -.20551863E+04  d E =-.142175E-01  mag=     6.4353

       N       E                     dE             d eps       ncg     rms          rms(c)
DAV:   1    -0.205521376328E+04   -0.20552E+04   -0.11990E-01  2440   0.141E+00    0.216E+00
DAV:   2    -0.205521915650E+04   -0.53932E-02   -0.15175E-01  2208   0.567E+00    0.495E+00
DAV:   3    -0.205517690397E+04    0.42253E-01   -0.73687E-02  2200   0.386E+00    0.759E-01
DAV:   4    -0.205519341524E+04   -0.16511E-01   -0.91321E-03  2384   0.514E-01    0.236E-01
DAV:   5    -0.205519341393E+04    0.13081E-05   -0.22173E-03  1792   0.425E-01
   1 F= -.20551934E+04 E0= -.20551863E+04  d E =-.142175E-01  mag=     6.4353

  free  energy   TOTEN  =     -2055.19341393 eV
  energy  without entropy=    -2055.17919648  energy(sigma->0) =    -2055.18630521
```

It started from PET-MAD's structure, with the bonds round one or two ions bent to hold the extra charge, slightly shaken. In 20 steps F fell by 0.72 eV, E0 ended at −2055.1863 eV, and the largest force ended at 0.074 eV/Å. The cell's moment is 6.42 μB, against 4.00 without the defect. The relaxation and the second sampling of k took 406 min of wall time on 16 CPU cores.

Its atoms are B 1 to 13, Cu 14 to 25, Br 26 to 109 and Pb 110 to 121. These are the relaxed atoms nearest to the defect, and any others that moved far, with the moments that VASP found in their spheres.

| Atom | From the defect (Å) | Offset x, y, z (Å) | Moved (Å) | Moment (μB) |
|---|---|---|---|---|
| B13 (the defect's) | 0.00 | 0.00 0.00 0.00 |  | 0.00 |
| Br86 | 1.89 | 1.71 0.67 0.43 | 1.42 | 0.00 |
| Br51 | 1.95 | −0.29 −1.92 −0.04 | 0.44 | 0.01 |
| Br44 | 1.95 | −1.59 1.11 0.07 | 0.37 | −0.04 |
| Cu17 | 2.30 | −0.26 −0.43 −2.24 | 0.80 | 0.00 |
| Br52 | 3.49 | 0.23 1.83 −2.96 | 0.12 | −0.07 |
| Cu18 | 3.71 | −1.09 3.21 −1.49 | 0.35 | −0.49 |
| Br50 | 3.87 | 1.85 −1.38 −3.11 | 0.19 | 0.04 |
| Br41 | 3.91 | −1.27 0.23 3.69 | 0.20 | 0.00 |
| Br92 | 4.17 | −2.40 −1.27 −3.16 | 0.20 | 0.03 |
| Cu16 | 4.22 | 2.14 −3.23 −1.68 | 0.48 | 0.49 |
| Br65 | 4.36 | 1.27 4.16 −0.31 | 0.24 | 0.02 |
| Cu24 | 4.36 | 2.37 3.00 −2.09 | 0.73 | −0.43 |
| Br56 | 4.37 | −0.15 3.24 2.93 | 0.05 | 0.00 |
| Cu23 | 4.56 | 4.03 −0.44 −2.10 | 0.70 | −0.27 |
| Br83 | 4.85 | 3.06 0.14 3.76 | 0.32 | 0.00 |
| Br94 | 5.36 | 4.23 1.76 −2.77 | 0.45 | −0.10 |

These pairs are much closer than any of their kind in the perfect crystal: Cu–B at 2.30 Å.

VASP's levels round the last filled one were these, in eV.

```
 spin component 1
 k-point     1 :       0.2300   -0.0220    0.0000
  band No.  band energies     occupation
    461      -0.1104      1.00000
    462      -0.0906      1.00000
    463      -0.0812      1.00000
    464      -0.0520      0.99967
    465      -0.0473      0.99893
    466      -0.0117      0.71034
    467       0.3506      0.00000
    468       0.3861      0.00000
    469       1.8117      0.00000
    470       3.3378      0.00000
    471       3.3766      0.00000
    472       3.6179      0.00000
 spin component 2
 k-point     1 :       0.2300   -0.0220    0.0000
  band No.  band energies     occupation
    454      -0.1908      1.00000
    455      -0.1573      1.00000
    456      -0.0773      1.00000
    457      -0.0573      0.99992
    458      -0.0438      0.99761
    459      -0.0174      0.82974
    460      -0.0026      0.46381
    461       0.1679      0.00000
    462       0.5943      0.00000
    463       0.7740      0.00000
    464       0.8035      0.00000
    465       1.0051      0.00000
```

The mean potential at the atoms differs from the perfect cell's so that −0.009 eV is added to each, and the perfect cell's highest filled level, −0.194 eV, is taken away. The shares are from VASP's projections on the atoms.

| Spin | Band | Level (eV) | Filling | Atoms spanned | Largest shares |
|---|---|---|---|---|---|
| up | 463 | 0.10 | 1.00 | 28.6 | Br57 7%, Br99 7%, Br71 6% |
| up | 464 | 0.13 | 1.00 | 27 | Br43 7%, Br85 7%, Br62 7% |
| up | 465 | 0.14 | 1.00 | 30.2 | Br34 6%, Br57 6%, Br76 6% |
| up | 466 | 0.17 | 0.71 | 4 | Cu23 45%, Cu24 17%, Br94 6% |
| up | 467 | 0.54 | 0.00 | 5.1 | Cu24 38%, Cu23 15%, Br106 10% |
| up | 468 | 0.57 | 0.00 | 3.7 | Cu18 49%, Br64 11%, Br107 8% |
| down | 456 | 0.11 | 1.00 | 24.5 | Br62 8%, Br104 8%, Br71 8% |
| down | 457 | 0.13 | 1.00 | 25.1 | Br34 9%, Br76 9%, Br85 5% |
| down | 458 | 0.14 | 1.00 | 28.7 | Br57 8%, Br99 8%, Br76 4% |
| down | 459 | 0.17 | 0.83 | 25.4 | Br62 8%, Br104 8%, Br71 6% |
| down | 460 | 0.18 | 0.46 | 28.5 | Br90 8%, Br48 8%, Br99 5% |
| down | 461 | 0.35 | 0.00 | 2.9 | Cu16 56%, Br80 14%, Br30 7% |
| down | 462 | 0.78 | 0.00 | 3 | Cu22 55%, Br38 11%, Br72 10% |
| down | 463 | 0.96 | 0.00 | 4.2 | Cu21 43%, Cu25 18%, Br78 6% |
| down | 464 | 0.99 | 0.00 | 4.7 | Cu19 37%, Cu15 25%, Br66 6% |

The defect, or an ion beside it, has taken one or more electrons from the host, each of which leaves a hole. The orbital that holds the hole, or part of it, spans 25.4 atoms and lies near the valence band's edge, so the hole has gone to the band. From this start the defect doesn't localise that carrier, so this isn't counted as a charge state of its own. The carrier is taken as free, which leaves out any weaker binding.

##### Charge +1

VASP printed this energy after each step of the relaxation, in eV, and then these last iterations.

```
   1 F= -.20541441E+04 E0= -.20541440E+04  d E =-.393869E-04  mag=     6.0004
   1 F= -.20549795E+04 E0= -.20549795E+04  d E =-.300401E-05  mag=     6.0000
   1 F= -.20550427E+04 E0= -.20550427E+04  d E =-.113948E-03  mag=     5.9991
   1 F= -.20551137E+04 E0= -.20551137E+04  d E =-.443907E-08  mag=     5.9988
   1 F= -.20551267E+04 E0= -.20551267E+04  d E =-.625533E-06  mag=     5.9994
   1 F= -.20551435E+04 E0= -.20551435E+04  d E =-.195595E-05  mag=     6.0000
   1 F= -.20551532E+04 E0= -.20551532E+04  d E =-.510454E-06  mag=     5.9988
   1 F= -.20551578E+04 E0= -.20551578E+04  d E =-.920810E-06  mag=     6.0000
   1 F= -.20551605E+04 E0= -.20551605E+04  d E =-.257593E-05  mag=     6.0000

       N       E                     dE             d eps       ncg     rms          rms(c)
...
DAV:   9    -0.205516325174E+04    0.12911E-02   -0.17551E-02  2568   0.688E-01    0.306E-01
DAV:  10    -0.205516338239E+04   -0.13065E-03   -0.60572E-03  2472   0.182E-01    0.223E-01
DAV:  11    -0.205516291151E+04    0.47088E-03   -0.37388E-04  1088   0.176E-01    0.165E-01
DAV:  12    -0.205516038770E+04    0.25238E-02   -0.29915E-03  1704   0.527E-01    0.102E-01
DAV:  13    -0.205516037763E+04    0.10063E-04   -0.81439E-03  2656   0.210E-01    0.125E-01
DAV:  14    -0.205516053655E+04   -0.15892E-03   -0.20340E-03  2072   0.115E-01
   1 F= -.20551605E+04 E0= -.20551605E+04  d E =-.257593E-05  mag=     6.0000

  free  energy   TOTEN  =     -2055.16053655 eV
  energy  without entropy=    -2055.16053397  energy(sigma->0) =    -2055.16053526
```

It has 2 electrons more than the nominal charges would give. It started from PET-MAD's structure, with the bonds round one or two ions bent to hold the extra charge, slightly shaken. In 9 steps F fell by 1.02 eV, E0 ended at −2055.1605 eV, and the largest force ended at 0.040 eV/Å. The cell's moment is 6.00 μB, against 4.00 without the defect. The relaxation and the second sampling of k took 166 min of wall time on 16 CPU cores.

Its atoms are B 1 to 13, Cu 14 to 25, Br 26 to 109 and Pb 110 to 121. These are the relaxed atoms nearest to the defect, and any others that moved far, with the moments that VASP found in their spheres.

| Atom | From the defect (Å) | Offset x, y, z (Å) | Moved (Å) | Moment (μB) |
|---|---|---|---|---|
| B13 (the defect's) | 0.00 | 0.00 0.00 0.00 |  | 0.00 |
| Br86 | 1.88 | 1.70 0.69 0.44 | 1.43 | 0.00 |
| Br51 | 1.94 | −0.27 −1.92 −0.02 | 0.41 | 0.01 |
| Br44 | 1.94 | −1.60 1.10 0.03 | 0.32 | −0.04 |
| Cu17 | 2.38 | −0.25 −0.35 −2.34 | 0.88 | 0.01 |
| Br52 | 3.53 | 0.28 1.92 −2.95 | 0.09 | −0.07 |
| Cu18 | 3.72 | −1.08 3.24 −1.48 | 0.34 | −0.49 |
| Br50 | 3.84 | 1.86 −1.33 −3.08 | 0.20 | 0.06 |
| Br41 | 3.93 | −1.30 0.28 3.70 | 0.17 | 0.00 |
| Br92 | 4.15 | −2.38 −1.24 −3.16 | 0.23 | 0.04 |
| Cu16 | 4.16 | 2.15 −3.16 −1.63 | 0.49 | 0.49 |
| Br56 | 4.41 | −0.16 3.28 2.94 | 0.03 | 0.00 |
| Br65 | 4.42 | 1.28 4.22 −0.24 | 0.20 | 0.04 |
| Cu24 | 4.42 | 2.50 3.08 −1.95 | 0.56 | −0.38 |
| Cu23 | 4.61 | 4.10 −0.38 −2.07 | 0.66 | −0.18 |
| Br94 | 5.39 | −4.27 1.82 −2.75 | 0.41 | −0.08 |

These pairs are much closer than any of their kind in the perfect crystal: Cu–B at 2.38 Å.

VASP's levels round the last filled one were these, in eV.

```
 spin component 1
 k-point     1 :       0.2300   -0.0220    0.0000
  band No.  band energies     occupation
    461      -0.0298      1.00000
    462      -0.0052      1.00000
    463       0.0054      1.00000
    464       0.0204      1.00000
    465       0.0487      1.00000
    466       0.0615      0.99999
    467       0.3614      0.00000
    468       0.4419      0.00000
    469       1.8153      0.00000
    470       3.3878      0.00000
    471       3.4185      0.00000
    472       3.6512      0.00000
 spin component 2
 k-point     1 :       0.2300   -0.0220    0.0000
  band No.  band energies     occupation
    455      -0.0862      1.00000
    456      -0.0053      1.00000
    457       0.0055      1.00000
    458       0.0205      1.00000
    459       0.0489      1.00000
    460       0.0614      0.99999
    461       0.1797      0.00002
    462       0.5651      0.00000
    463       0.7073      0.00000
    464       0.7603      0.00000
    465       0.9233      0.00000
    466       0.9709      0.00000
```

The mean potential at the atoms differs from the perfect cell's so that −0.028 eV is added to each, and the perfect cell's highest filled level, −0.194 eV, is taken away. The shares are from VASP's projections on the atoms.

| Spin | Band | Level (eV) | Filling | Atoms spanned | Largest shares |
|---|---|---|---|---|---|
| up | 461 | 0.14 | 1.00 | 4.1 | Cu23 44%, Cu24 19%, Br94 6% |
| up | 462 | 0.16 | 1.00 | 23.4 | Br62 10%, Br104 9%, Br71 6% |
| up | 463 | 0.17 | 1.00 | 24.9 | Br57 9%, Br99 9%, Br76 6% |
| up | 464 | 0.19 | 1.00 | 24.6 | Br34 7%, Br76 7%, Br85 7% |
| up | 465 | 0.21 | 1.00 | 23.1 | Br62 8%, Br104 8%, Br71 8% |
| up | 466 | 0.23 | 1.00 | 17.8 | Br90 13%, Br48 13%, Br81 6% |
| up | 467 | 0.53 | 0.00 | 3 | Cu18 55%, Br64 12%, Br107 9% |
| up | 468 | 0.61 | 0.00 | 4.3 | Cu24 41%, Cu23 20%, Br106 10% |
| down | 456 | 0.16 | 1.00 | 23.2 | Br62 9%, Br104 9%, Br71 6% |
| down | 457 | 0.17 | 1.00 | 24.7 | Br57 9%, Br99 9%, Br76 6% |
| down | 458 | 0.19 | 1.00 | 24.6 | Br34 7%, Br76 7%, Br85 6% |
| down | 459 | 0.21 | 1.00 | 23.1 | Br62 8%, Br104 8%, Br71 8% |
| down | 460 | 0.23 | 1.00 | 17.8 | Br90 13%, Br48 13%, Br81 6% |
| down | 461 | 0.35 | 0.00 | 3 | Cu16 55%, Br80 14%, Br50 7% |
| down | 462 | 0.73 | 0.00 | 3.1 | Cu22 54%, Br38 10%, Br72 9% |
| down | 463 | 0.87 | 0.00 | 4.2 | Cu21 43%, Cu25 19%, Br30 6% |
| down | 464 | 0.93 | 0.00 | 4.6 | Cu19 36%, Cu15 27%, Br66 5% |

VASP's potentials at the atoms were these, in eV.

```
       1 -34.7362       2 -34.8271       3 -34.6896       4 -34.8521       5 -34.7592
       6 -34.6949       7 -34.7414       8 -34.8502       9 -34.6778      10 -34.8232
      11 -34.8010      12 -34.7068      13 -36.0843      14 -76.1820      15 -76.2454
      16 -76.4226      17 -74.7620      18 -76.4619      19 -76.2978      20 -76.2326
      21 -76.3561      22 -76.4582      23 -74.4862      24 -75.5177      25 -76.2875
      26 -69.5340      27 -69.4977      28 -69.4561      29 -68.3668      30 -69.8839
      31 -69.4478      32 -69.4627      33 -69.5365      34 -68.3629      35 -68.7242
      36 -69.7136      37 -69.6738      38 -69.8627      39 -68.7035      40 -69.5438
      41 -69.6005      42 -69.6507      43 -68.3547      44 -71.1638      45 -69.3999
      46 -69.4034      47 -69.5423      48 -68.3452      49 -68.7367      50 -70.1893
      51 -71.1895      52 -70.1303      53 -68.7211      54 -69.3962      55 -69.3716
      56 -69.6507      57 -68.3666      58 -69.6763      59 -69.3912      60 -69.4946
      61 -69.4531      62 -68.3692      63 -68.7326      64 -69.8192      65 -69.9182
      66 -69.7041      67 -68.7334      68 -69.5550      69 -69.5043      70 -69.4474
      71 -68.3521      72 -69.8375      73 -69.4888      74 -69.4636      75 -69.6114
      76 -68.3682      77 -68.7279      78 -69.7988      79 -69.7245      80 -70.0603
      81 -68.7035      82 -69.5293      83 -69.5423      84 -69.6182      85 -68.3603
      86 -70.7342      87 -69.4019      88 -69.4017      89 -69.5285      90 -68.3396
      91 -68.7415      92 -70.1989      93 -69.9854      94 -69.7435      95 -68.7190
      96 -69.4035      97 -69.3858      98 -69.6525      99 -68.3666     100 -69.7048
     101 -69.3889     102 -69.5278     103 -69.4431     104 -68.3677     105 -68.7291
     106 -69.7005     107 -69.8100     108 -69.7267     109 -68.7323     110-102.0579
     111-102.0353     112-102.0409     113-102.0636     114-102.0585     115-102.0667
     116-102.0558     117-102.0459     118-102.0420     119-102.0586     120-102.0579
     121-102.0663
```

Cu23, 4.6 Å away, lies 1.9 V from the far atoms' median, and its moment has gone from −0.50 to −0.18 μB, so it holds a carrier. So the alignment leaves out Cu23, Br93 and Br94.

The point-charge model gives +0.069 eV for the images. Beyond 4.27 Å the 107 remaining far atoms' potentials differ from the model's by −0.028 V, with a scatter of 0.138 V. So E_corr = 0.069 − (+1)(−0.028) = +0.096 eV.

E_defect − E_perfect = −2055.1605 − (−2048.2926) = −6.868 eV.

With the second sampling of k the same atoms gave this.

```
   1 F= -.20556194E+04 E0= -.20556194E+04  d E =-.252918E-05  mag=     6.0000
```

There the difference is −2055.6194 − (−2048.7644) = −6.855 eV. The error bar is √(0.013² + 0.138² + 0.002²), which is rounded to 0.14 eV.

Against the pure elements, with E_F = 0, E_f = −6.868 + (0.096) − (−7.321) + (+1)(−0.148) = 0.40 ± 0.14 eV. It becomes 0.40 − (−2.21) = 2.61 eV when Br-rich and 0.40 − (−0.53) = 0.94 eV when Br-poor.

##### Charge 0

VASP printed this energy after each step of the relaxation, in eV, and then these last iterations.

```
   1 F= -.20535242E+04 E0= -.20535188E+04  d E =-.107883E-01  mag=     6.2251
   1 F= -.20544333E+04 E0= -.20544277E+04  d E =-.111886E-01  mag=     6.0621
   1 F= -.20544330E+04 E0= -.20544274E+04  d E =-.112691E-01  mag=     6.0493
   1 F= -.20546053E+04 E0= -.20546030E+04  d E =-.205461E+04  mag=     7.1270
   2 F= -.20546667E+04 E0= -.20546666E+04  d E =-.205467E+04  mag=     7.0464
   3 F= -.20546978E+04 E0= -.20546978E+04  d E =-.205470E+04  mag=     6.9861
   4 F= -.20547248E+04 E0= -.20547248E+04  d E =-.205472E+04  mag=     6.9757
   5 F= -.20547353E+04 E0= -.20547353E+04  d E =-.205474E+04  mag=     7.0042
   6 F= -.20547514E+04 E0= -.20547514E+04  d E =-.205475E+04  mag=     6.9999
   7 F= -.20547510E+04 E0= -.20547510E+04  d E =-.205475E+04  mag=     7.0013
   8 F= -.20547613E+04 E0= -.20547613E+04  d E =-.205476E+04  mag=     7.0034
   9 F= -.20547587E+04 E0= -.20547587E+04  d E =-.205476E+04  mag=     7.0022
  10 F= -.20547666E+04 E0= -.20547666E+04  d E =-.205477E+04  mag=     6.9975
  11 F= -.20547671E+04 E0= -.20547671E+04  d E =-.205477E+04  mag=     6.9951
  12 F= -.20547468E+04 E0= -.20547468E+04  d E =-.205475E+04  mag=     7.0012
  13 F= -.20547684E+04 E0= -.20547684E+04  d E =-.205477E+04  mag=     7.0011
  14 F= -.20547713E+04 E0= -.20547713E+04  d E =-.205477E+04  mag=     6.9991
  15 F= -.20547656E+04 E0= -.20547656E+04  d E =-.205477E+04  mag=     6.9984
  16 F= -.20547712E+04 E0= -.20547712E+04  d E =-.205477E+04  mag=     6.9983
  17 F= -.20547603E+04 E0= -.20547603E+04  d E =-.205476E+04  mag=     7.0018
   1 F= -.20547605E+04 E0= -.20547605E+04  d E =-.143643E-11  mag=     7.0000

       N       E                     dE             d eps       ncg     rms          rms(c)
DAV:   1    -0.205476101121E+04   -0.20548E+04   -0.75463E-03  2205   0.620E-01    0.390E-01
DAV:   2    -0.205476078389E+04    0.22732E-03   -0.16078E-02  2040   0.113E+00    0.432E-01
DAV:   3    -0.205476060005E+04    0.18384E-03   -0.27480E-03  2025   0.549E-01    0.162E-01
DAV:   4    -0.205476054380E+04    0.56249E-04   -0.24739E-04  1080   0.178E-01
   1 F= -.20547605E+04 E0= -.20547605E+04  d E =-.143643E-11  mag=     7.0000

  free  energy   TOTEN  =     -2054.76054380 eV
  energy  without entropy=    -2054.76054380  energy(sigma->0) =    -2054.76054380
```

It has 3 electrons more than the nominal charges would give. It started from PET-MAD's structure, with the bonds round one or two ions bent to hold the extra charge, slightly shaken. In 21 steps F fell by 1.24 eV, E0 ended at −2054.7605 eV, and the largest force ended at 0.093 eV/Å. The cell's moment is 7.00 μB, against 4.00 without the defect. The last 19 of those steps, a run of their own, and the second sampling of k took 52 min of wall time on 60 CPU cores.

Its atoms are B 1 to 13, Cu 14 to 25, Br 26 to 109 and Pb 110 to 121. These are the relaxed atoms nearest to the defect, and any others that moved far, with the moments that VASP found in their spheres.

| Atom | From the defect (Å) | Offset x, y, z (Å) | Moved (Å) | Moment (μB) |
|---|---|---|---|---|
| B13 (the defect's) | 0.00 | 0.00 0.00 0.00 |  | 0.00 |
| Br86 | 1.89 | 1.71 0.71 0.40 | 1.57 | 0.00 |
| Br51 | 1.92 | −0.27 −1.90 0.00 | 0.57 | 0.01 |
| Br44 | 1.93 | −1.57 1.11 −0.04 | 0.42 | 0.02 |
| Cu17 | 2.34 | −0.29 −0.25 −2.30 | 0.86 | 0.02 |
| Br52 | 3.63 | 0.34 2.01 −3.01 | 0.15 | 0.05 |
| Br50 | 3.77 | 1.84 −1.19 −3.07 | 0.12 | 0.03 |
| Br41 | 3.83 | −1.16 0.33 3.63 | 0.21 | 0.00 |
| Cu18 | 3.94 | −0.85 3.52 −1.56 | 0.54 | 0.36 |
| Br92 | 4.17 | −2.37 −1.17 −3.23 | 0.11 | 0.03 |
| Cu16 | 4.23 | 2.27 −3.10 −1.76 | 0.48 | 0.25 |
| Br42 | 4.38 | 1.67 −2.90 2.82 | 0.00 | 0.00 |
| Br56 | 4.39 | −0.06 3.34 2.84 | 0.03 | 0.00 |
| Br65 | 4.53 | 1.40 4.30 −0.35 | 0.21 | 0.07 |
| Cu24 | 4.53 | 2.48 3.12 −2.16 | 0.74 | −0.34 |
| Cu23 | 4.62 | 4.09 −0.34 −2.12 | 0.73 | −0.23 |
| Br83 | 4.90 | 3.22 0.24 3.69 | 0.35 | 0.00 |
| Br94 | 5.42 | −4.23 1.85 −2.83 | 0.50 | −0.09 |
| Br80 | 6.57 | 3.74 −4.28 −3.30 | 0.43 | 0.14 |

These pairs are much closer than any of their kind in the perfect crystal: Cu–B at 2.34 Å.

VASP's levels round the last filled one were these, in eV.

```
 spin component 1
 k-point     1 :       0.2300   -0.0220    0.0000
  band No.  band energies     occupation
    462      -0.1908      1.00000
    463      -0.1678      1.00000
    464      -0.1048      1.00000
    465      -0.0798      1.00000
    466       0.1482      1.00000
    467       0.4544      1.00000
    468       0.8470      0.00000
    469       2.3968      0.00000
    470       3.1586      0.00000
    471       3.2031      0.00000
    472       3.4481      0.00000
    473       3.5280      0.00000
 spin component 2
 k-point     1 :       0.2300   -0.0220    0.0000
  band No.  band energies     occupation
    455      -0.2168      1.00000
    456      -0.1987      1.00000
    457      -0.1905      1.00000
    458      -0.1664      1.00000
    459      -0.0051      1.00000
    460       0.6492      1.00000
    461       0.8858      0.00000
    462       0.9389      0.00000
    463       1.0620      0.00000
    464       1.1553      0.00000
    465       1.2667      0.00000
    466       1.3492      0.00000
```

The mean potential at the atoms differs from the perfect cell's so that −0.081 eV is added to each, and the perfect cell's highest filled level, −0.194 eV, is taken away. The shares are from VASP's projections on the atoms.

| Spin | Band | Level (eV) | Filling | Atoms spanned | Largest shares |
|---|---|---|---|---|---|
| up | 466 | 0.26 | 1.00 | 15.2 | Cu17 11%, Cu16 10%, Br80 8% |
| up | 467 | 0.57 | 1.00 | 4.4 | Cu23 38%, Cu24 26%, Br94 7% |
| up | 468 | 0.96 | 0.00 | 4.2 | Cu24 38%, Cu23 26%, Br94 9% |
| down | 459 | 0.11 | 1.00 | 7.9 | Cu23 26%, Cu16 11%, Br50 10% |
| down | 460 | 0.76 | 1.00 | 4.6 | Cu16 39%, Cu18 23%, Br80 6% |
| down | 461 | 1.00 | 0.00 | 6.7 | Cu18 32%, Cu16 19%, Br64 6% |
| down | 462 | 1.05 | 0.00 | 3.8 | Cu22 49%, Br38 8%, Br72 8% |

E_defect − E_perfect = −2054.7605 − (−2048.2926) = −6.468 eV.

With the second sampling of k the same atoms gave this.

```
   1 F= -.20552168E+04 E0= -.20552168E+04  d E =-.841199E-12  mag=     7.0000
```

There the difference is −2055.2168 − (−2048.7644) = −6.452 eV. The error bar is √(0.016² + 0.017²), which is rounded to 0.02 eV.

Against the pure elements, with E_F = 0, E_f = −6.468 − (−7.321) = 0.85 ± 0.02 eV. It becomes 0.85 − (−2.21) = 3.06 eV when Br-rich and 0.85 − (−0.53) = 1.39 eV when Br-poor.

##### Charge −1

VASP printed this energy after each step of the relaxation, in eV, and then these last iterations.

```
   1 F= -.20523227E+04 E0= -.20523191E+04  d E =-.714521E-02  mag=     6.1904
   1 F= -.20532981E+04 E0= -.20532977E+04  d E =-.863306E-03  mag=     5.9985
   1 F= -.20533960E+04 E0= -.20533956E+04  d E =-.636915E-03  mag=     5.9439
   1 F= -.20535106E+04 E0= -.20535100E+04  d E =-.109265E-02  mag=     5.9685
   1 F= -.20535520E+04 E0= -.20535518E+04  d E =-.258988E-03  mag=     5.9959
   1 F= -.20535524E+04 E0= -.20535523E+04  d E =-.240930E-03  mag=     5.9972
   1 F= -.20535791E+04 E0= -.20535790E+04  d E =-.205358E+04  mag=     5.9914
   2 F= -.20535992E+04 E0= -.20535991E+04  d E =-.205360E+04  mag=     5.9920
   3 F= -.20536215E+04 E0= -.20536214E+04  d E =-.205362E+04  mag=     5.9971
   4 F= -.20536349E+04 E0= -.20536349E+04  d E =-.205363E+04  mag=     5.9942
   5 F= -.20536586E+04 E0= -.20536586E+04  d E =-.205366E+04  mag=     5.9999
   6 F= -.20536685E+04 E0= -.20536685E+04  d E =-.205367E+04  mag=     5.9978
   7 F= -.20536845E+04 E0= -.20536845E+04  d E =-.205368E+04  mag=     5.9992
   8 F= -.20536731E+04 E0= -.20536731E+04  d E =-.205367E+04  mag=     5.9982
   9 F= -.20537108E+04 E0= -.20537108E+04  d E =-.205371E+04  mag=     6.0012
  10 F= -.20537230E+04 E0= -.20537230E+04  d E =-.205372E+04  mag=     6.0025
  11 F= -.20537385E+04 E0= -.20537385E+04  d E =-.205374E+04  mag=     6.0011
  12 F= -.20537235E+04 E0= -.20537235E+04  d E =-.205372E+04  mag=     5.9997
  13 F= -.20537632E+04 E0= -.20537632E+04  d E =-.205376E+04  mag=     5.9999
  14 F= -.20537775E+04 E0= -.20537775E+04  d E =-.205378E+04  mag=     5.9997
  15 F= -.20537877E+04 E0= -.20537877E+04  d E =-.205379E+04  mag=     5.9996
  16 F= -.20537915E+04 E0= -.20537915E+04  d E =-.205379E+04  mag=     6.0002
  17 F= -.20537986E+04 E0= -.20537986E+04  d E =-.205380E+04  mag=     5.9999
  18 F= -.20537975E+04 E0= -.20537975E+04  d E =-.205380E+04  mag=     5.9993
  19 F= -.20537968E+04 E0= -.20537968E+04  d E =-.205380E+04  mag=     6.0010
  20 F= -.20538032E+04 E0= -.20538032E+04  d E =-.205380E+04  mag=     6.0000
  21 F= -.20538075E+04 E0= -.20538075E+04  d E =-.205381E+04  mag=     5.9999
  22 F= -.20538087E+04 E0= -.20538087E+04  d E =-.205381E+04  mag=     5.9992
  23 F= -.20538078E+04 E0= -.20538078E+04  d E =-.205381E+04  mag=     5.9992
  24 F= -.20538134E+04 E0= -.20538134E+04  d E =-.205381E+04  mag=     6.0004
  25 F= -.20538121E+04 E0= -.20538121E+04  d E =-.205381E+04  mag=     6.0007
  26 F= -.20538145E+04 E0= -.20538145E+04  d E =-.205381E+04  mag=     5.9998
  27 F= -.20538143E+04 E0= -.20538143E+04  d E =-.205381E+04  mag=     5.9999
  28 F= -.20538181E+04 E0= -.20538181E+04  d E =-.205382E+04  mag=     6.0000
  29 F= -.20538167E+04 E0= -.20538167E+04  d E =-.205382E+04  mag=     5.9997
  30 F= -.20538188E+04 E0= -.20538188E+04  d E =-.205382E+04  mag=     6.0006
  31 F= -.20538107E+04 E0= -.20538107E+04  d E =-.205381E+04  mag=     6.0000
   1 F= -.20538108E+04 E0= -.20538108E+04  d E =-.564255E-11  mag=     6.0000

       N       E                     dE             d eps       ncg     rms          rms(c)
DAV:   1    -0.205381349650E+04   -0.20538E+04   -0.28418E-02  2235   0.824E-01    0.943E-01
DAV:   2    -0.205381180765E+04    0.16889E-02   -0.88540E-02  2130   0.246E+00    0.991E-01
DAV:   3    -0.205381061358E+04    0.11941E-02   -0.15777E-02  2085   0.120E+00    0.278E-01
DAV:   4    -0.205381075304E+04   -0.13945E-03   -0.17946E-03  1680   0.351E-01
   1 F= -.20538108E+04 E0= -.20538108E+04  d E =-.564255E-11  mag=     6.0000

  free  energy   TOTEN  =     -2053.81075304 eV
  energy  without entropy=    -2053.81075304  energy(sigma->0) =    -2053.81075304
```

It has 4 electrons more than the nominal charges would give. It started from PET-MAD's structure, with the bonds round one or two ions bent to hold the extra charge, slightly shaken. In 38 steps F fell by 1.49 eV, E0 ended at −2053.8108 eV, and the largest force ended at 0.087 eV/Å. The cell's moment is 6.00 μB, against 4.00 without the defect. The last 33 of those steps, a run of their own, and the second sampling of k took 143 min of wall time on 60 CPU cores.

Its atoms are B 1 to 13, Cu 14 to 25, Br 26 to 109 and Pb 110 to 121. These are the relaxed atoms nearest to the defect, and any others that moved far, with the moments that VASP found in their spheres.

| Atom | From the defect (Å) | Offset x, y, z (Å) | Moved (Å) | Moment (μB) |
|---|---|---|---|---|
| B13 (the defect's) | 0.00 | 0.00 0.00 0.00 |  | 0.00 |
| Br86 | 1.90 | 1.69 0.79 0.38 | 1.70 | 0.01 |
| Br51 | 1.92 | −0.29 −1.88 0.26 | 0.87 | 0.00 |
| Br44 | 1.94 | −1.57 1.12 −0.21 | 0.50 | 0.00 |
| Cu17 | 2.29 | −0.50 0.11 −2.23 | 0.98 | −0.01 |
| Br50 | 3.52 | 1.45 −1.05 −3.03 | 0.48 | −0.03 |
| Br41 | 3.72 | −1.07 0.43 3.53 | 0.24 | 0.00 |
| Br52 | 4.01 | 0.22 2.31 −3.26 | 0.32 | −0.07 |
| Cu16 | 4.10 | 2.55 −2.74 −1.68 | 0.72 | 0.01 |
| Cu23 | 4.17 | 3.57 −0.29 −2.13 | 1.23 | −0.11 |
| Br92 | 4.25 | −2.44 −0.98 −3.34 | 0.11 | 0.09 |
| Cu22 | 4.37 | −2.61 −2.94 −1.91 | 0.23 | 0.51 |
| Br56 | 4.37 | −0.07 3.45 2.68 | 0.15 | 0.00 |
| Cu18 | 4.41 | −0.60 4.01 −1.75 | 0.87 | −0.24 |
| Cu24 | 4.72 | 2.36 3.11 −2.66 | 1.20 | −0.19 |
| Br83 | 4.95 | 3.38 0.33 3.60 | 0.45 | 0.00 |
| Br94 | 5.17 | −4.25 1.93 −2.22 | 1.11 | −0.04 |
| Br98 | 5.90 | 4.21 3.30 2.47 | 0.39 | 0.00 |
| Br80 | 6.46 | 3.74 −4.01 −3.40 | 0.38 | 0.10 |
| Br64 | 6.59 | −1.47 5.36 −3.54 | 0.49 | 0.06 |

These pairs are much closer than any of their kind in the perfect crystal: Cu–B at 2.29 Å and Cu–Cu at 2.69 Å.

VASP's levels round the last filled one were these, in eV.

```
 spin component 1
 k-point     1 :       0.2300   -0.0220    0.0000
  band No.  band energies     occupation
    462       0.4339      1.00000
    463       0.5463      1.00000
    464       0.6969      1.00000
    465       0.7750      1.00000
    466       0.9582      1.00000
    467       1.2075      1.00000
    468       1.4394      0.00000
    469       2.9055      0.00000
    470       2.9511      0.00000
    471       3.0612      0.00000
    472       3.2005      0.00000
    473       3.3717      0.00000
 spin component 2
 k-point     1 :       0.2300   -0.0220    0.0000
  band No.  band energies     occupation
    456       0.4027      1.00000
    457       0.4600      1.00000
    458       0.4729      1.00000
    459       0.7315      1.00000
    460       0.8627      1.00000
    461       0.9836      1.00000
    462       1.4561      0.00000
    463       1.4979      0.00000
    464       1.5496      0.00000
    465       1.6400      0.00000
    466       1.6556      0.00000
    467       1.8348      0.00000
```

The mean potential at the atoms differs from the perfect cell's so that −0.129 eV is added to each, and the perfect cell's highest filled level, −0.194 eV, is taken away. The shares are from VASP's projections on the atoms.

| Spin | Band | Level (eV) | Filling | Atoms spanned | Largest shares |
|---|---|---|---|---|---|
| up | 462 | 0.50 | 1.00 | 16.3 | Cu24 16%, Cu16 13%, Br52 5% |
| up | 463 | 0.61 | 1.00 | 7.5 | Cu24 30%, Cu16 14%, Br65 11% |
| up | 464 | 0.76 | 1.00 | 5.5 | Cu16 34%, Cu23 21%, Br80 8% |
| up | 465 | 0.84 | 1.00 | 4.7 | Cu16 41%, Cu24 16%, Cu23 9% |
| up | 466 | 1.02 | 1.00 | 6.4 | Cu16 27%, Cu23 20%, Cu24 17% |
| up | 467 | 1.27 | 1.00 | 5.6 | Cu18 34%, Cu23 18%, Cu24 12% |
| up | 468 | 1.50 | 0.00 | 6.5 | Cu18 28%, Cu24 22%, Cu23 12% |
| down | 456 | 0.47 | 1.00 | 9.4 | Cu18 23%, Cu23 12%, Br107 10% |
| down | 457 | 0.52 | 1.00 | 10.1 | Cu16 18%, Cu23 15%, Cu24 15% |
| down | 458 | 0.54 | 1.00 | 8.1 | Cu24 23%, Cu16 21%, Cu18 9% |
| down | 459 | 0.80 | 1.00 | 4.8 | Cu16 39%, Cu23 18%, Br93 8% |
| down | 460 | 0.93 | 1.00 | 7.3 | Cu16 28%, Cu23 18%, Br50 9% |
| down | 461 | 1.05 | 1.00 | 4.2 | Cu16 44%, Cu23 16%, Br30 6% |
| down | 462 | 1.52 | 0.00 | 7 | Cu22 29%, Cu14 18%, Cu19 8% |

An extra carrier sits on Cu18, 4.4 Å away, so this state is a polaron at a distance from the defect, and a nearer ion might bind it more strongly.

VASP's potentials at the atoms were these, in eV.

```
       1 -34.9558       2 -35.0350       3 -34.9284       4 -34.9968       5 -35.0351
       6 -34.9277       7 -34.9682       8 -35.0139       9 -34.9190      10 -34.9405
      11 -35.0043      12 -34.9500      13 -34.8279      14 -75.5081      15 -75.4578
      16 -72.8802      17 -73.8166      18 -73.7502      19 -75.5322      20 -75.3712
      21 -75.4180      22 -75.4784      23 -73.0895      24 -73.3315      25 -75.4610
      26 -69.8607      27 -69.6885      28 -69.6280      29 -68.8740      30 -68.6903
      31 -69.6795      32 -69.7789      33 -69.7123      34 -68.9039      35 -69.2533
      36 -68.9697      37 -68.9398      38 -68.8620      39 -69.2129      40 -69.8006
      41 -69.7216      42 -69.7010      43 -68.8679      44 -70.0784      45 -69.5963
      46 -69.7744      47 -69.6621      48 -68.8866      49 -69.2576      50 -69.0926
      51 -69.7205      52 -69.0686      53 -69.2521      54 -69.7372      55 -69.5664
      56 -69.6979      57 -68.8398      58 -68.9566      59 -69.6233      60 -69.8909
      61 -69.6205      62 -68.9120      63 -69.2383      64 -68.6784      65 -68.8536
      66 -69.0466      67 -69.2038      68 -69.8875      69 -69.6547      70 -69.6272
      71 -68.8656      72 -68.9622      73 -69.6500      74 -69.8165      75 -69.6798
      76 -68.9256      77 -69.2533      78 -68.9147      79 -68.9352      80 -68.6415
      81 -69.2388      82 -69.7528      83 -69.6421      84 -69.7510      85 -68.8512
      86 -69.6187      87 -69.6057      88 -69.7641      89 -69.6752      90 -68.8984
      91 -69.2742      92 -68.7928      93 -69.0291      94 -68.3936      95 -69.2482
      96 -69.7660      97 -69.6010      98 -69.6888      99 -68.8497     100 -69.0026
     101 -69.6104     102 -69.8659     103 -69.6096     104 -68.9005     105 -69.2283
     106 -68.6714     107 -68.5505     108 -68.9908     109 -69.1955     110-102.5900
     111-102.5786     112-102.6069     113-102.5875     114-102.6074     115-102.5744
     116-102.5896     117-102.5773     118-102.6022     119-102.5928     120-102.6084
     121-102.5728
```

Cu16, 4.1 Å away, lies 2.8 V from the far atoms' median, and its moment has gone from 0.51 to 0.01 μB, so it holds a carrier. So the alignment leaves out Br30, Br80 and Br93. Cu23, 4.2 Å away, lies 2.5 V from the far atoms' median, and its moment has gone from −0.50 to −0.11 μB, so it holds a carrier. So the alignment leaves out Br94. Cu24, 4.7 Å away, lies 2.4 V from the far atoms' median, and its moment has gone from −0.50 to −0.19 μB, so it holds a carrier. So the alignment leaves out Br65, Cu24 and Br106. Cu18, 4.4 Å away, lies 2.0 V from the far atoms' median. So the alignment leaves out Cu18, Br64 and Br107.

The point-charge model gives +0.069 eV for the images. Beyond 4.27 Å the 100 remaining far atoms' potentials differ from the model's by −0.023 V, with a scatter of 0.235 V. So E_corr = 0.069 − (−1)(−0.023) = +0.046 eV.

E_defect − E_perfect = −2053.8108 − (−2048.2926) = −5.518 eV.

With the second sampling of k the same atoms gave this.

```
   1 F= -.20542505E+04 E0= -.20542505E+04  d E =-.986074E-12  mag=     6.0000
```

There the difference is −2054.2505 − (−2048.7644) = −5.486 eV. The error bar is √(0.032² + 0.235² + 0.014²), which is rounded to 0.24 eV.

Against the pure elements, with E_F = 0, E_f = −5.518 + (0.046) − (−7.321) + (−1)(−0.148) = 2.00 ± 0.24 eV. It becomes 2.00 − (−2.21) = 4.21 eV when Br-rich and 2.00 − (−0.53) = 2.53 eV when Br-poor.

##### Its transition levels

Its lowest states cross where E_F = (0.85 − (0.40))/1 = 0.45 eV, from +1 to 0.

#### The B-on-Cu antisite, on site Cu6

##### Charge +1

VASP printed this energy after each step of the relaxation, in eV, and then these last iterations.

```
   1 F= -.20427280E+04 E0= -.20427276E+04  d E =-.914119E-03  mag=     3.0000
   1 F= -.20439189E+04 E0= -.20439189E+04  d E =-.204392E+04  mag=     3.0000
   2 F= -.20437876E+04 E0= -.20437876E+04  d E =-.204379E+04  mag=     3.0000
   3 F= -.20440014E+04 E0= -.20440014E+04  d E =-.204400E+04  mag=     3.0000
   4 F= -.20440291E+04 E0= -.20440291E+04  d E =-.204403E+04  mag=     3.0000
   5 F= -.20440582E+04 E0= -.20440582E+04  d E =-.204406E+04  mag=     3.0000
   6 F= -.20441188E+04 E0= -.20441188E+04  d E =-.204412E+04  mag=     3.0000
   7 F= -.20442434E+04 E0= -.20442431E+04  d E =-.204424E+04  mag=     3.0000
   8 F= -.20442832E+04 E0= -.20442832E+04  d E =-.204428E+04  mag=     3.0000
   9 F= -.20443552E+04 E0= -.20443552E+04  d E =-.204436E+04  mag=     3.0000
  10 F= -.20443795E+04 E0= -.20443795E+04  d E =-.204438E+04  mag=     3.0000
  11 F= -.20443978E+04 E0= -.20443978E+04  d E =-.204440E+04  mag=     3.0000
  12 F= -.20443966E+04 E0= -.20443966E+04  d E =-.204440E+04  mag=     3.0000
  13 F= -.20444147E+04 E0= -.20444147E+04  d E =-.204441E+04  mag=     3.0000
  14 F= -.20444288E+04 E0= -.20444288E+04  d E =-.204443E+04  mag=     3.0000
  15 F= -.20444253E+04 E0= -.20444252E+04  d E =-.204443E+04  mag=     3.0000
  16 F= -.20446425E+04 E0= -.20446425E+04  d E =-.204464E+04  mag=     3.0000
  17 F= -.20449650E+04 E0= -.20449650E+04  d E =-.204496E+04  mag=     3.0000
  18 F= -.20451089E+04 E0= -.20451089E+04  d E =-.204511E+04  mag=     3.0000
  19 F= -.20453358E+04 E0= -.20453357E+04  d E =-.204534E+04  mag=     3.0000
  20 F= -.20454074E+04 E0= -.20454071E+04  d E =-.204541E+04  mag=     3.0000
  21 F= -.20454647E+04 E0= -.20454647E+04  d E =-.204546E+04  mag=     3.0000
  22 F= -.20454828E+04 E0= -.20454827E+04  d E =-.204548E+04  mag=     3.0000
  23 F= -.20455012E+04 E0= -.20455011E+04  d E =-.204550E+04  mag=     3.0000
  24 F= -.20455070E+04 E0= -.20455069E+04  d E =-.204551E+04  mag=     3.0000
  25 F= -.20455204E+04 E0= -.20455203E+04  d E =-.204552E+04  mag=     3.0000
  26 F= -.20455259E+04 E0= -.20455259E+04  d E =-.204553E+04  mag=     3.0000
   1 F= -.20455261E+04 E0= -.20455261E+04  d E =-.151663E-03  mag=     3.0000

       N       E                     dE             d eps       ncg     rms          rms(c)
DAV:   1    -0.204552613771E+04   -0.20455E+04   -0.11213E-03  1488   0.272E-01    0.707E-02
DAV:   2    -0.204552613076E+04    0.69439E-05   -0.72244E-04  1240   0.197E-01    0.285E-02
DAV:   3    -0.204552613373E+04   -0.29637E-05   -0.30593E-04  1056   0.434E-02    0.302E-02
DAV:   4    -0.204552612670E+04    0.70260E-05   -0.10745E-04  1024   0.423E-02
   1 F= -.20455261E+04 E0= -.20455261E+04  d E =-.151663E-03  mag=     3.0000

  free  energy   TOTEN  =     -2045.52612670 eV
  energy  without entropy=    -2045.52597504  energy(sigma->0) =    -2045.52605087
```

At this charge every ion could keep its nominal one. It started from the perfect crystal's positions, slightly shaken. In 28 steps F fell by 2.80 eV, E0 ended at −2045.5260 eV, and the largest force ended at 0.146 eV/Å. The cell's moment is 3.00 μB, against 4.00 without the defect. The relaxation and the second sampling of k took 396 min of wall time on 16 CPU cores.

Its atoms are B 1 to 13, Cu 14 to 24, Br 25 to 108 and Pb 109 to 120. These are the relaxed atoms nearest to the defect, and any others that moved far, with the moments that VASP found in their spheres.

| Atom | From the defect (Å) | Offset x, y, z (Å) | Moved (Å) | Moment (μB) |
|---|---|---|---|---|
| B7 (the defect's) | 0.00 | 0.00 0.00 0.00 | 0.96 | −0.01 |
| Br64 | 2.01 | −0.16 −1.99 0.22 | 0.55 | −0.04 |
| Br57 | 2.01 | −1.43 0.81 1.16 | 0.65 | 0.07 |
| Br65 | 2.03 | −0.30 0.89 −1.80 | 0.79 | 0.07 |
| Br99 | 2.07 | 1.91 0.49 0.63 | 0.72 | 0.09 |
| Cu14 | 3.14 | −1.67 2.60 −0.56 | 0.31 | 0.49 |
| Cu19 | 3.60 | 2.37 2.59 −0.78 | 0.23 | 0.49 |
| Br105 | 3.64 | 1.79 −1.74 −2.65 | 0.50 | −0.07 |
| Cu24 | 3.98 | 3.68 −0.81 −1.29 | 0.77 | 0.52 |
| Br78 | 3.99 | 0.92 3.82 0.65 | 0.15 | 0.17 |
| Cu23 | 3.99 | 1.54 −3.50 −1.12 | 0.30 | −0.49 |
| Br63 | 4.20 | −2.95 −1.72 −2.44 | 0.17 | 0.06 |
| Br96 | 4.33 | 0.55 0.03 4.30 | 0.15 | 0.01 |
| Br106 | 4.69 | 4.01 −2.39 0.46 | 0.24 | 0.00 |
| Br107 | 4.76 | 4.08 1.44 −1.99 | 0.31 | 0.13 |

VASP's levels round the last filled one were these, in eV.

```
 spin component 1
 k-point     1 :       0.2300   -0.0220    0.0000
  band No.  band energies     occupation
    454      -0.1363      1.00000
    455      -0.0493      1.00000
    456      -0.0400      1.00000
    457      -0.0234      1.00000
    458       0.0013      1.00000
    459       0.0125      1.00000
    460       0.5349      0.00000
    461       0.7491      0.00000
    462       0.8146      0.00000
    463       0.8779      0.00000
    464       3.3308      0.00000
    465       3.3629      0.00000
 spin component 2
 k-point     1 :       0.2300   -0.0220    0.0000
  band No.  band energies     occupation
    451      -0.1359      1.00000
    452      -0.0483      1.00000
    453      -0.0395      1.00000
    454      -0.0230      1.00000
    455       0.0021      0.99992
    456       0.0137      0.99843
    457       0.0971      0.00165
    458       0.2114      0.00000
    459       0.3040      0.00000
    460       0.6702      0.00000
    461       0.7202      0.00000
    462       0.8764      0.00000
```

The mean potential at the atoms differs from the perfect cell's so that +0.049 eV is added to each, and the perfect cell's highest filled level, −0.194 eV, is taken away. The shares are from VASP's projections on the atoms.

| Spin | Band | Level (eV) | Filling | Atoms spanned | Largest shares |
|---|---|---|---|---|---|
| up | 454 | 0.11 | 1.00 | 27.8 | Br28 7%, Br70 7%, Br61 6% |
| up | 455 | 0.19 | 1.00 | 24.8 | Br103 9%, Br61 9%, Br84 7% |
| up | 456 | 0.20 | 1.00 | 29.2 | Br56 7%, Br98 7%, Br89 6% |
| up | 457 | 0.22 | 1.00 | 19.9 | Br33 12%, Br75 11%, Br108 6% |
| up | 458 | 0.24 | 1.00 | 25.7 | Br61 8%, Br103 8%, Br84 7% |
| up | 459 | 0.26 | 1.00 | 18.3 | Br28 11%, Br70 10%, Br89 9% |
| up | 460 | 0.78 | 0.00 | 2.7 | Cu23 58%, Br93 14%, Br105 9% |
| up | 461 | 0.99 | 0.00 | 2.9 | Cu18 56%, Br51 11%, Br43 10% |
| up | 462 | 1.06 | 0.00 | 2.6 | Cu22 59%, Br91 11%, Br93 10% |
| down | 451 | 0.11 | 1.00 | 27.9 | Br28 7%, Br70 7%, Br61 6% |
| down | 452 | 0.20 | 1.00 | 24.9 | Br103 9%, Br61 9%, Br84 7% |
| down | 453 | 0.20 | 1.00 | 29.1 | Br56 7%, Br98 7%, Br89 6% |
| down | 454 | 0.22 | 1.00 | 20 | Br33 12%, Br75 11%, Br108 6% |
| down | 455 | 0.25 | 1.00 | 25.8 | Br61 8%, Br103 8%, Br84 7% |
| down | 456 | 0.26 | 1.00 | 18.4 | Br28 11%, Br70 10%, Br89 9% |
| down | 457 | 0.34 | 0.00 | 4.1 | Cu24 45%, Cu19 15%, Br63 9% |
| down | 458 | 0.45 | 0.00 | 3.1 | Cu14 54%, Br36 11%, Br35 10% |
| down | 459 | 0.55 | 0.00 | 4.7 | Cu19 40%, Cu24 14%, Br77 10% |
| down | 460 | 0.91 | 0.00 | 2.6 | Cu15 59%, Br71 11%, Br37 10% |
| down | 461 | 0.96 | 0.00 | 2.9 | Cu20 56%, Br79 10%, Br29 10% |

VASP's potentials at the atoms were these, in eV.

```
       1 -34.7217       2 -34.7708       3 -34.8069       4 -34.7492       5 -34.7532
       6 -34.9442       7 -36.0949       8 -34.7131       9 -34.7549      10 -34.7537
      11 -34.7475      12 -34.7473      13 -34.9271      14 -76.7022      15 -76.4017
      16 -76.2623      17 -76.2815      18 -76.3655      19 -76.7266      20 -76.4048
      21 -76.2728      22 -76.3165      23 -76.4087      24 -76.4879      25 -69.5039
      26 -69.4670      27 -69.7059      28 -68.4000      29 -69.8661      30 -69.4156
      31 -69.4525      32 -69.5346      33 -68.3933      34 -68.7847      35 -70.0089
      36 -70.1081      37 -69.8116      38 -68.7581      39 -69.4383      40 -69.4239
      41 -69.5147      42 -68.4287      43 -69.8236      44 -69.4041      45 -69.4971
      46 -69.4827      47 -68.4027      48 -68.7836      49 -69.7482      50 -69.7363
      51 -69.8592      52 -68.8022      53 -69.5910      54 -69.6644      55 -69.5587
      56 -68.4019      57 -70.9530      58 -69.5024      59 -69.4818      60 -69.6076
      61 -68.4109      62 -68.8123      63 -69.8502      64 -70.7458      65 -71.0078
      66 -68.7830      67 -69.4975      68 -69.4559      69 -69.7697      70 -68.4103
      71 -69.8435      72 -69.4149      73 -69.4474      74 -69.5347      75 -68.4152
      76 -68.7749      77 -70.0318      78 -70.2204      79 -69.8046      80 -68.7659
      81 -69.4674      82 -69.4252      83 -69.5119      84 -68.4046      85 -69.8104
      86 -69.3863      87 -69.4765      88 -69.4854      89 -68.3926      90 -68.7743
      91 -69.7623      92 -69.7243      93 -70.0165      94 -68.8018      95 -69.5949
      96 -69.6520      97 -69.5381      98 -68.4174      99 -71.0831     100 -69.4554
     101 -69.4824     102 -69.5405     103 -68.4178     104 -68.8155     105 -69.5353
     106 -69.9914     107 -70.1026     108 -68.7890     109-102.1095     110-102.0752
     111-102.0956     112-102.1201     113-102.1253     114-102.1173     115-102.0981
     116-102.0920     117-102.0841     118-102.1212     119-102.1297     120-102.1200
```

The point-charge model gives +0.069 eV for the images. Beyond 4.27 Å the 108 far atoms' potentials differ from the model's by +0.019 V, with a scatter of 0.105 V. So E_corr = 0.069 − (+1)(0.019) = +0.049 eV.

E_defect − E_perfect = −2045.5260 − (−2048.2926) = 2.767 eV.

With the second sampling of k the same atoms gave this.

```
   1 F= -.20459624E+04 E0= -.20459623E+04  d E =-.647769E-04  mag=     3.0000
```

There the difference is −2045.9623 − (−2048.7644) = 2.802 eV. The error bar is √(0.036² + 0.105² + 0.022²), which is rounded to 0.11 eV.

Against the pure elements, with E_F = 0, E_f = 2.767 + (0.049) + (−9.486) − (−7.321) + (+1)(−0.148) = 0.50 ± 0.11 eV. It becomes 0.50 + (−1.42) − (−2.21) = 1.30 eV when Br-rich and 0.50 + (−0.30) − (−0.53) = 0.74 eV when Br-poor.

##### Charge 0

VASP printed this energy after each step of the relaxation, in eV, and then these last iterations.

```
   1 F= -.20446920E+04 E0= -.20446920E+04  d E =-.620894E-04  mag=     1.9999
   1 F= -.20450412E+04 E0= -.20450392E+04  d E =-.204504E+04  mag=     0.1668
   2 F= -.20451249E+04 E0= -.20451232E+04  d E =-.204512E+04  mag=     0.1450
   3 F= -.20451451E+04 E0= -.20451437E+04  d E =-.204515E+04  mag=     0.1478
   4 F= -.20451611E+04 E0= -.20451600E+04  d E =-.204516E+04  mag=     0.0861
   5 F= -.20451713E+04 E0= -.20451705E+04  d E =-.204517E+04  mag=     0.0592
   6 F= -.20451799E+04 E0= -.20451793E+04  d E =-.204518E+04  mag=     0.0543
   7 F= -.20451667E+04 E0= -.20451666E+04  d E =-.204517E+04  mag=     0.0834
   8 F= -.20451857E+04 E0= -.20451855E+04  d E =-.204519E+04  mag=     0.1069
   9 F= -.20451806E+04 E0= -.20451793E+04  d E =-.204518E+04  mag=     0.1135
  10 F= -.20451285E+04 E0= -.20451259E+04  d E =-.204513E+04  mag=     0.1986
  11 F= -.20451050E+04 E0= -.20451014E+04  d E =-.204511E+04  mag=     0.3059
  12 F= -.20451825E+04 E0= -.20451798E+04  d E =-.204518E+04  mag=     0.2453
  13 F= -.20451838E+04 E0= -.20451816E+04  d E =-.204518E+04  mag=     0.2417
   1 F= -.20451838E+04 E0= -.20451812E+04  d E =-.530346E-02  mag=     0.2726

       N       E                     dE             d eps       ncg     rms          rms(c)
...
DAV:  10    -0.204518324681E+04    0.21191E-02   -0.10678E-03  1600   0.356E-01    0.129E+00
DAV:  11    -0.204518240527E+04    0.84154E-03   -0.75754E-04  1360   0.260E-01    0.113E+00
DAV:  12    -0.204518196545E+04    0.43981E-03   -0.17873E-03  1752   0.507E-01    0.597E-01
DAV:  13    -0.204518331034E+04   -0.13449E-02   -0.25480E-03  1976   0.211E-01    0.311E-01
DAV:  14    -0.204518388267E+04   -0.57234E-03   -0.47290E-04  1208   0.595E-02    0.370E-01
DAV:  15    -0.204518381986E+04    0.62815E-04   -0.54037E-05   992   0.478E-02
   1 F= -.20451838E+04 E0= -.20451812E+04  d E =-.530346E-02  mag=     0.2726

  free  energy   TOTEN  =     -2045.18381986 eV
  energy  without entropy=    -2045.17851640  energy(sigma->0) =    -2045.18116813
```

It has 1 electron more than the nominal charges would give. It started from PET-MAD's structure, with the bonds round one or two ions bent to hold the extra charge, slightly shaken. In 15 steps F fell by 0.49 eV, E0 ended at −2045.1812 eV, and the largest force ended at 0.213 eV/Å. The cell's moment is 0.22 μB, against 4.00 without the defect. The relaxation and the second sampling of k took 226 min of wall time on 16 CPU cores.

Its atoms are B 1 to 13, Cu 14 to 24, Br 25 to 108 and Pb 109 to 120. These are the relaxed atoms nearest to the defect, and any others that moved far, with the moments that VASP found in their spheres.

| Atom | From the defect (Å) | Offset x, y, z (Å) | Moved (Å) | Moment (μB) |
|---|---|---|---|---|
| B7 (the defect's) | 0.00 | 0.00 0.00 0.00 | 0.98 | 0.00 |
| Br99 | 2.01 | 1.80 0.50 0.73 | 0.89 | 0.04 |
| Br57 | 2.03 | −1.55 0.74 1.08 | 0.56 | −0.07 |
| Br64 | 2.05 | −0.19 −2.04 0.09 | 0.57 | −0.05 |
| Br65 | 2.05 | −0.26 0.91 −1.82 | 0.83 | −0.07 |
| Cu14 | 3.19 | −1.94 2.42 −0.72 | 0.42 | −0.47 |
| Br105 | 3.73 | 1.76 −1.75 −2.79 | 0.55 | −0.10 |
| Cu19 | 3.79 | 2.61 2.67 −0.69 | 0.22 | 0.38 |
| Cu23 | 3.97 | 1.66 −3.43 −1.14 | 0.33 | −0.50 |
| Br78 | 4.01 | 1.01 3.82 0.68 | 0.16 | 0.15 |
| Br63 | 4.34 | −2.74 −1.87 −2.79 | 0.51 | −0.04 |
| Cu24 | 4.36 | 3.85 −0.97 −1.82 | 1.16 | 0.25 |
| Br96 | 4.40 | 0.53 0.02 4.36 | 0.25 | 0.00 |
| Br106 | 4.73 | 4.10 −2.34 0.21 | 0.38 | −0.07 |
| Br107 | 4.78 | 4.14 1.38 −1.96 | 0.40 | 0.08 |
| Br35 | 5.16 | −1.79 4.29 −2.24 | 0.34 | 0.00 |

On the way, 1 of the magnetic ions' moments turned over, so this energy also has that change of spin order in it.

VASP's levels round the last filled one were these, in eV.

```
 spin component 1
 k-point     1 :       0.2300   -0.0220    0.0000
  band No.  band energies     occupation
    453      -0.2549      1.00000
    454      -0.2416      1.00000
    455      -0.2119      1.00000
    456      -0.2004      1.00000
    457      -0.1388      1.00000
    458      -0.0768      1.00000
    459       0.6191      0.10957
    460       0.9387      0.00000
    461       1.1109      0.00000
    462       1.1819      0.00000
    463       1.2845      0.00000
    464       3.1545      0.00000
 spin component 2
 k-point     1 :       0.2300   -0.0220    0.0000
  band No.  band energies     occupation
    453      -0.2222      1.00000
    454      -0.2118      1.00000
    455      -0.2021      1.00000
    456      -0.1756      1.00000
    457      -0.0916      1.00000
    458       0.5844      0.89043
    459       0.9272      0.00000
    460       0.9573      0.00000
    461       1.0928      0.00000
    462       1.1556      0.00000
    463       1.2637      0.00000
    464       3.1545      0.00000
```

The mean potential at the atoms differs from the perfect cell's so that −0.002 eV is added to each, and the perfect cell's highest filled level, −0.194 eV, is taken away. The shares are from VASP's projections on the atoms.

| Spin | Band | Level (eV) | Filling | Atoms spanned | Largest shares |
|---|---|---|---|---|---|
| up | 458 | 0.12 | 1.00 | 9.7 | Cu24 23%, Br63 14%, Br107 9% |
| up | 459 | 0.81 | 0.11 | 2.9 | Cu14 56%, Br36 9%, Br35 9% |
| down | 457 | 0.10 | 1.00 | 3.3 | Cu24 50%, Br105 19%, Br63 8% |
| down | 458 | 0.78 | 0.89 | 3.8 | Cu24 46%, Cu19 21%, Br63 7% |
| down | 459 | 1.12 | 0.00 | 5.9 | Cu19 32%, Cu24 22%, Cu16 8% |

The extra carrier sits on Cu24, 4.4 Å away, so this state is a polaron at a distance from the defect, and a nearer ion might bind it more strongly.

E_defect − E_perfect = −2045.1812 − (−2048.2926) = 3.111 eV.

With the second sampling of k the same atoms gave this.

```
   1 F= -.20456231E+04 E0= -.20456231E+04  d E =-.606980E-12  mag=     0.0002
```

There the difference is −2045.6231 − (−2048.7644) = 3.141 eV. The error bar is √(0.030² + 0.008²), which is rounded to 0.03 eV.

Against the pure elements, with E_F = 0, E_f = 3.111 + (−9.486) − (−7.321) = 0.95 ± 0.03 eV. It becomes 0.95 + (−1.42) − (−2.21) = 1.74 eV when Br-rich and 0.95 + (−0.30) − (−0.53) = 1.18 eV when Br-poor.

##### Its transition levels

Its lowest states cross where E_F = (0.95 − (0.50))/1 = 0.44 eV, from +1 to 0. This leaves out charge −1, for which no run reached a usable energy, and which could add a level or replace one.

#### The B-on-Pb antisite, on site Pb2

##### Charge +1

VASP printed this energy after each step of the relaxation, in eV, and then these last iterations.

```
   1 F= -.19919287E+04 E0= -.19919222E+04  d E =-.130304E-01  mag=     4.0000
   1 F= -.19930697E+04 E0= -.19930693E+04  d E =-.199307E+04  mag=     4.0000
   1 F= -.19939097E+04 E0= -.19939032E+04  d E =-.130296E-01  mag=     4.0000
   1 F= -.19954696E+04 E0= -.19954696E+04  d E =-.562595E-15  mag=     4.0000
   1 F= -.19960082E+04 E0= -.19960082E+04  d E =-.398079E-12  mag=     4.0000
   1 F= -.19965250E+04 E0= -.19965250E+04  d E =-.138745E-20  mag=     4.0000
   1 F= -.19972191E+04 E0= -.19972191E+04  d E =-.146146E-24  mag=     4.0000
   1 F= -.19977100E+04 E0= -.19977100E+04  d E =-.228455E-23  mag=     4.0000
   1 F= -.19977464E+04 E0= -.19977464E+04  d E =-.118623E-14  mag=     4.0000
   1 F= -.19977795E+04 E0= -.19977795E+04  d E =-.193055E-18  mag=     4.0000
   1 F= -.19979179E+04 E0= -.19979179E+04  d E =-.505995E-13  mag=     4.0000
   1 F= -.19980509E+04 E0= -.19980509E+04  d E =-.366387E-16  mag=     4.0000
   1 F= -.19981968E+04 E0= -.19981968E+04  d E =-.108768E-15  mag=     4.0000
   1 F= -.19982319E+04 E0= -.19982319E+04  d E =-.957582E-20  mag=     4.0000
   1 F= -.19982752E+04 E0= -.19982752E+04  d E =-.423141E-19  mag=     4.0000
   1 F= -.19982970E+04 E0= -.19982970E+04  d E =-.461332E-11  mag=     4.0000
   1 F= -.19983205E+04 E0= -.19983205E+04  d E =-.360454E-14  mag=     4.0000
   1 F= -.19982727E+04 E0= -.19982727E+04  d E =-.753401E-13  mag=     4.0000
   1 F= -.19983323E+04 E0= -.19983323E+04  d E =-.362820E-18  mag=     4.0000
   1 F= -.19983338E+04 E0= -.19983338E+04  d E =-.546124E-13  mag=     4.0000
   1 F= -.19983392E+04 E0= -.19983392E+04  d E =-.129242E-17  mag=     4.0000
   1 F= -.19978317E+04 E0= -.19978317E+04  d E =-.509392E-17  mag=     4.0000
   1 F= -.19983277E+04 E0= -.19983277E+04  d E =-.493939E-12  mag=     4.0000
   1 F= -.19983398E+04 E0= -.19983398E+04  d E =-.153614E-12  mag=     4.0000
   1 F= -.19978278E+04 E0= -.19978278E+04  d E =-.155968E-11  mag=     4.0000
   1 F= -.19982550E+04 E0= -.19982550E+04  d E =-.996894E-15  mag=     4.0000
   1 F= -.19982610E+04 E0= -.19982610E+04  d E =-.727442E-15  mag=     4.0000
   1 F= -.19982534E+04 E0= -.19982534E+04  d E =-.345288E-15  mag=     4.0000
   1 F= -.19983398E+04 E0= -.19983398E+04  d E =-.175355E-17  mag=     4.0000
   1 F= -.19983417E+04 E0= -.19983417E+04  d E =-.199834E+04  mag=     4.0000
   2 F= -.19983483E+04 E0= -.19983483E+04  d E =-.199835E+04  mag=     4.0000
   3 F= -.19983483E+04 E0= -.19983483E+04  d E =-.199835E+04  mag=     4.0000
   4 F= -.19983495E+04 E0= -.19983495E+04  d E =-.199835E+04  mag=     4.0000
   5 F= -.19983493E+04 E0= -.19983493E+04  d E =-.199835E+04  mag=     4.0000
   6 F= -.19983512E+04 E0= -.19983512E+04  d E =-.199835E+04  mag=     4.0000
   7 F= -.19983514E+04 E0= -.19983514E+04  d E =-.199835E+04  mag=     4.0000
   8 F= -.19983519E+04 E0= -.19983519E+04  d E =-.199835E+04  mag=     4.0000
   9 F= -.19983503E+04 E0= -.19983503E+04  d E =-.199835E+04  mag=     4.0000
  10 F= -.19983534E+04 E0= -.19983534E+04  d E =-.199835E+04  mag=     4.0000
  11 F= -.19983416E+04 E0= -.19983416E+04  d E =-.199834E+04  mag=     4.0000
  12 F= -.19983542E+04 E0= -.19983542E+04  d E =-.199835E+04  mag=     4.0000
   1 F= -.19983558E+04 E0= -.19983558E+04  d E =-.248586E-13  mag=     4.0000

       N       E                     dE             d eps       ncg     rms          rms(c)
...
DAV:   5    -0.199836732613E+04   -0.19248E-01   -0.24097E-01  2320   0.925E-01    0.914E-01
DAV:   6    -0.199836460523E+04    0.27209E-02   -0.15693E-02  2928   0.454E-01    0.573E-01
DAV:   7    -0.199835833125E+04    0.62740E-02   -0.74602E-03  2904   0.429E-01    0.366E-01
DAV:   8    -0.199835627584E+04    0.20554E-02   -0.81491E-03  2592   0.269E-01    0.175E-01
DAV:   9    -0.199835604669E+04    0.22914E-03   -0.48974E-03  2344   0.146E-01    0.167E-01
DAV:  10    -0.199835582635E+04    0.22035E-03   -0.39094E-04  1096   0.650E-02
   1 F= -.19983558E+04 E0= -.19983558E+04  d E =-.248586E-13  mag=     4.0000

  free  energy   TOTEN  =     -1998.35582635 eV
  energy  without entropy=    -1998.35582635  energy(sigma->0) =    -1998.35582635
```

At this charge every ion could keep its nominal one. It started from the perfect crystal's positions, slightly shaken. In 42 steps F fell by 6.43 eV, E0 ended at −1998.3558 eV, and the largest force ended at 0.040 eV/Å. The cell's moment is 4.00 μB, against 4.00 without the defect. The last 14 of those steps, a run of their own, and the second sampling of k took 81 min of wall time on 16 CPU cores.

Its atoms are B 1 to 13, Cu 14 to 25, Br 26 to 109 and Pb 110 to 120. These are the relaxed atoms nearest to the defect, and any others that moved far, with the moments that VASP found in their spheres.

| Atom | From the defect (Å) | Offset x, y, z (Å) | Moved (Å) | Moment (μB) |
|---|---|---|---|---|
| B7 (the defect's) | 0.00 | 0.00 0.00 0.00 | 1.59 | 0.00 |
| Br71 | 1.89 | −1.65 0.49 −0.79 | 0.46 | 0.00 |
| Br29 | 1.89 | 1.61 0.77 −0.62 | 0.70 | 0.00 |
| Br39 | 1.93 | 0.04 −1.36 1.38 | 0.32 | 0.00 |
| Br26 | 3.34 | 0.51 −2.64 −1.99 | 0.28 | 0.00 |
| Br91 | 4.11 | −2.10 1.49 3.20 | 0.04 | 0.00 |
| Br49 | 4.19 | 2.20 1.49 3.24 | 0.06 | 0.00 |
| Br40 | 4.36 | −0.26 3.79 −2.12 | 0.26 | 0.00 |
| Br41 | 4.38 | 0.35 1.28 −4.17 | 0.18 | 0.00 |
| Pb116 | 4.71 | −4.24 1.55 1.35 | 0.57 | 0.00 |
| Br81 | 4.79 | −4.24 −1.43 1.72 | 0.08 | 0.00 |
| B4 | 4.87 | 0.53 3.11 −3.71 | 0.11 | 0.00 |
| Pb117 | 4.87 | −2.16 −1.34 4.15 | 0.15 | 0.00 |
| Pb111 | 4.92 | 2.25 −1.35 4.16 | 0.15 | 0.00 |
| Br83 | 5.57 | −3.78 1.09 −3.94 | 0.41 | 0.00 |

VASP's levels round the last filled one were these, in eV.

```
 spin component 1
 k-point     1 :       0.2300   -0.0220    0.0000
  band No.  band energies     occupation
    453      -0.2952      1.00000
    454      -0.2858      1.00000
    455      -0.2597      1.00000
    456      -0.2374      1.00000
    457      -0.0789      1.00000
    458      -0.0667      1.00000
    459       1.2173      0.00000
    460       1.2251      0.00000
    461       1.3147      0.00000
    462       1.3220      0.00000
    463       2.6163      0.00000
    464       2.9466      0.00000
 spin component 2
 k-point     1 :       0.2300   -0.0220    0.0000
  band No.  band energies     occupation
    449      -0.3752      1.00000
    450      -0.3666      1.00000
    451      -0.2947      1.00000
    452      -0.2544      1.00000
    453      -0.2522      1.00000
    454      -0.2331      1.00000
    455       1.1188      0.00000
    456       1.1246      0.00000
    457       1.1444      0.00000
    458       1.1550      0.00000
    459       1.3105      0.00000
    460       1.3296      0.00000
```

The mean potential at the atoms differs from the perfect cell's so that +0.080 eV is added to each, and the perfect cell's highest filled level, −0.194 eV, is taken away. The shares are from VASP's projections on the atoms.

| Spin | Band | Level (eV) | Filling | Atoms spanned | Largest shares |
|---|---|---|---|---|---|
| up | 457 | 0.19 | 1.00 | 26.4 | Br79 6%, Br78 6%, Br100 6% |
| up | 458 | 0.21 | 1.00 | 27 | Br36 6%, Br37 6%, Br58 6% |
| up | 459 | 1.49 | 0.00 | 7.4 | Cu23 24%, Cu24 21%, Cu17 10% |
| down | 454 | 0.04 | 1.00 | 18.7 | Br104 14%, Br62 11%, Br53 7% |
| down | 455 | 1.39 | 0.00 | 14.5 | Cu16 14%, Cu20 11%, Cu25 11% |

VASP's potentials at the atoms were these, in eV.

```
       1 -34.9812       2 -35.1434       3 -34.8451       4 -34.7776       5 -34.8809
       6 -34.8310       7 -35.9164       8 -34.9824       9 -35.0791      10 -34.8525
      11 -34.9908      12 -34.8758      13 -34.8814      14 -75.8864      15 -75.8958
      16 -75.9011      17 -75.8792      18 -75.8606      19 -75.8784      20 -75.8872
      21 -75.8929      22 -75.9005      23 -75.8796      24 -75.8699      25 -75.8852
      26 -70.0111      27 -69.7568      28 -69.5835      29 -70.5445      30 -69.3838
      31 -69.5358      32 -69.8514      33 -69.5865      34 -68.7779      35 -69.1108
      36 -69.3461      37 -69.3548      38 -69.3760      39 -70.8265      40 -69.4984
      41 -69.5440      42 -69.7717      43 -68.6643      44 -69.3998      45 -69.6411
      46 -69.6436      47 -69.6795      48 -69.0146      49 -69.3606      50 -69.3591
      51 -69.3784      52 -69.4108      53 -68.8218      54 -69.5968      55 -69.4780
      56 -69.5157      57 -68.8149      58 -69.3485      59 -69.5069      60 -69.7053
      61 -69.5703      62 -68.6966      63 -69.0240      64 -69.3366      65 -69.3524
      66 -69.3643      67 -69.1973      68 -69.9455      69 -69.7054      70 -69.5515
      71 -70.5204      72 -69.3886      73 -69.5330      74 -69.8592      75 -69.5829
      76 -68.7946      77 -69.1184      78 -69.3450      79 -69.3558      80 -69.3757
      81 -69.2487      82 -69.8219      83 -69.7322      84 -69.8276      85 -68.6693
      86 -69.3948      87 -69.6436      88 -69.6580      89 -69.6829      90 -69.3937
      91 -69.3680      92 -69.3575      93 -69.3768      94 -69.4166      95 -69.1525
      96 -69.6916      97 -69.5168      98 -69.6553      99 -68.8263     100 -69.3602
     101 -69.5129     102 -69.7023     103 -69.5755     104 -68.6045     105 -69.0170
     106 -69.3300     107 -69.3401     108 -69.3667     109 -69.1475     110-102.4793
     111-102.8391     112-102.2656     113-102.3267     114-102.4608     115-102.4877
     116-102.9004     117-102.8325     118-102.4531     119-102.3208     120-102.4913
```

The point-charge model gives +0.069 eV for the images. Beyond 4.27 Å the 113 far atoms' potentials differ from the model's by +0.079 V, with a scatter of 0.145 V. So E_corr = 0.069 − (+1)(0.079) = −0.011 eV.

E_defect − E_perfect = −1998.3558 − (−2048.2926) = 49.937 eV.

With the second sampling of k the same atoms gave this.

```
   1 F= -.19988042E+04 E0= -.19988042E+04  d E =-.252837E-19  mag=     4.0000
```

There the difference is −1998.8042 − (−2048.7644) = 49.960 eV. The error bar is √(0.023² + 0.145² + 0.002²), which is rounded to 0.15 eV.

Against the pure elements, with E_F = 0, E_f = 49.937 + (−0.011) − (−7.321) + (−55.900) + (+1)(−0.148) = 1.20 ± 0.15 eV. It becomes 1.20 − (−2.21) + (−3.15) = 0.25 eV when Br-rich and 1.20 − (−0.53) + (−2.04) = −0.30 eV when Br-poor.

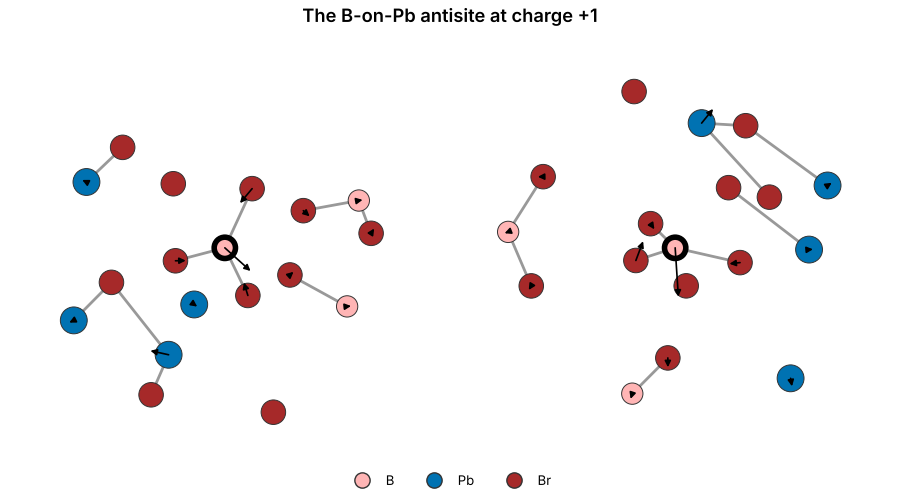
The relaxed atoms within 5.2 Å of the B-on-Pb antisite at charge +1, in two views. The defect's own atom has a thick black ring. An arrow starts at an atom's new place and shows the move that brought it there, at true scale, where that is over 0.1 Å.

##### Charge 0

VASP printed this energy after each step of the relaxation, in eV, and then these last iterations.

```
   1 F= -.19965082E+04 E0= -.19964997E+04  d E =-.169654E-01  mag=     3.7567
   1 F= -.19967755E+04 E0= -.19967683E+04  d E =-.144757E-01  mag=     3.3978
   1 F= -.19967749E+04 E0= -.19967671E+04  d E =-.157130E-01  mag=     3.3956
   1 F= -.19967558E+04 E0= -.19967482E+04  d E =-.199676E+04  mag=     3.3172
   2 F= -.19968877E+04 E0= -.19968801E+04  d E =-.199689E+04  mag=     3.2815
   3 F= -.19968997E+04 E0= -.19968928E+04  d E =-.199690E+04  mag=     3.2420
   4 F= -.19969166E+04 E0= -.19969098E+04  d E =-.199692E+04  mag=     3.2090
   5 F= -.19969264E+04 E0= -.19969199E+04  d E =-.199693E+04  mag=     3.1649
   6 F= -.19969359E+04 E0= -.19969294E+04  d E =-.199694E+04  mag=     3.1475
   7 F= -.19969435E+04 E0= -.19969369E+04  d E =-.199694E+04  mag=     3.1487
   8 F= -.19969481E+04 E0= -.19969413E+04  d E =-.199695E+04  mag=     3.1622
   9 F= -.19969524E+04 E0= -.19969456E+04  d E =-.199695E+04  mag=     3.1779
  10 F= -.19969543E+04 E0= -.19969474E+04  d E =-.199695E+04  mag=     3.1872
  11 F= -.19969552E+04 E0= -.19969483E+04  d E =-.199696E+04  mag=     3.1967
  12 F= -.19969563E+04 E0= -.19969494E+04  d E =-.199696E+04  mag=     3.2069
  13 F= -.19969564E+04 E0= -.19969494E+04  d E =-.199696E+04  mag=     3.2286
  14 F= -.19969362E+04 E0= -.19969291E+04  d E =-.199694E+04  mag=     3.2750
  15 F= -.19969583E+04 E0= -.19969513E+04  d E =-.199696E+04  mag=     3.2410
  16 F= -.19969598E+04 E0= -.19969530E+04  d E =-.199696E+04  mag=     3.2267
  17 F= -.19969579E+04 E0= -.19969512E+04  d E =-.199696E+04  mag=     3.2018
   1 F= -.19969579E+04 E0= -.19969511E+04  d E =-.136339E-01  mag=     3.1988

       N       E                     dE             d eps       ncg     rms          rms(c)
...
DAV:   4    -0.199695511478E+04   -0.15050E-02   -0.11599E-02  2295   0.102E+00    0.964E-01
DAV:   5    -0.199695720533E+04   -0.20906E-02   -0.29196E-03  2115   0.258E-01    0.868E-01
DAV:   6    -0.199695707848E+04    0.12685E-03   -0.43849E-03  1845   0.609E-01    0.339E-01
DAV:   7    -0.199695775439E+04   -0.67591E-03   -0.16638E-03  1710   0.191E-01    0.917E-02
DAV:   8    -0.199695800729E+04   -0.25290E-03   -0.69361E-04  1260   0.103E-01    0.223E-01
DAV:   9    -0.199695793829E+04    0.68992E-04   -0.49475E-04  1140   0.202E-01
   1 F= -.19969579E+04 E0= -.19969511E+04  d E =-.136339E-01  mag=     3.1988

  free  energy   TOTEN  =     -1996.95793829 eV
  energy  without entropy=    -1996.94430437  energy(sigma->0) =    -1996.95112133
```

It started from PET-MAD's structure, with the bonds round one or two ions bent to hold the extra charge, slightly shaken. In 21 steps F fell by 0.45 eV, E0 ended at −1996.9511 eV, and the largest force ended at 0.073 eV/Å. The cell's moment is 3.20 μB, against 4.00 without the defect. The last 19 of those steps, a run of their own, and the second sampling of k took 82 min of wall time on 60 CPU cores.

Its atoms are B 1 to 13, Cu 14 to 25, Br 26 to 109 and Pb 110 to 120. These are the relaxed atoms nearest to the defect, and any others that moved far, with the moments that VASP found in their spheres.

| Atom | From the defect (Å) | Offset x, y, z (Å) | Moved (Å) | Moment (μB) |
|---|---|---|---|---|
| B7 (the defect's) | 0.00 | 0.00 0.00 0.00 | 1.63 | 0.00 |
| Br71 | 1.89 | −1.65 0.48 −0.79 | 0.45 | 0.00 |
| Br29 | 1.89 | 1.61 0.77 −0.62 | 0.69 | 0.00 |
| Br39 | 1.93 | 0.04 −1.34 1.39 | 0.31 | 0.00 |
| Br26 | 3.34 | 0.52 −2.65 −1.97 | 0.31 | 0.00 |
| Br91 | 4.12 | −2.09 1.53 3.20 | 0.03 | 0.00 |
| Br49 | 4.20 | 2.20 1.52 3.24 | 0.05 | 0.00 |
| Br40 | 4.35 | −0.26 3.79 −2.12 | 0.27 | 0.00 |
| Br41 | 4.37 | 0.32 1.28 −4.17 | 0.16 | 0.00 |
| Pb116 | 4.72 | −4.23 1.59 1.35 | 0.56 | 0.00 |
| Br81 | 4.78 | −4.23 −1.40 1.74 | 0.08 | 0.00 |
| B4 | 4.87 | 0.53 3.11 −3.71 | 0.12 | 0.00 |
| Pb117 | 4.88 | −2.15 −1.29 4.18 | 0.16 | 0.00 |
| Pb111 | 4.93 | 2.25 −1.31 4.18 | 0.15 | 0.00 |
| Br83 | 5.54 | −3.79 1.09 −3.90 | 0.42 | 0.00 |
| Br82 | 5.70 | 4.09 3.54 −1.80 | 0.31 | 0.00 |

VASP's levels round the last filled one were these, in eV.

```
 spin component 1
 k-point     1 :       0.2300   -0.0220    0.0000
  band No.  band energies     occupation
    453       0.1417      1.00000
    454       0.1811      1.00000
    455       0.3191      1.00000
    456       0.3466      1.00000
    457       0.5433      1.00000
    458       0.5696      1.00000
    459       1.6624      0.08447
    460       1.6733      0.01615
    461       1.7874      0.00000
    462       1.8020      0.00000
    463       2.3263      0.00000
    464       2.6834      0.00000
 spin component 2
 k-point     1 :       0.2300   -0.0220    0.0000
  band No.  band energies     occupation
    450      -0.0577      1.00000
    451       0.0759      1.00000
    452       0.0846      1.00000
    453       0.2251      1.00000
    454       0.2311      1.00000
    455       1.6413      0.54679
    456       1.6483      0.35220
    457       1.6908      0.00036
    458       1.7014      0.00002
    459       1.8477      0.00000
    460       1.8723      0.00000
    461       2.0089      0.00000
```

The mean potential at the atoms differs from the perfect cell's so that +0.019 eV is added to each, and the perfect cell's highest filled level, −0.194 eV, is taken away. The shares are from VASP's projections on the atoms.

| Spin | Band | Level (eV) | Filling | Atoms spanned | Largest shares |
|---|---|---|---|---|---|
| up | 453 | 0.35 | 1.00 | 20.8 | Cu20 9%, Br108 7%, Br79 7% |
| up | 454 | 0.39 | 1.00 | 21.8 | Br36 9%, Br37 9%, Cu14 7% |
| up | 455 | 0.53 | 1.00 | 19 | Br80 9%, Br30 8%, Br100 8% |
| up | 456 | 0.56 | 1.00 | 20.1 | Br38 8%, Br72 8%, Cu22 7% |
| up | 457 | 0.76 | 1.00 | 15.1 | Br79 10%, Br78 10%, Br80 8% |
| up | 458 | 0.78 | 1.00 | 15.3 | Br37 10%, Br36 10%, Br38 8% |
| up | 459 | 1.87 | 0.08 | 6.7 | Cu17 25%, Cu18 24%, Cu23 8% |
| down | 450 | 0.15 | 1.00 | 21 | Br108 8%, Br36 7%, Br30 7% |
| down | 451 | 0.29 | 1.00 | 9.4 | Br94 17%, Br86 17%, Cu23 11% |
| down | 452 | 0.30 | 1.00 | 9 | Br44 18%, Br52 18%, Cu17 11% |
| down | 453 | 0.44 | 1.00 | 14.1 | Br86 10%, Br94 10%, Br65 9% |
| down | 454 | 0.44 | 1.00 | 14.2 | Br44 10%, Br52 10%, Cu17 9% |
| down | 455 | 1.85 | 0.55 | 15.5 | Cu22 13%, Cu19 11%, Cu14 10% |
| down | 456 | 1.86 | 0.35 | 14.7 | Cu16 14%, Cu20 11%, Cu25 11% |

The orbital that holds the electron, or part of it, spans 14.7 atoms and lies near the conduction band's edge, so the electron has gone to the band. From this start the defect doesn't localise that carrier, so this isn't counted as a charge state of its own. The carrier is taken as free, which leaves out any weaker binding.

##### Its transition levels

Only charge +1 counts as a state of its own, so no level is found.

#### The Pb vacancy, on site Pb1

##### Charge +1

VASP printed this energy after each step of the relaxation, in eV, and then these last iterations.

```
   1 F= -.19856399E+04 E0= -.19856355E+04  d E =-.877068E-02  mag=     6.6152
   1 F= -.19866714E+04 E0= -.19866664E+04  d E =-.198667E+04  mag=    -2.6026
   2 F= -.19871158E+04 E0= -.19871063E+04  d E =-.198712E+04  mag=    -1.5618
   3 F= -.19871319E+04 E0= -.19871247E+04  d E =-.198713E+04  mag=    -0.6677
   4 F= -.19873037E+04 E0= -.19872947E+04  d E =-.198730E+04  mag=    -0.5517
   5 F= -.19873718E+04 E0= -.19873703E+04  d E =-.198737E+04  mag=     0.6034
   6 F= -.19875022E+04 E0= -.19874959E+04  d E =-.198750E+04  mag=    -0.4247
   7 F= -.19874221E+04 E0= -.19874154E+04  d E =-.198742E+04  mag=     0.1883
   8 F= -.19875943E+04 E0= -.19875864E+04  d E =-.198759E+04  mag=    -0.3172
   9 F= -.19876463E+04 E0= -.19876381E+04  d E =-.198765E+04  mag=    -0.1211
  10 F= -.19876860E+04 E0= -.19876797E+04  d E =-.198769E+04  mag=    -0.5803
  11 F= -.19877016E+04 E0= -.19876952E+04  d E =-.198770E+04  mag=    -0.5706
  12 F= -.19877173E+04 E0= -.19877107E+04  d E =-.198772E+04  mag=    -0.5869
  13 F= -.19877252E+04 E0= -.19877195E+04  d E =-.198773E+04  mag=    -0.6229
  14 F= -.19877348E+04 E0= -.19877293E+04  d E =-.198773E+04  mag=    -0.5860
  15 F= -.19877389E+04 E0= -.19877337E+04  d E =-.198774E+04  mag=    -0.6553
  16 F= -.19877479E+04 E0= -.19877428E+04  d E =-.198775E+04  mag=    -0.6239
  17 F= -.19877493E+04 E0= -.19877436E+04  d E =-.198775E+04  mag=    -0.6025
  18 F= -.19877575E+04 E0= -.19877522E+04  d E =-.198776E+04  mag=    -0.6083
   1 F= -.19877575E+04 E0= -.19877521E+04  d E =-.109067E-01  mag=    -0.6477
   1 F= -.19877711E+04 E0= -.19877653E+04  d E =-.115665E-01  mag=     4.3500
   1 F= -.19877762E+04 E0= -.19877709E+04  d E =-.198778E+04  mag=     4.3403
   2 F= -.19877737E+04 E0= -.19877680E+04  d E =-.198777E+04  mag=     4.3276
   3 F= -.19877798E+04 E0= -.19877740E+04  d E =-.198778E+04  mag=     4.3218
   4 F= -.19877808E+04 E0= -.19877757E+04  d E =-.198778E+04  mag=     4.3221
   5 F= -.19877825E+04 E0= -.19877769E+04  d E =-.198778E+04  mag=     4.3236
   6 F= -.19877843E+04 E0= -.19877790E+04  d E =-.198778E+04  mag=     4.3404
   7 F= -.19877779E+04 E0= -.19877723E+04  d E =-.198778E+04  mag=     4.3672
   8 F= -.19877896E+04 E0= -.19877842E+04  d E =-.198779E+04  mag=     4.3413
   9 F= -.19877858E+04 E0= -.19877803E+04  d E =-.198779E+04  mag=     4.3480
  10 F= -.19877945E+04 E0= -.19877889E+04  d E =-.198779E+04  mag=     4.3414
  11 F= -.19877983E+04 E0= -.19877927E+04  d E =-.198780E+04  mag=     4.3493
  12 F= -.19878055E+04 E0= -.19878001E+04  d E =-.198781E+04  mag=     4.3648
  13 F= -.19878076E+04 E0= -.19878022E+04  d E =-.198781E+04  mag=     4.3936
  14 F= -.19878115E+04 E0= -.19878062E+04  d E =-.198781E+04  mag=     4.4176
  15 F= -.19878121E+04 E0= -.19878068E+04  d E =-.198781E+04  mag=     4.4121
  16 F= -.19878086E+04 E0= -.19878034E+04  d E =-.198781E+04  mag=     4.4526
  17 F= -.19878071E+04 E0= -.19878023E+04  d E =-.198781E+04  mag=     4.4674
  18 F= -.19878113E+04 E0= -.19878066E+04  d E =-.198781E+04  mag=     4.4601
  19 F= -.19878103E+04 E0= -.19878054E+04  d E =-.198781E+04  mag=     4.4467
  20 F= -.19878157E+04 E0= -.19878106E+04  d E =-.198782E+04  mag=     4.4451
  21 F= -.19878136E+04 E0= -.19878083E+04  d E =-.198781E+04  mag=     4.4519
   1 F= -.19878136E+04 E0= -.19878087E+04  d E =-.965602E-02  mag=     4.4410

       N       E                     dE             d eps       ncg     rms          rms(c)
...
DAV:   2    -0.198781633560E+04    0.50455E-02   -0.19437E-02  2592   0.171E+00    0.101E+00
DAV:   3    -0.198781479041E+04    0.15452E-02   -0.13546E-02  2456   0.882E-01    0.703E-01
DAV:   4    -0.198781194067E+04    0.28497E-02   -0.28342E-03  2056   0.341E-01    0.318E-01
DAV:   5    -0.198781327689E+04   -0.13362E-02   -0.24762E-03  2096   0.160E-01    0.184E-01
DAV:   6    -0.198781358297E+04   -0.30608E-03   -0.24668E-04  1112   0.575E-02    0.130E-01
DAV:   7    -0.198781357756E+04    0.54157E-05   -0.27638E-04  1120   0.871E-02
   1 F= -.19878136E+04 E0= -.19878087E+04  d E =-.965602E-02  mag=     4.4410

  free  energy   TOTEN  =     -1987.81357756 eV
  energy  without entropy=    -1987.80392154  energy(sigma->0) =    -1987.80874955
```

It started from the perfect crystal's positions, with the bonds round one or two ions bent to hold the extra charge, slightly shaken. In 43 steps F fell by 2.17 eV, E0 ended at −1987.8087 eV, and the largest force ended at 0.077 eV/Å. The cell's moment is 4.50 μB, against 4.00 without the defect. The last 23 of those steps, a run of their own, and the second sampling of k took 229 min of wall time on 16 CPU cores.

Its atoms are B 1 to 12, Cu 13 to 24, Br 25 to 108 and Pb 109 to 119. These are the relaxed atoms nearest to the defect, and any others that moved far, with the moments that VASP found in their spheres.

| Atom | From the defect (Å) | Offset x, y, z (Å) | Moved (Å) | Moment (μB) |
|---|---|---|---|---|
| Br75 | 2.60 | 2.30 −0.23 1.20 | 1.21 | 0.00 |
| Br33 | 2.68 | −2.27 0.42 1.35 | 0.59 | 0.00 |
| Br66 | 3.30 | −2.29 −0.03 −2.37 | 0.23 | 0.00 |
| Br34 | 3.37 | −0.08 3.25 −0.86 | 0.43 | 0.09 |
| Br108 | 3.46 | 2.43 −0.10 −2.47 | 0.31 | 0.00 |
| Br59 | 3.47 | 0.10 −2.18 2.70 | 0.22 | 0.00 |
| Br62 | 3.48 | 0.22 −3.37 −0.85 | 0.04 | 0.01 |
| Pb114 | 4.21 | −4.20 0.09 −0.37 | 0.39 | 0.00 |
| Br31 | 4.50 | −0.19 3.53 2.78 | 0.24 | 0.00 |
| Pb119 | 4.75 | 2.08 2.77 −3.25 | 0.13 | 0.00 |
| B5 | 4.77 | −0.57 −1.71 4.41 | 0.12 | 0.00 |
| Pb113 | 4.85 | −2.15 2.88 −3.26 | 0.24 | 0.00 |
| Br30 | 5.02 | −0.56 0.09 4.98 | 0.45 | 0.00 |
| Pb111 | 5.09 | −1.91 −3.48 −3.18 | 0.09 | 0.00 |
| Br104 | 5.13 | −4.03 −3.08 −0.77 | 0.33 | 0.00 |
| Br101 | 5.54 | −3.89 −2.60 2.98 | 0.51 | 0.01 |
| Br72 | 6.31 | 3.82 −0.14 5.02 | 0.34 | 0.00 |

VASP's levels round the last filled one were these, in eV.

```
 spin component 1
 k-point     1 :       0.2300   -0.0220    0.0000
  band No.  band energies     occupation
    452      -0.4389      1.00000
    453      -0.4214      1.00000
    454      -0.3829      1.00000
    455      -0.3497      1.00000
    456      -0.2628      0.96665
    457      -0.2480      0.78521
    458       0.3668      0.00000
    459       1.0434      0.00000
    460       1.0520      0.00000
    461       1.1267      0.00000
    462       1.1361      0.00000
    463       2.9344      0.00000
 spin component 2
 k-point     1 :       0.2300   -0.0220    0.0000
  band No.  band energies     occupation
    447      -0.5128      1.00000
    448      -0.4903      1.00000
    449      -0.4358      1.00000
    450      -0.4289      1.00000
    451      -0.4034      1.00000
    452      -0.3476      1.00000
    453      -0.2272      0.24813
    454       0.3670      0.00000
    455       0.8866      0.00000
    456       0.9033      0.00000
    457       0.9132      0.00000
    458       0.9327      0.00000
```

The mean potential at the atoms differs from the perfect cell's so that +0.144 eV is added to each, and the perfect cell's highest filled level, −0.194 eV, is taken away. The shares are from VASP's projections on the atoms.

| Spin | Band | Level (eV) | Filling | Atoms spanned | Largest shares |
|---|---|---|---|---|---|
| up | 457 | 0.09 | 0.79 | 30.5 | Br77 5%, Br78 5%, Br79 5% |
| up | 458 | 0.70 | 0.00 | 6.1 | Pb114 26%, Br75 20%, Br33 16% |
| down | 452 | −0.01 | 1.00 | 15.6 | Br84 15%, Br42 9%, Br103 8% |
| down | 453 | 0.11 | 0.25 | 9.1 | Pb110 18%, Br47 15%, Br89 15% |
| down | 454 | 0.70 | 0.00 | 6.1 | Pb114 26%, Br75 19%, Br33 16% |

The orbital that holds the hole, or part of it, spans 30.5 atoms and lies near the valence band's edge, so the hole has gone to the band. From this start the defect doesn't localise that carrier, so this isn't counted as a charge state of its own. The carrier is taken as free, which leaves out any weaker binding.

##### Charge 0, started with one Pb oxidised by two

VASP printed this energy after each step of the relaxation, in eV, and then these last iterations.

```
   1 F= -.19865490E+04 E0= -.19865490E+04  d E =-.293585E-13  mag=     4.0000
   1 F= -.19875867E+04 E0= -.19875867E+04  d E =-.198759E+04  mag=     4.0109
   2 F= -.19878887E+04 E0= -.19878887E+04  d E =-.198789E+04  mag=     4.0301
   3 F= -.19879797E+04 E0= -.19879797E+04  d E =-.198798E+04  mag=     4.0122
   4 F= -.19880277E+04 E0= -.19880277E+04  d E =-.198803E+04  mag=     4.0154
   5 F= -.19880457E+04 E0= -.19880457E+04  d E =-.198805E+04  mag=     3.9974
   6 F= -.19880650E+04 E0= -.19880650E+04  d E =-.198806E+04  mag=     3.9978
   7 F= -.19880747E+04 E0= -.19880747E+04  d E =-.198807E+04  mag=     4.0002
   8 F= -.19880825E+04 E0= -.19880825E+04  d E =-.198808E+04  mag=     3.9977
   9 F= -.19880864E+04 E0= -.19880864E+04  d E =-.198809E+04  mag=     3.9982
  10 F= -.19880893E+04 E0= -.19880893E+04  d E =-.198809E+04  mag=     4.0010
  11 F= -.19880916E+04 E0= -.19880916E+04  d E =-.198809E+04  mag=     3.9998
  12 F= -.19880872E+04 E0= -.19880872E+04  d E =-.198809E+04  mag=     4.0002
  13 F= -.19880942E+04 E0= -.19880942E+04  d E =-.198809E+04  mag=     4.0020
  14 F= -.19880924E+04 E0= -.19880924E+04  d E =-.198809E+04  mag=     4.0043
  15 F= -.19880968E+04 E0= -.19880968E+04  d E =-.198810E+04  mag=     3.9980
  16 F= -.19880966E+04 E0= -.19880966E+04  d E =-.198810E+04  mag=     3.9984
  17 F= -.19880980E+04 E0= -.19880980E+04  d E =-.198810E+04  mag=     4.0001
  18 F= -.19880969E+04 E0= -.19880969E+04  d E =-.198810E+04  mag=     3.9991
  19 F= -.19880989E+04 E0= -.19880989E+04  d E =-.198810E+04  mag=     3.9997
  20 F= -.19880955E+04 E0= -.19880955E+04  d E =-.198810E+04  mag=     4.0000
   1 F= -.19881004E+04 E0= -.19881004E+04  d E =-.418566E-26  mag=     4.0000

       N       E                     dE             d eps       ncg     rms          rms(c)
...
DAV:   5    -0.198810470546E+04   -0.13652E-01   -0.16944E-01  2472   0.829E-01    0.837E-01
DAV:   6    -0.198810397178E+04    0.73368E-03   -0.11835E-02  2672   0.327E-01    0.495E-01
DAV:   7    -0.198810135320E+04    0.26186E-02   -0.32363E-03  2288   0.223E-01    0.330E-01
DAV:   8    -0.198810042309E+04    0.93010E-03   -0.53462E-03  2480   0.197E-01    0.971E-02
DAV:   9    -0.198810039565E+04    0.27449E-04   -0.28672E-03  2336   0.122E-01    0.970E-02
DAV:  10    -0.198810035019E+04    0.45454E-04   -0.25823E-04  1040   0.512E-02
   1 F= -.19881004E+04 E0= -.19881004E+04  d E =-.418566E-26  mag=     4.0000

  free  energy   TOTEN  =     -1988.10035019 eV
  energy  without entropy=    -1988.10035019  energy(sigma->0) =    -1988.10035019
```

It has 2 holes more than the nominal charges would give. It started from the atoms of charge −1, with that cation's neighbours drawn in. In 22 steps F fell by 1.55 eV, E0 ended at −1988.1003 eV, and the largest force ended at 0.035 eV/Å. The cell's moment is 4.00 μB, against 4.00 without the defect. The relaxation and the second sampling of k took 160 min of wall time on 16 CPU cores.

Its atoms are B 1 to 12, Cu 13 to 24, Br 25 to 108 and Pb 109 to 119. These are the relaxed atoms nearest to the defect, and any others that moved far, with the moments that VASP found in their spheres.

| Atom | From the defect (Å) | Offset x, y, z (Å) | Moved (Å) | Moment (μB) |
|---|---|---|---|---|
| Br33 | 2.56 | −2.19 0.32 1.28 | 0.71 | 0.00 |
| Br75 | 2.71 | 2.38 0.13 1.27 | 0.90 | 0.00 |
| Br34 | 3.25 | 0.00 3.12 −0.94 | 0.30 | 0.00 |
| Br66 | 3.33 | −2.26 −0.03 −2.45 | 0.23 | 0.00 |
| Br62 | 3.43 | 0.21 −3.33 −0.80 | 0.07 | 0.00 |
| Br108 | 3.44 | 2.43 −0.06 −2.44 | 0.33 | 0.00 |
| Br59 | 3.59 | 0.11 −2.36 2.70 | 0.06 | 0.00 |
| Pb114 | 4.18 | −4.16 −0.02 −0.39 | 0.43 | 0.00 |
| Br31 | 4.46 | −0.18 3.52 2.73 | 0.26 | 0.00 |
| B5 | 4.77 | −0.54 −1.79 4.38 | 0.04 | 0.00 |
| Pb119 | 4.78 | 2.13 2.85 −3.20 | 0.20 | 0.00 |
| Pb113 | 4.80 | −2.07 2.89 −3.22 | 0.25 | 0.00 |
| Br30 | 4.91 | −0.41 0.03 4.89 | 0.30 | 0.00 |
| Pb111 | 4.99 | −1.95 −3.41 −3.07 | 0.19 | 0.00 |
| Br104 | 5.03 | −4.10 −2.84 −0.68 | 0.57 | 0.00 |
| Br101 | 5.61 | −3.96 −2.61 2.98 | 0.47 | 0.00 |
| Br98 | 6.90 | −4.24 2.15 −5.01 | 0.32 | 0.00 |
| Pb118 | 7.76 | −4.05 −6.61 0.28 | 0.47 | 0.00 |

VASP's levels round the last filled one were these, in eV.

```
 spin component 1
 k-point     1 :       0.2300   -0.0220    0.0000
  band No.  band energies     occupation
    452      -0.3963      1.00000
    453      -0.3631      1.00000
    454      -0.3120      1.00000
    455      -0.3062      1.00000
    456      -0.2945      1.00000
    457      -0.2627      1.00000
    458       0.5418      0.00000
    459       0.9888      0.00000
    460       0.9963      0.00000
    461       1.0753      0.00000
    462       1.0845      0.00000
    463       3.0217      0.00000
 spin component 2
 k-point     1 :       0.2300   -0.0220    0.0000
  band No.  band energies     occupation
    448      -0.4499      1.00000
    449      -0.4250      1.00000
    450      -0.3985      1.00000
    451      -0.3610      1.00000
    452      -0.3040      1.00000
    453      -0.2641      1.00000
    454       0.5416      0.00000
    455       0.8819      0.00000
    456       0.8917      0.00000
    457       0.9111      0.00000
    458       0.9251      0.00000
    459       1.0784      0.00000
```

The mean potential at the atoms differs from the perfect cell's so that +0.128 eV is added to each, and the perfect cell's highest filled level, −0.194 eV, is taken away. The shares are from VASP's projections on the atoms.

| Spin | Band | Level (eV) | Filling | Atoms spanned | Largest shares |
|---|---|---|---|---|---|
| up | 457 | 0.06 | 1.00 | 13.2 | Br47 15%, Br89 15%, Br34 11% |
| up | 458 | 0.86 | 0.00 | 6 | Pb114 29%, Br75 17%, Br33 16% |
| down | 453 | 0.06 | 1.00 | 11.2 | Br47 16%, Br89 16%, Br34 12% |
| down | 454 | 0.86 | 0.00 | 6 | Pb114 29%, Br75 17%, Br33 16% |

E_defect − E_perfect = −1988.1003 − (−2048.2926) = 60.192 eV.

With the second sampling of k the same atoms gave this.

```
   1 F= -.19885673E+04 E0= -.19885673E+04  d E =-.103850E-15  mag=     4.0001
```

There the difference is −1988.5673 − (−2048.7644) = 60.197 eV. The error bar is √(0.005² + 0.004²), which is rounded to 0.01 eV.

Against the pure elements, with E_F = 0, E_f = 60.192 + (−55.900) = 4.29 ± 0.01 eV. It becomes 4.29 + (−3.15) = 1.14 eV when Br-rich and 4.29 + (−2.04) = 2.25 eV when Br-poor.

##### Charge 0, another start

VASP printed this energy after each step of the relaxation, in eV, and then these last iterations.

```
   1 F= -.19865073E+04 E0= -.19865070E+04  d E =-.716403E-03  mag=     6.0028
   1 F= -.19872642E+04 E0= -.19872614E+04  d E =-.198726E+04  mag=     1.9914
   2 F= -.19874800E+04 E0= -.19874745E+04  d E =-.198748E+04  mag=     3.6130
   3 F= -.19876433E+04 E0= -.19876418E+04  d E =-.198764E+04  mag=     4.2372
   4 F= -.19877757E+04 E0= -.19877757E+04  d E =-.198778E+04  mag=     4.1372
   5 F= -.19878993E+04 E0= -.19878993E+04  d E =-.198790E+04  mag=     3.9597
   6 F= -.19879332E+04 E0= -.19879332E+04  d E =-.198793E+04  mag=     4.0129
   7 F= -.19879782E+04 E0= -.19879782E+04  d E =-.198798E+04  mag=     4.0109
   8 F= -.19879753E+04 E0= -.19879753E+04  d E =-.198798E+04  mag=     3.9957
   9 F= -.19879958E+04 E0= -.19879958E+04  d E =-.198800E+04  mag=     4.0146
  10 F= -.19879975E+04 E0= -.19879975E+04  d E =-.198800E+04  mag=     3.9972
  11 F= -.19880200E+04 E0= -.19880200E+04  d E =-.198802E+04  mag=     4.0093
  12 F= -.19880169E+04 E0= -.19880169E+04  d E =-.198802E+04  mag=     3.9900
  13 F= -.19880314E+04 E0= -.19880314E+04  d E =-.198803E+04  mag=     4.0017
  14 F= -.19880366E+04 E0= -.19880366E+04  d E =-.198804E+04  mag=     4.0028
  15 F= -.19880455E+04 E0= -.19880455E+04  d E =-.198805E+04  mag=     4.0008
  16 F= -.19880505E+04 E0= -.19880505E+04  d E =-.198805E+04  mag=     4.0020
  17 F= -.19880612E+04 E0= -.19880612E+04  d E =-.198806E+04  mag=     4.0013
  18 F= -.19880652E+04 E0= -.19880652E+04  d E =-.198807E+04  mag=     4.0032
  19 F= -.19880664E+04 E0= -.19880664E+04  d E =-.198807E+04  mag=     3.9985
  20 F= -.19880699E+04 E0= -.19880699E+04  d E =-.198807E+04  mag=     3.9981
  21 F= -.19880703E+04 E0= -.19880703E+04  d E =-.198807E+04  mag=     3.9993
  22 F= -.19880715E+04 E0= -.19880715E+04  d E =-.198807E+04  mag=     4.0043
  23 F= -.19880708E+04 E0= -.19880708E+04  d E =-.198807E+04  mag=     3.9984
  24 F= -.19880717E+04 E0= -.19880717E+04  d E =-.198807E+04  mag=     3.9976
  25 F= -.19880730E+04 E0= -.19880730E+04  d E =-.198807E+04  mag=     4.0006
  26 F= -.19880695E+04 E0= -.19880695E+04  d E =-.198807E+04  mag=     4.0014
  27 F= -.19880725E+04 E0= -.19880725E+04  d E =-.198807E+04  mag=     4.0046
   1 F= -.19880727E+04 E0= -.19880727E+04  d E =-.118571E-21  mag=     4.0000

       N       E                     dE             d eps       ncg     rms          rms(c)
DAV:   1    -0.198807265922E+04   -0.19881E+04   -0.95396E-04  1536   0.208E-01    0.370E-02
DAV:   2    -0.198807272414E+04   -0.64917E-04   -0.95560E-04  1488   0.788E-02    0.320E-02
DAV:   3    -0.198807271144E+04    0.12699E-04   -0.11320E-04  1040   0.267E-02    0.299E-02
DAV:   4    -0.198807267668E+04    0.34767E-04   -0.30190E-05   992   0.357E-02
   1 F= -.19880727E+04 E0= -.19880727E+04  d E =-.118571E-21  mag=     4.0000

  free  energy   TOTEN  =     -1988.07267668 eV
  energy  without entropy=    -1988.07267668  energy(sigma->0) =    -1988.07267668
```

It has 2 holes more than the nominal charges would give. It started from PET-MAD's structure, with the bonds round one or two ions bent to hold the extra charge, slightly shaken. In 29 steps F fell by 1.57 eV, E0 ended at −1988.0727 eV, and the largest force ended at 0.065 eV/Å. The cell's moment is 4.00 μB, against 4.00 without the defect. The relaxation and the second sampling of k took 376 min of wall time on 16 CPU cores.

Its atoms are B 1 to 12, Cu 13 to 24, Br 25 to 108 and Pb 109 to 119. These are the relaxed atoms nearest to the defect, and any others that moved far, with the moments that VASP found in their spheres.

| Atom | From the defect (Å) | Offset x, y, z (Å) | Moved (Å) | Moment (μB) |
|---|---|---|---|---|
| Br33 | 2.64 | −2.26 0.35 1.31 | 0.66 | 0.00 |
| Br75 | 2.64 | 2.34 −0.17 1.21 | 1.16 | 0.00 |
| Br34 | 3.19 | −0.03 3.04 −0.97 | 0.24 | 0.00 |
| Br66 | 3.32 | −2.28 −0.09 −2.40 | 0.19 | 0.00 |
| Br108 | 3.47 | 2.44 −0.12 −2.47 | 0.33 | 0.00 |
| Br59 | 3.48 | 0.09 −2.23 2.67 | 0.17 | 0.00 |
| Br62 | 3.51 | 0.23 −3.40 −0.85 | 0.03 | 0.00 |
| Pb114 | 4.21 | −4.19 0.08 −0.41 | 0.44 | 0.00 |
| Br31 | 4.48 | −0.18 3.57 2.69 | 0.22 | 0.00 |
| Pb119 | 4.75 | 2.08 2.80 −3.22 | 0.17 | 0.00 |
| B5 | 4.75 | −0.56 −1.74 4.39 | 0.08 | 0.00 |
| Pb113 | 4.80 | −2.10 2.87 −3.22 | 0.24 | 0.00 |
| Br30 | 4.98 | −0.48 0.07 4.95 | 0.37 | 0.00 |
| Pb111 | 5.09 | −1.92 −3.52 −3.14 | 0.09 | 0.00 |
| Br101 | 5.58 | −3.91 −2.62 2.99 | 0.51 | 0.00 |

VASP's levels round the last filled one were these, in eV.

```
 spin component 1
 k-point     1 :       0.2300   -0.0220    0.0000
  band No.  band energies     occupation
    452      -0.3472      1.00000
    453      -0.3378      1.00000
    454      -0.3316      1.00000
    455      -0.3251      1.00000
    456      -0.3051      1.00000
    457      -0.2555      1.00000
    458       0.4271      0.00000
    459       0.9606      0.00000
    460       0.9697      0.00000
    461       1.0526      0.00000
    462       1.0619      0.00000
    463       3.0072      0.00000
 spin component 2
 k-point     1 :       0.2300   -0.0220    0.0000
  band No.  band energies     occupation
    448      -0.4315      1.00000
    449      -0.4204      1.00000
    450      -0.3459      1.00000
    451      -0.3340      1.00000
    452      -0.3131      1.00000
    453      -0.2555      1.00000
    454       0.4266      0.00000
    455       0.8622      0.00000
    456       0.8705      0.00000
    457       0.8878      0.00000
    458       0.9033      0.00000
    459       1.0539      0.00000
```

The mean potential at the atoms differs from the perfect cell's so that +0.130 eV is added to each, and the perfect cell's highest filled level, −0.194 eV, is taken away. The shares are from VASP's projections on the atoms.

| Spin | Band | Level (eV) | Filling | Atoms spanned | Largest shares |
|---|---|---|---|---|---|
| up | 457 | 0.07 | 1.00 | 10.4 | Br47 19%, Br89 18%, Pb110 10% |
| up | 458 | 0.75 | 0.00 | 6 | Pb114 27%, Br75 19%, Br33 16% |
| down | 453 | 0.07 | 1.00 | 10.3 | Br47 19%, Br89 18%, Pb110 10% |
| down | 454 | 0.75 | 0.00 | 6 | Pb114 27%, Br75 19%, Br33 16% |

E_defect − E_perfect = −1988.0727 − (−2048.2926) = 60.220 eV.

With the second sampling of k the same atoms gave this.

```
   1 F= -.19885288E+04 E0= -.19885288E+04  d E =-.179123E-26  mag=     4.0001
```

There the difference is −1988.5288 − (−2048.7644) = 60.236 eV. The error bar is √(0.016² + 0.006²), which is rounded to 0.02 eV.

Against the pure elements, with E_F = 0, E_f = 60.220 + (−55.900) = 4.32 ± 0.02 eV. It becomes 4.32 + (−3.15) = 1.17 eV when Br-rich and 4.32 + (−2.04) = 2.28 eV when Br-poor. The first start shown for this charge has a formation energy lower by 0.028 eV, and that one counts.

##### Charge −1

VASP printed this energy after each step of the relaxation, in eV, and then these last iterations.

```
   1 F= -.19866114E+04 E0= -.19866106E+04  d E =-.147324E-02  mag=     4.9999
   1 F= -.19873383E+04 E0= -.19873383E+04  d E =-.198734E+04  mag=     2.9969
   2 F= -.19876426E+04 E0= -.19876426E+04  d E =-.198764E+04  mag=     3.0000
   3 F= -.19876209E+04 E0= -.19876209E+04  d E =-.198762E+04  mag=     2.9980
   4 F= -.19877636E+04 E0= -.19877636E+04  d E =-.198776E+04  mag=     2.9998
   5 F= -.19877819E+04 E0= -.19877819E+04  d E =-.198778E+04  mag=     2.9996
   6 F= -.19877930E+04 E0= -.19877930E+04  d E =-.198779E+04  mag=     3.0007
   7 F= -.19878016E+04 E0= -.19878016E+04  d E =-.198780E+04  mag=     3.0007
   8 F= -.19878081E+04 E0= -.19878081E+04  d E =-.198781E+04  mag=     2.9991
   9 F= -.19878131E+04 E0= -.19878131E+04  d E =-.198781E+04  mag=     3.0011
  10 F= -.19878190E+04 E0= -.19878190E+04  d E =-.198782E+04  mag=     3.0016
  11 F= -.19878222E+04 E0= -.19878222E+04  d E =-.198782E+04  mag=     3.0004
  12 F= -.19878250E+04 E0= -.19878250E+04  d E =-.198783E+04  mag=     2.9993
  13 F= -.19878267E+04 E0= -.19878267E+04  d E =-.198783E+04  mag=     3.0001
  14 F= -.19878278E+04 E0= -.19878278E+04  d E =-.198783E+04  mag=     2.9981
  15 F= -.19878200E+04 E0= -.19878200E+04  d E =-.198782E+04  mag=     3.0004
  16 F= -.19878311E+04 E0= -.19878311E+04  d E =-.198783E+04  mag=     3.0007
  17 F= -.19878252E+04 E0= -.19878252E+04  d E =-.198783E+04  mag=     2.9997
  18 F= -.19878291E+04 E0= -.19878291E+04  d E =-.198783E+04  mag=     2.9980
  19 F= -.19878302E+04 E0= -.19878302E+04  d E =-.198783E+04  mag=     3.0000
  20 F= -.19878337E+04 E0= -.19878337E+04  d E =-.198783E+04  mag=     3.0003
  21 F= -.19877766E+04 E0= -.19877766E+04  d E =-.198778E+04  mag=     2.9997
   1 F= -.19878337E+04 E0= -.19878337E+04  d E =-.110888E-19  mag=     3.0006

       N       E                     dE             d eps       ncg     rms          rms(c)
...
DAV:  13    -0.198783654477E+04    0.99001E-03   -0.97964E-03  2664   0.287E-01    0.129E-01
DAV:  14    -0.198783544185E+04    0.11029E-02   -0.13527E-03  1808   0.230E-01    0.895E-02
DAV:  15    -0.198783400983E+04    0.14320E-02   -0.19423E-03  1728   0.273E-01    0.678E-02
DAV:  16    -0.198783362027E+04    0.38956E-03   -0.47439E-03  2480   0.225E-01    0.778E-02
DAV:  17    -0.198783377098E+04   -0.15071E-03   -0.28732E-03  2160   0.101E-01    0.711E-02
DAV:  18    -0.198783370860E+04    0.62377E-04   -0.13923E-04  1056   0.402E-02
   1 F= -.19878337E+04 E0= -.19878337E+04  d E =-.110888E-19  mag=     3.0006

  free  energy   TOTEN  =     -1987.83370860 eV
  energy  without entropy=    -1987.83370860  energy(sigma->0) =    -1987.83370860
```

It has 1 hole more than the nominal charges would give. It started from the perfect crystal's positions, with the bonds round one or two ions bent to hold the extra charge, slightly shaken. In 23 steps F fell by 1.22 eV, E0 ended at −1987.8337 eV, and the largest force ended at 0.056 eV/Å. The cell's moment is 3.00 μB, against 4.00 without the defect. The relaxation and the second sampling of k took 304 min of wall time on 16 CPU cores.

Its atoms are B 1 to 12, Cu 13 to 24, Br 25 to 108 and Pb 109 to 119. These are the relaxed atoms nearest to the defect, and any others that moved far, with the moments that VASP found in their spheres.

| Atom | From the defect (Å) | Offset x, y, z (Å) | Moved (Å) | Moment (μB) |
|---|---|---|---|---|
| Br33 | 2.70 | −2.12 0.57 1.57 | 0.31 | 0.19 |
| Br75 | 2.72 | 2.19 0.50 1.53 | 0.40 | 0.20 |
| Br34 | 3.18 | −0.05 3.06 −0.87 | 0.23 | 0.00 |
| Br66 | 3.23 | −2.21 −0.16 −2.34 | 0.10 | 0.09 |
| Br108 | 3.28 | 2.29 −0.21 −2.35 | 0.14 | 0.07 |
| Br62 | 3.52 | 0.21 −3.42 −0.81 | 0.07 | 0.00 |
| Br59 | 3.63 | 0.10 −2.45 2.67 | 0.09 | 0.00 |
| Pb114 | 4.21 | −4.21 0.12 −0.04 | 0.14 | 0.15 |
| Br31 | 4.51 | −0.20 3.54 2.79 | 0.23 | 0.01 |
| Pb119 | 4.55 | 2.09 2.58 −3.11 | 0.15 | 0.00 |
| Pb113 | 4.61 | −2.11 2.64 −3.14 | 0.11 | 0.00 |
| B5 | 4.76 | −0.51 −1.85 4.35 | 0.07 | 0.00 |
| Br30 | 4.94 | −0.19 −0.07 4.93 | 0.07 | 0.01 |
| Pb111 | 4.99 | −1.94 −3.41 −3.09 | 0.21 | 0.00 |

On the way, 1 of the magnetic ions' moments turned over, so this energy also has that change of spin order in it.

VASP's levels round the last filled one were these, in eV.

```
 spin component 1
 k-point     1 :       0.2300   -0.0220    0.0000
  band No.  band energies     occupation
    452      -0.2323      1.00000
    453      -0.1863      1.00000
    454      -0.1583      1.00000
    455      -0.0912      1.00000
    456      -0.0608      1.00000
    457       0.0578      1.00000
    458       0.6277      0.00000
    459       0.7254      0.00000
    460       0.7393      0.00000
    461       0.8144      0.00000
    462       0.9237      0.00000
    463       3.2076      0.00000
 spin component 2
 k-point     1 :       0.2300   -0.0220    0.0000
  band No.  band energies     occupation
    449      -0.2462      1.00000
    450      -0.2052      1.00000
    451      -0.1613      1.00000
    452      -0.1329      1.00000
    453      -0.0864      1.00000
    454      -0.0417      1.00000
    455       0.5473      0.00000
    456       0.6296      0.00000
    457       0.6495      0.00000
    458       0.6638      0.00000
    459       0.7458      0.00000
    460       0.8299      0.00000
```

The mean potential at the atoms differs from the perfect cell's so that +0.128 eV is added to each, and the perfect cell's highest filled level, −0.194 eV, is taken away. The shares are from VASP's projections on the atoms.

| Spin | Band | Level (eV) | Filling | Atoms spanned | Largest shares |
|---|---|---|---|---|---|
| up | 453 | 0.14 | 1.00 | 15.7 | Br98 13%, Br33 12%, Br34 12% |
| up | 454 | 0.16 | 1.00 | 20 | Br61 10%, Br84 9%, Br103 8% |
| up | 455 | 0.23 | 1.00 | 12.5 | Br34 14%, Br47 14%, Br89 14% |
| up | 456 | 0.26 | 1.00 | 11.8 | Br98 17%, Br34 16%, Br56 11% |
| up | 457 | 0.38 | 1.00 | 6.7 | Pb114 21%, Br33 19%, Br75 19% |
| up | 458 | 0.95 | 0.00 | 4.8 | Cu16 31%, Cu24 31%, Br99 5% |
| up | 459 | 1.05 | 0.00 | 7.3 | Cu22 22%, Cu23 22%, Cu17 15% |
| up | 460 | 1.06 | 0.00 | 5.6 | Cu17 38%, Cu23 10%, Cu22 9% |
| down | 450 | 0.12 | 1.00 | 12.6 | Br75 22%, Br33 9%, Br59 8% |
| down | 451 | 0.16 | 1.00 | 21 | Br84 9%, Br33 9%, Br42 7% |
| down | 452 | 0.19 | 1.00 | 13.9 | Br75 18%, Br33 12%, Br34 8% |
| down | 453 | 0.24 | 1.00 | 12.5 | Br34 14%, Br47 14%, Br89 14% |
| down | 454 | 0.28 | 1.00 | 11.7 | Br34 17%, Br98 16%, Br56 10% |
| down | 455 | 0.87 | 0.00 | 5.3 | Br75 24%, Pb114 24%, Br33 23% |
| down | 456 | 0.95 | 0.00 | 7.5 | Cu18 26%, Cu14 21%, Cu21 8% |
| down | 457 | 0.97 | 0.00 | 7.6 | Cu19 27%, Cu15 20%, Cu13 7% |
| down | 458 | 0.99 | 0.00 | 10.8 | Cu13 21%, Cu21 14%, Cu14 9% |
| down | 459 | 1.07 | 0.00 | 3.3 | Cu20 52%, Br29 10%, Br79 9% |

VASP's potentials at the atoms were these, in eV.

```
       1 -34.9280       2 -35.0186       3 -34.9855       4 -35.0260       5 -34.7535
       6 -35.0007       7 -34.9348       8 -35.0013       9 -35.0049      10 -35.0208
      11 -34.8442      12 -35.0083      13 -76.3728      14 -76.3711      15 -76.3539
      16 -76.4142      17 -76.3718      18 -76.3997      19 -76.3899      20 -76.3472
      21 -76.3554      22 -76.3682      23 -76.3616      24 -76.4019      25 -69.7412
      26 -69.7106      27 -69.7717      28 -68.6782      29 -69.8786      30 -69.5005
      31 -69.6437      32 -69.5923      33 -68.4003      34 -68.4661      35 -69.8544
      36 -69.8645      37 -69.8633      38 -69.0042      39 -69.7599      40 -69.7175
      41 -69.7805      42 -68.5989      43 -69.8941      44 -69.6239      45 -69.6873
      46 -69.7087      47 -68.5606      48 -68.8973      49 -69.8584      50 -69.8747
      51 -69.9127      52 -68.9872      53 -69.6874      54 -69.6906      55 -69.8023
      56 -68.6331      57 -69.8821      58 -69.6832      59 -69.3533      60 -69.7626
      61 -68.6060      62 -68.8261      63 -69.9066      64 -69.8844      65 -69.8841
      66 -68.8564      67 -69.7178      68 -69.6958      69 -69.7608      70 -68.5924
      71 -69.8735      72 -69.5337      73 -69.6243      74 -69.6474      75 -68.4148
      76 -69.1170      77 -69.8830      78 -69.8990      79 -69.8654      80 -68.9942
      81 -69.7528      82 -69.7151      83 -69.7886      84 -68.5173      85 -69.8982
      86 -69.6329      87 -69.7161      88 -69.7103      89 -68.5760      90 -69.0362
      91 -69.8649      92 -69.8686      93 -69.9130      94 -68.9813      95 -69.6888
      96 -69.6958      97 -69.8016      98 -68.3737      99 -69.8506     100 -69.6966
     101 -69.5169     102 -69.7752     103 -68.6056     104 -69.0293     105 -69.8538
     106 -69.9002     107 -69.8648     108 -68.8017     109-102.3469     110-102.2181
     111-102.3149     112-102.2371     113-102.1874     114-102.3679     115-102.3303
     116-102.3000     117-102.2931     118-102.3388     119-102.1939
```

The point-charge model gives +0.069 eV for the images. Beyond 4.27 Å the 111 far atoms' potentials differ from the model's by +0.088 V, with a scatter of 0.088 V. So E_corr = 0.069 − (−1)(0.088) = +0.156 eV.

E_defect − E_perfect = −1987.8337 − (−2048.2926) = 60.459 eV.

With the second sampling of k the same atoms gave this.

```
   1 F= -.19883088E+04 E0= -.19883088E+04  d E =-.347225E-18  mag=     3.0000
```

There the difference is −1988.3088 − (−2048.7644) = 60.456 eV. The error bar is √(0.003² + 0.088² + 0.006²), which is rounded to 0.09 eV.

Against the pure elements, with E_F = 0, E_f = 60.459 + (0.156) + (−55.900) + (−1)(−0.148) = 4.86 ± 0.09 eV. It becomes 4.86 + (−3.15) = 1.71 eV when Br-rich and 4.86 + (−2.04) = 2.83 eV when Br-poor.

##### Charge −2

VASP printed this energy after each step of the relaxation, in eV, and then these last iterations.

```
   1 F= -.19866816E+04 E0= -.19866745E+04  d E =-.141880E-01  mag=     4.0000
   1 F= -.19870415E+04 E0= -.19870353E+04  d E =-.198704E+04  mag=     4.0000
   2 F= -.19871871E+04 E0= -.19871811E+04  d E =-.198719E+04  mag=     4.0000
   3 F= -.19872015E+04 E0= -.19871956E+04  d E =-.198720E+04  mag=     4.0000
   4 F= -.19871056E+04 E0= -.19871001E+04  d E =-.198711E+04  mag=     4.0000
   5 F= -.19872187E+04 E0= -.19872133E+04  d E =-.198722E+04  mag=     4.0000
   6 F= -.19871643E+04 E0= -.19871586E+04  d E =-.198716E+04  mag=     4.0000
   7 F= -.19871153E+04 E0= -.19871096E+04  d E =-.198712E+04  mag=     4.0000
   8 F= -.19870710E+04 E0= -.19870675E+04  d E =-.198707E+04  mag=     4.0000
   9 F= -.19872208E+04 E0= -.19872153E+04  d E =-.198722E+04  mag=     4.0000
  10 F= -.19871655E+04 E0= -.19871602E+04  d E =-.198717E+04  mag=     4.0000
  11 F= -.19872365E+04 E0= -.19872314E+04  d E =-.198724E+04  mag=     4.0000
  12 F= -.19872079E+04 E0= -.19872027E+04  d E =-.198721E+04  mag=     4.0000
  13 F= -.19872463E+04 E0= -.19872410E+04  d E =-.198725E+04  mag=     4.0000
  14 F= -.19872332E+04 E0= -.19872280E+04  d E =-.198723E+04  mag=     4.0000
  15 F= -.19872418E+04 E0= -.19872368E+04  d E =-.198724E+04  mag=     4.0000
  16 F= -.19871618E+04 E0= -.19871573E+04  d E =-.198716E+04  mag=     4.0000
  17 F= -.19862539E+04 E0= -.19862500E+04  d E =-.198625E+04  mag=     4.0000
  18 F= -.19871561E+04 E0= -.19871515E+04  d E =-.198716E+04  mag=     4.0000
  19 F= -.19871333E+04 E0= -.19871277E+04  d E =-.198713E+04  mag=     4.0000
  20 F= -.19862400E+04 E0= -.19862362E+04  d E =-.198624E+04  mag=     4.0000
   1 F= -.19872057E+04 E0= -.19872016E+04  d E =-.817014E-02  mag=     4.0000
   1 F= -.19872536E+04 E0= -.19872485E+04  d E =-.101186E-01  mag=     4.0000
   1 F= -.19872527E+04 E0= -.19872476E+04  d E =-.100709E-01  mag=     4.0000
   1 F= -.19873867E+04 E0= -.19873867E+04  d E =-.198739E+04  mag=     4.0000
   2 F= -.19871069E+04 E0= -.19871018E+04  d E =-.198711E+04  mag=     4.0000
   3 F= -.19872786E+04 E0= -.19872741E+04  d E =-.198728E+04  mag=     4.0000
   4 F= -.19872886E+04 E0= -.19872836E+04  d E =-.198729E+04  mag=     4.0000
   5 F= -.19872944E+04 E0= -.19872890E+04  d E =-.198729E+04  mag=     4.0000
   6 F= -.19873043E+04 E0= -.19872993E+04  d E =-.198730E+04  mag=     4.0000
   7 F= -.19873077E+04 E0= -.19873025E+04  d E =-.198731E+04  mag=     4.0000
   8 F= -.19873127E+04 E0= -.19873073E+04  d E =-.198731E+04  mag=     4.0000
   9 F= -.19872558E+04 E0= -.19872509E+04  d E =-.198726E+04  mag=     4.0000
  10 F= -.19873153E+04 E0= -.19873104E+04  d E =-.198732E+04  mag=     4.0000
  11 F= -.19873198E+04 E0= -.19873150E+04  d E =-.198732E+04  mag=     4.0000
  12 F= -.19873203E+04 E0= -.19873155E+04  d E =-.198732E+04  mag=     4.0000
   1 F= -.19873250E+04 E0= -.19873200E+04  d E =-.989365E-02  mag=     4.0000
   1 F= -.19872686E+04 E0= -.19872645E+04  d E =-.821218E-02  mag=     4.0000

       N       E                     dE             d eps       ncg     rms          rms(c)
...
DAV:  23    -0.198726776808E+04    0.74461E-02   -0.22179E-02  2472   0.550E-01    0.842E-01
DAV:  24    -0.198727030595E+04   -0.25379E-02   -0.52041E-03  2328   0.492E-01    0.108E+00
DAV:  25    -0.198726698572E+04    0.33202E-02   -0.24255E-02  2704   0.547E-01    0.448E-01
DAV:  26    -0.198726981872E+04   -0.28330E-02   -0.93153E-03  2536   0.404E-01    0.507E-01
DAV:  27    -0.198726877469E+04    0.10440E-02   -0.15397E-03  1672   0.233E-01    0.393E-01
DAV:  28    -0.198726863190E+04    0.14279E-03   -0.61047E-04  1208   0.170E-01
   1 F= -.19872686E+04 E0= -.19872645E+04  d E =-.821218E-02  mag=     4.0000

  free  energy   TOTEN  =     -1987.26863190 eV
  energy  without entropy=    -1987.26041972  energy(sigma->0) =    -1987.26452581
```

At this charge every ion could keep its nominal one. It started from the perfect crystal's positions, slightly shaken. In 38 steps F fell by 0.59 eV, E0 ended at −1987.2645 eV, and the largest force ended at 0.122 eV/Å. The relaxation hadn't ended, with about 0.12 eV still to gain, so the energy is an upper bound. The cell's moment is 4.00 μB, against 4.00 without the defect. The last 15 of those steps, a run of their own, and the second sampling of k took 142 min of wall time on 16 CPU cores.

Its atoms are B 1 to 12, Cu 13 to 24, Br 25 to 108 and Pb 109 to 119. These are the relaxed atoms nearest to the defect, and any others that moved far, with the moments that VASP found in their spheres.

| Atom | From the defect (Å) | Offset x, y, z (Å) | Moved (Å) | Moment (μB) |
|---|---|---|---|---|
| Br75 | 2.85 | 2.14 0.77 1.72 | 0.06 | 0.06 |
| Br33 | 2.87 | −2.14 0.78 1.75 | 0.03 | 0.06 |
| Br34 | 3.15 | −0.04 3.03 −0.84 | 0.21 | 0.00 |
| Br66 | 3.20 | −2.09 −0.31 −2.41 | 0.13 | 0.01 |
| Br108 | 3.26 | 2.16 −0.33 −2.42 | 0.14 | 0.01 |
| Br59 | 3.54 | 0.12 −2.33 2.66 | 0.08 | 0.00 |
| Br62 | 3.55 | 0.20 −3.45 −0.81 | 0.09 | 0.00 |
| Pb114 | 4.26 | −4.25 0.07 0.20 | 0.22 | 0.02 |
| Pb119 | 4.44 | 2.08 2.43 −3.08 | 0.26 | 0.00 |
| Pb113 | 4.48 | −2.11 2.45 −3.10 | 0.24 | 0.00 |
| Br31 | 4.60 | −0.20 3.64 2.81 | 0.13 | 0.00 |
| B5 | 4.73 | −0.49 −1.79 4.35 | 0.04 | 0.00 |
| Pb111 | 5.00 | −1.95 −3.42 −3.09 | 0.20 | 0.00 |
| Br30 | 5.04 | −0.14 −0.06 5.04 | 0.09 | 0.00 |

VASP's levels round the last filled one were these, in eV.

```
 spin component 1
 k-point     1 :       0.2300   -0.0220    0.0000
  band No.  band energies     occupation
    453       0.0034      1.00000
    454       0.0515      1.00000
    455       0.1700      1.00000
    456       0.1975      1.00000
    457       0.2779      1.00000
    458       0.3725      1.00000
    459       0.6335      0.00000
    460       0.6423      0.00000
    461       0.7280      0.00000
    462       0.7362      0.00000
    463       3.2482      0.00000
    464       3.3031      0.00000
 spin component 2
 k-point     1 :       0.2300   -0.0220    0.0000
  band No.  band energies     occupation
    449       0.0366      1.00000
    450       0.0661      1.00000
    451       0.2047      1.00000
    452       0.2264      1.00000
    453       0.3145      1.00000
    454       0.5391      0.81442
    455       0.5664      0.14952
    456       0.5773      0.03521
    457       0.5962      0.00084
    458       0.6116      0.00001
    459       0.7631      0.00000
    460       0.7824      0.00000
```

The mean potential at the atoms differs from the perfect cell's so that +0.115 eV is added to each, and the perfect cell's highest filled level, −0.194 eV, is taken away. The shares are from VASP's projections on the atoms.

| Spin | Band | Level (eV) | Filling | Atoms spanned | Largest shares |
|---|---|---|---|---|---|
| up | 453 | 0.31 | 1.00 | 5.8 | Br33 33%, Br75 22%, Br66 6% |
| up | 454 | 0.36 | 1.00 | 12.4 | Br33 16%, Br98 12%, Br75 11% |
| up | 455 | 0.48 | 1.00 | 3.8 | Br75 40%, Br33 32%, Br59 5% |
| up | 456 | 0.51 | 1.00 | 5.6 | Br75 34%, Br33 20%, Br34 9% |
| up | 457 | 0.59 | 1.00 | 4.2 | Br33 38%, Br75 28%, Br34 10% |
| up | 458 | 0.68 | 1.00 | 4.7 | Br33 29%, Br75 29%, Pb114 19% |
| up | 459 | 0.94 | 0.00 | 8.3 | Cu17 20%, Cu16 20%, Cu23 12% |
| up | 460 | 0.95 | 0.00 | 8.3 | Cu22 22%, Cu23 18%, Cu16 12% |
| up | 461 | 1.04 | 0.00 | 10.9 | Cu17 16%, Cu23 14%, Cu16 13% |
| up | 462 | 1.05 | 0.00 | 11 | Cu23 15%, Cu22 14%, Cu16 14% |
| down | 449 | 0.35 | 1.00 | 6.8 | Br33 30%, Br75 19%, Br98 6% |
| down | 450 | 0.38 | 1.00 | 12.3 | Br33 17%, Br75 13%, Br98 10% |
| down | 451 | 0.51 | 1.00 | 3.9 | Br75 39%, Br33 30%, Br76 5% |
| down | 452 | 0.54 | 1.00 | 5.4 | Br75 33%, Br33 24%, Br34 9% |
| down | 453 | 0.62 | 1.00 | 3.4 | Br33 42%, Br75 34%, Br34 7% |
| down | 454 | 0.85 | 0.81 | 4.8 | Br33 29%, Br75 29%, Pb114 18% |
| down | 455 | 0.88 | 0.15 | 14.7 | Cu24 15%, Cu20 13%, Cu18 8% |
| down | 456 | 0.89 | 0.04 | 16.3 | Cu18 12%, Cu24 11%, Cu21 10% |
| down | 457 | 0.91 | 0.00 | 15.1 | Cu13 14%, Cu19 10%, Cu14 10% |
| down | 458 | 0.92 | 0.00 | 13.7 | Cu19 17%, Cu15 14%, Cu13 7% |

Some of these orbitals are only partly filled, so a further distortion or another spin state could lower the energy.

VASP's potentials at the atoms were these, in eV.

```
       1 -34.9468       2 -35.0396       3 -35.1129       4 -35.1112       5 -34.7713
       6 -35.0319       7 -34.9709       8 -35.0273       9 -35.1381      10 -35.1143
      11 -34.9464      12 -35.0395      13 -76.3435      14 -76.3095      15 -76.3582
      16 -76.4468      17 -76.4492      18 -76.3073      19 -76.3843      20 -76.2547
      21 -76.3268      22 -76.4539      23 -76.4430      24 -76.2573      25 -69.7152
      26 -69.7338      27 -69.8228      28 -68.6229      29 -69.9041      30 -69.4842
      31 -69.6310      32 -69.6307      33 -67.6454      34 -68.2888      35 -69.8856
      36 -69.8872      37 -69.9087      38 -68.9585      39 -69.8188      40 -69.8140
      41 -69.8300      42 -68.5316      43 -70.0043      44 -69.6764      45 -69.7998
      46 -69.7564      47 -68.5325      48 -68.9057      49 -69.9282      50 -69.9416
      51 -70.0216      52 -68.9000      53 -69.6831      54 -69.7515      55 -69.9013
      56 -68.3509      57 -69.9042      58 -69.8124      59 -69.3516      60 -69.8868
      61 -68.6090      62 -68.8093      63 -69.9132      64 -69.9387      65 -69.9115
      66 -68.3839      67 -69.6924      68 -69.7247      69 -69.8158      70 -68.5717
      71 -69.8933      72 -69.5952      73 -69.6468      74 -69.7414      75 -67.6516
      76 -68.7938      77 -69.8893      78 -69.8992      79 -69.9040      80 -68.9385
      81 -69.8282      82 -69.8160      83 -69.8289      84 -68.4635      85 -70.0024
      86 -69.6985      87 -69.8336      88 -69.7406      89 -68.5486      90 -69.0095
      91 -69.9367      92 -69.9244      93 -70.0060      94 -68.9123      95 -69.6871
      96 -69.7607      97 -69.8981      98 -68.2058      99 -69.9070     100 -69.8354
     101 -69.6532     102 -69.9053     103 -68.6088     104 -68.9632     105 -69.8997
     106 -69.9197     107 -69.9283     108 -68.3873     109-102.3371     110-102.2592
     111-102.2085     112-102.1908     113-101.9996     114-101.6718     115-102.3489
     116-102.3071     117-102.2152     118-102.2822     119-101.9458
```

The point-charge model gives +0.274 eV for the images. Beyond 4.27 Å the 111 far atoms' potentials differ from the model's by +0.038 V, with a scatter of 0.166 V. So E_corr = 0.274 − (−2)(0.038) = +0.350 eV.

E_defect − E_perfect = −1987.2645 − (−2048.2926) = 61.028 eV.

With the second sampling of k the same atoms gave this.

```
   1 F= -.19877394E+04 E0= -.19877347E+04  d E =-.938430E-02  mag=     4.0000
```

There the difference is −1987.7347 − (−2048.7644) = 61.030 eV. The error bar is √(0.002² + 0.332² + 0.124²), which is rounded to 0.36 eV.

Against the pure elements, with E_F = 0, E_f = 61.028 + (0.350) + (−55.900) + (−2)(−0.148) = 5.77 ± 0.36 eV. It becomes 5.77 + (−3.15) = 2.62 eV when Br-rich and 5.77 + (−2.04) = 3.74 eV when Br-poor.

##### Its transition levels

Its lowest states cross where E_F = (4.86 − (4.29))/1 = 0.57 eV, from 0 to −1 and E_F = (5.77 − (4.86))/1 = 0.91 eV, from −1 to −2.

#### The Pb interstitial, from void 7

##### Charge +2

VASP printed this energy after each step of the relaxation, in eV, and then these last iterations.

```
   1 F= -.21059908E+04 E0= -.21059833E+04  d E =-.148845E-01  mag=     4.0000
   1 F= -.21062659E+04 E0= -.21062659E+04  d E =-.210627E+04  mag=     4.0000
   2 F= -.21062181E+04 E0= -.21062127E+04  d E =-.210622E+04  mag=     4.0000
   3 F= -.21062733E+04 E0= -.21062702E+04  d E =-.210627E+04  mag=     4.0000
   4 F= -.21063047E+04 E0= -.21062997E+04  d E =-.210630E+04  mag=     4.0000
   5 F= -.21062301E+04 E0= -.21062260E+04  d E =-.210623E+04  mag=     4.0000
   6 F= -.21063585E+04 E0= -.21063539E+04  d E =-.210636E+04  mag=     4.0000
   7 F= -.21064428E+04 E0= -.21064410E+04  d E =-.210644E+04  mag=     4.0000
   8 F= -.21063840E+04 E0= -.21063839E+04  d E =-.210638E+04  mag=     4.0000
   9 F= -.21064966E+04 E0= -.21064949E+04  d E =-.210650E+04  mag=     4.0000
  10 F= -.21065413E+04 E0= -.21065413E+04  d E =-.210654E+04  mag=     4.0000
  11 F= -.21065237E+04 E0= -.21065237E+04  d E =-.210652E+04  mag=     4.0000
  12 F= -.21062459E+04 E0= -.21062459E+04  d E =-.210625E+04  mag=     4.0000
  13 F= -.21065304E+04 E0= -.21065304E+04  d E =-.210653E+04  mag=     4.0000
  14 F= -.21065563E+04 E0= -.21065563E+04  d E =-.210656E+04  mag=     4.0000
  15 F= -.21065684E+04 E0= -.21065684E+04  d E =-.210657E+04  mag=     4.0000
  16 F= -.21065745E+04 E0= -.21065745E+04  d E =-.210657E+04  mag=     4.0000
  17 F= -.21065786E+04 E0= -.21065786E+04  d E =-.210658E+04  mag=     4.0000
  18 F= -.21065806E+04 E0= -.21065806E+04  d E =-.210658E+04  mag=     4.0000
  19 F= -.21065825E+04 E0= -.21065825E+04  d E =-.210658E+04  mag=     4.0000
  20 F= -.21065645E+04 E0= -.21065645E+04  d E =-.210656E+04  mag=     4.0000
  21 F= -.21065825E+04 E0= -.21065825E+04  d E =-.210658E+04  mag=     4.0000
  22 F= -.21065832E+04 E0= -.21065832E+04  d E =-.210658E+04  mag=     4.0000
  23 F= -.21065817E+04 E0= -.21065817E+04  d E =-.210658E+04  mag=     4.0000
  24 F= -.21065844E+04 E0= -.21065844E+04  d E =-.210658E+04  mag=     4.0000
   1 F= -.21065846E+04 E0= -.21065846E+04  d E =-.116268E-13  mag=     4.0000

       N       E                     dE             d eps       ncg     rms          rms(c)
DAV:   1    -0.210658455799E+04   -0.21066E+04   -0.25510E-03  1656   0.349E-01    0.498E-02
DAV:   2    -0.210658469966E+04   -0.14168E-03   -0.21970E-03  2072   0.124E-01    0.557E-02
DAV:   3    -0.210658467561E+04    0.24054E-04   -0.18401E-04  1048   0.333E-02    0.523E-02
DAV:   4    -0.210658461491E+04    0.60702E-04   -0.42661E-05  1040   0.392E-02
   1 F= -.21065846E+04 E0= -.21065846E+04  d E =-.116268E-13  mag=     4.0000

  free  energy   TOTEN  =     -2106.58461491 eV
  energy  without entropy=    -2106.58461491  energy(sigma->0) =    -2106.58461491
```

At this charge every ion could keep its nominal one. It started from PET-MAD's structure, slightly shaken. In 26 steps F fell by 0.59 eV, E0 ended at −2106.5846 eV, and the largest force ended at 0.053 eV/Å. The cell's moment is 4.00 μB, against 4.00 without the defect. The relaxation and the second sampling of k took 375 min of wall time on 16 CPU cores.

Its atoms are B 1 to 12, Cu 13 to 24, Br 25 to 108 and Pb 109 to 121. These are the relaxed atoms nearest to the defect, and any others that moved far, with the moments that VASP found in their spheres.

| Atom | From the defect (Å) | Offset x, y, z (Å) | Moved (Å) | Moment (μB) |
|---|---|---|---|---|
| Pb121 (the defect's) | 0.00 | 0.00 0.00 0.00 |  | −0.01 |
| Br85 | 3.06 | 2.15 1.04 −1.92 | 0.10 | −0.12 |
| Br50 | 3.09 | −0.74 −2.15 −2.10 | 0.14 | −0.01 |
| Br82 | 3.10 | 2.31 0.25 2.05 | 0.34 | 0.00 |
| Br43 | 3.10 | −2.16 0.99 −1.99 | 0.09 | −0.13 |
| Br40 | 3.10 | −2.36 0.21 2.00 | 0.28 | −0.01 |
| Br55 | 3.20 | −0.72 2.91 1.10 | 0.37 | 0.00 |
| Br41 | 3.26 | 0.77 −3.03 0.92 | 0.19 | 0.00 |
| B4 | 3.66 | −1.90 2.04 2.37 | 0.09 | 0.00 |
| Cu16 | 3.76 | −0.82 −0.25 −3.66 | 0.35 | −0.49 |
| B10 | 4.06 | 2.48 2.16 2.37 | 0.15 | 0.00 |
| Br92 | 4.62 | 3.50 −2.14 −2.12 | 0.17 | −0.01 |
| Br83 | 4.63 | −3.40 −2.99 0.95 | 0.17 | 0.00 |
| Br64 | 4.65 | 0.61 4.15 −2.01 | 0.12 | −0.02 |
| Br67 | 5.50 | 2.25 −3.19 3.88 | 0.32 | 0.00 |

VASP's levels round the last filled one were these, in eV.

```
 spin component 1
 k-point     1 :       0.2300   -0.0220    0.0000
  band No.  band energies     occupation
    465       0.0543      1.00000
    466       0.0948      1.00000
    467       0.1465      1.00000
    468       0.1549      1.00000
    469       0.1825      1.00000
    470       0.2087      1.00000
    471       0.4189      0.00000
    472       0.4684      0.00000
    473       0.6981      0.00000
    474       0.7319      0.00000
    475       2.5994      0.00000
    476       2.7921      0.00000
 spin component 2
 k-point     1 :       0.2300   -0.0220    0.0000
  band No.  band energies     occupation
    461       0.0534      1.00000
    462       0.0945      1.00000
    463       0.1464      1.00000
    464       0.1549      1.00000
    465       0.1825      1.00000
    466       0.2087      1.00000
    467       0.6569      0.00000
    468       0.7759      0.00000
    469       0.8877      0.00000
    470       0.8938      0.00000
    471       1.1050      0.00000
    472       1.1246      0.00000
```

The mean potential at the atoms differs from the perfect cell's so that −0.072 eV is added to each, and the perfect cell's highest filled level, −0.194 eV, is taken away. The shares are from VASP's projections on the atoms.

| Spin | Band | Level (eV) | Filling | Atoms spanned | Largest shares |
|---|---|---|---|---|---|
| up | 465 | 0.18 | 1.00 | 21.6 | Br56 9%, Br98 9%, Br33 8% |
| up | 466 | 0.22 | 1.00 | 19.8 | Br28 9%, Br70 9%, Br84 8% |
| up | 467 | 0.27 | 1.00 | 16.7 | Br89 15%, Br47 14%, Pb111 5% |
| up | 468 | 0.28 | 1.00 | 24.9 | Br61 9%, Br103 9%, Br42 5% |
| up | 469 | 0.30 | 1.00 | 18.1 | Br33 13%, Br75 12%, Br103 6% |
| up | 470 | 0.33 | 1.00 | 13.5 | Br56 15%, Br98 15%, Br76 7% |
| up | 471 | 0.54 | 0.00 | 3.1 | Cu16 53%, Br51 10%, Br49 9% |
| up | 472 | 0.59 | 0.00 | 4.1 | Cu22 44%, Cu23 16%, Br93 8% |
| up | 473 | 0.82 | 0.00 | 4.6 | Cu17 44%, Br63 10%, Br51 7% |
| up | 474 | 0.85 | 0.00 | 5.8 | Cu23 37%, Cu22 9%, Cu17 8% |
| down | 461 | 0.17 | 1.00 | 21.5 | Br56 9%, Br98 9%, Br75 8% |
| down | 462 | 0.22 | 1.00 | 19.7 | Br28 9%, Br70 9%, Br84 8% |
| down | 463 | 0.27 | 1.00 | 17 | Br89 14%, Br47 14%, Pb111 5% |
| down | 464 | 0.28 | 1.00 | 24.8 | Br61 9%, Br103 9%, Br42 5% |
| down | 465 | 0.30 | 1.00 | 18 | Br33 13%, Br75 12%, Br103 6% |
| down | 466 | 0.33 | 1.00 | 13.4 | Br56 15%, Br98 15%, Br76 7% |
| down | 467 | 0.78 | 0.00 | 3 | Cu15 55%, Br79 11%, Br29 9% |
| down | 468 | 0.90 | 0.00 | 3.4 | Cu21 51%, Br37 10%, Br71 8% |
| down | 469 | 1.01 | 0.00 | 5.4 | Cu20 32%, Cu24 26%, Br29 5% |
| down | 470 | 1.02 | 0.00 | 5.5 | Cu18 34%, Cu14 22%, Br65 6% |

VASP's potentials at the atoms were these, in eV.

```
       1 -34.5111       2 -34.8433       3 -34.4445       4 -35.7210       5 -34.5031
       6 -34.5670       7 -34.5080       8 -35.1422       9 -34.4433      10 -35.4127
      11 -34.5158      12 -34.5572      13 -76.0177      14 -76.0832      15 -76.3448
      16 -76.5130      17 -76.3806      18 -76.1665      19 -76.0366      20 -76.1334
      21 -76.2708      22 -76.4691      23 -76.3862      24 -76.1409      25 -69.5514
      26 -69.4785      27 -69.3006      28 -68.3058      29 -69.7091      30 -69.1835
      31 -69.2660      32 -69.2741      33 -68.1943      34 -68.5903      35 -69.5101
      36 -69.5086      37 -69.6973      38 -68.5919      39 -70.2176      40 -70.8369
      41 -70.2377      42 -68.2222      43 -70.4619      44 -69.1815      45 -69.1731
      46 -69.2817      47 -68.2376      48 -68.6789      49 -69.9540      50 -70.3945
      51 -69.9851      52 -68.5690      53 -69.2316      54 -69.2699      55 -70.8616
      56 -68.1862      57 -69.5605      58 -69.1435      59 -69.2611      60 -69.2042
      61 -68.2228      62 -68.6068      63 -69.6981      64 -69.8643      65 -69.5555
      66 -68.5369      67 -69.7762      68 -69.7129      69 -69.2963      70 -68.3338
      71 -69.6824      72 -69.1940      73 -69.2578      74 -69.2966      75 -68.2023
      76 -68.5932      77 -69.5733      78 -69.5422      79 -69.8016      80 -68.5873
      81 -69.9683      82 -70.5340      83 -69.7284      84 -68.2427      85 -70.4220
      86 -69.1742      87 -69.1674      88 -69.2851      89 -68.2244      90 -68.6907
      91 -69.9976      92 -69.9365      93 -69.9295      94 -68.5796      95 -69.2318
      96 -69.2542      97 -70.1415      98 -68.1994      99 -69.5414     100 -69.1446
     101 -69.2680     102 -69.2017     103 -68.2288     104 -68.6059     105 -69.6896
     106 -69.7547     107 -69.5460     108 -68.5511     109-101.8830     110-101.9418
     111-101.9354     112-101.9259     113-101.9077     114-101.8809     115-101.8825
     116-101.9675     117-101.9429     118-101.9312     119-101.9058     120-101.8672
     121-103.9230
```

The point-charge model gives +0.274 eV for the images. Beyond 4.27 Å the 110 far atoms' potentials differ from the model's by −0.064 V, with a scatter of 0.194 V. So E_corr = 0.274 − (+2)(−0.064) = +0.403 eV.

E_defect − E_perfect = −2106.5846 − (−2048.2926) = −58.292 eV.

With the second sampling of k the same atoms gave this.

```
   1 F= -.21070458E+04 E0= -.21070458E+04  d E =-.234326E-11  mag=     4.0000
```

There the difference is −2107.0458 − (−2048.7644) = −58.281 eV. The error bar is √(0.011² + 0.388² + 0.006²), which is rounded to 0.39 eV.

Against the pure elements, with E_F = 0, E_f = −58.292 + (0.403) − (−55.900) + (+2)(−0.148) = −2.29 ± 0.39 eV. It becomes −2.29 − (−3.15) = 0.87 eV when Br-rich and −2.29 − (−2.04) = −0.25 eV when Br-poor.

##### Charge +2, another start, from the atoms of charge +1

VASP printed this energy after each step of the relaxation, in eV, and then these last iterations.

```
   1 F= -.21062290E+04 E0= -.21062218E+04  d E =-.143252E-01  mag=     5.0000
   1 F= -.21062591E+04 E0= -.21062522E+04  d E =-.210626E+04  mag=     5.0000
   2 F= -.21062900E+04 E0= -.21062832E+04  d E =-.210629E+04  mag=     5.0000
   3 F= -.21063115E+04 E0= -.21063047E+04  d E =-.210631E+04  mag=     5.0000
   4 F= -.21062928E+04 E0= -.21062860E+04  d E =-.210629E+04  mag=     5.0000
   5 F= -.21063363E+04 E0= -.21063294E+04  d E =-.210634E+04  mag=     5.0000
   6 F= -.21063486E+04 E0= -.21063419E+04  d E =-.210635E+04  mag=     5.0000
   7 F= -.21063651E+04 E0= -.21063583E+04  d E =-.210637E+04  mag=     5.0000
   8 F= -.21063724E+04 E0= -.21063657E+04  d E =-.210637E+04  mag=     5.0000
   9 F= -.21062946E+04 E0= -.21062871E+04  d E =-.210629E+04  mag=     5.0000
  10 F= -.21063738E+04 E0= -.21063671E+04  d E =-.210637E+04  mag=     5.0000
  11 F= -.21063716E+04 E0= -.21063648E+04  d E =-.210637E+04  mag=     5.0000
  12 F= -.21063788E+04 E0= -.21063721E+04  d E =-.210638E+04  mag=     5.0000
  13 F= -.21063777E+04 E0= -.21063710E+04  d E =-.210638E+04  mag=     5.0000
  14 F= -.21063797E+04 E0= -.21063729E+04  d E =-.210638E+04  mag=     5.0000
  15 F= -.21063798E+04 E0= -.21063731E+04  d E =-.210638E+04  mag=     5.0000
  16 F= -.21063769E+04 E0= -.21063702E+04  d E =-.210638E+04  mag=     5.0000
  17 F= -.21063797E+04 E0= -.21063730E+04  d E =-.210638E+04  mag=     5.0000
  18 F= -.21063825E+04 E0= -.21063757E+04  d E =-.210638E+04  mag=     5.0000
  19 F= -.21063826E+04 E0= -.21063758E+04  d E =-.210638E+04  mag=     5.0000
   1 F= -.21063826E+04 E0= -.21063759E+04  d E =-.135378E-01  mag=     5.0000

       N       E                     dE             d eps       ncg     rms          rms(c)
DAV:   1    -0.210638302732E+04   -0.21064E+04   -0.38778E-03  1360   0.382E-01    0.305E-01
DAV:   2    -0.210638261244E+04    0.41487E-03   -0.61369E-03  1904   0.800E-01    0.151E-01
DAV:   3    -0.210638265081E+04   -0.38367E-04   -0.73313E-04  1384   0.244E-01    0.946E-02
DAV:   4    -0.210638262591E+04    0.24902E-04   -0.22518E-04  1056   0.171E-01
   1 F= -.21063826E+04 E0= -.21063759E+04  d E =-.135378E-01  mag=     5.0000

  free  energy   TOTEN  =     -2106.38262591 eV
  energy  without entropy=    -2106.36908814  energy(sigma->0) =    -2106.37585702
```

It started from an earlier relaxed structure of charge +1, whose atoms had ended in other places. In 21 steps F fell by 0.15 eV, E0 ended at −2106.3759 eV, and the largest force ended at 0.042 eV/Å. The cell's moment is 5.00 μB, against 4.00 without the defect. The relaxation and the second sampling of k took 111 min of wall time on 16 CPU cores.

Its atoms are B 1 to 12, Cu 13 to 24, Br 25 to 108 and Pb 109 to 121. These are the relaxed atoms nearest to the defect, and any others that moved far, with the moments that VASP found in their spheres.

| Atom | From the defect (Å) | Offset x, y, z (Å) | Moved (Å) | Moment (μB) |
|---|---|---|---|---|
| Pb121 (the defect's) | 0.00 | 0.00 0.00 0.00 |  | 0.00 |
| Br43 | 2.92 | −2.16 0.92 −1.73 | 0.17 | −0.09 |
| Br50 | 2.98 | −0.63 −2.24 −1.86 | 0.16 | 0.03 |
| Br85 | 3.00 | 2.29 0.98 −1.67 | 0.09 | −0.12 |
| Br40 | 3.16 | −2.23 0.12 2.23 | 0.25 | 0.00 |
| Br55 | 3.26 | −0.67 2.89 1.35 | 0.30 | 0.00 |
| Br82 | 3.26 | 2.37 0.15 2.23 | 0.26 | 0.00 |
| Br41 | 3.47 | 0.89 −3.13 1.21 | 0.15 | 0.00 |
| B4 | 3.71 | −1.78 1.95 2.61 | 0.08 | 0.00 |
| Cu16 | 3.74 | −0.86 −0.42 −3.61 | 0.62 | −0.30 |
| B10 | 4.19 | 2.58 2.03 2.60 | 0.10 | 0.00 |
| Br64 | 4.48 | 0.71 4.06 −1.75 | 0.14 | −0.01 |
| Br92 | 4.66 | 3.66 −2.20 −1.86 | 0.13 | −0.01 |
| Br83 | 4.66 | −3.26 −3.09 1.23 | 0.16 | 0.00 |

VASP's levels round the last filled one were these, in eV.

```
 spin component 1
 k-point     1 :       0.2300   -0.0220    0.0000
  band No.  band energies     occupation
    465      -0.1260      1.00000
    466      -0.0755      1.00000
    467      -0.0538      1.00000
    468      -0.0421      1.00000
    469      -0.0149      1.00000
    470      -0.0135      1.00000
    471       0.5999      0.50000
    472       0.6670      0.00000
    473       0.9220      0.00000
    474       0.9972      0.00000
    475       2.8247      0.00000
    476       3.0102      0.00000
 spin component 2
 k-point     1 :       0.2300   -0.0220    0.0000
  band No.  band energies     occupation
    460      -0.1508      1.00000
    461      -0.1256      1.00000
    462      -0.0585      1.00000
    463      -0.0290      0.99995
    464      -0.0162      0.99854
    465       0.0071      0.90769
    466       0.0225      0.59383
    467       0.8954      0.00000
    468       0.9268      0.00000
    469       1.0544      0.00000
    470       1.1027      0.00000
    471       1.2714      0.00000
```

The mean potential at the atoms differs from the perfect cell's so that −0.094 eV is added to each, and the perfect cell's highest filled level, −0.194 eV, is taken away. The shares are from VASP's projections on the atoms.

| Spin | Band | Level (eV) | Filling | Atoms spanned | Largest shares |
|---|---|---|---|---|---|
| up | 470 | 0.09 | 1.00 | 30.1 | Br89 7%, Br47 7%, Br84 5% |
| up | 471 | 0.70 | 0.50 | 3.1 | Cu16 55%, Br51 9%, Br49 8% |
| up | 472 | 0.77 | 0.00 | 4.1 | Cu22 46%, Cu23 10%, Br93 8% |
| up | 473 | 1.02 | 0.00 | 4.1 | Cu23 46%, Br105 10%, Br93 9% |
| down | 465 | 0.11 | 0.91 | 28.4 | Br33 7%, Br75 7%, Br89 6% |
| down | 466 | 0.12 | 0.59 | 24.6 | Br56 8%, Br98 8%, Br103 6% |
| down | 467 | 1.00 | 0.00 | 3.3 | Cu15 53%, Br79 11%, Br29 8% |
| down | 468 | 1.03 | 0.00 | 3.5 | Cu21 51%, Br37 9%, Br71 8% |

The defect, or an ion beside it, has taken one or more electrons from the host, each of which leaves a hole. The orbital that holds the hole, or part of it, spans 24.6 atoms and lies near the valence band's edge, so the hole has gone to the band. Another start for this charge left no carrier in a band, and that one counts as the defect's own state. Its cell's energy is 0.21 eV lower than this.

##### Charge +1, from the atoms of charge +2

VASP printed this energy after each step of the relaxation, in eV, and then these last iterations.

```
   1 F= -.21057965E+04 E0= -.21057900E+04  d E =-.129769E-01  mag=     4.7786
   1 F= -.21059112E+04 E0= -.21059067E+04  d E =-.210591E+04  mag=     4.9924
   2 F= -.21059429E+04 E0= -.21059387E+04  d E =-.210594E+04  mag=     5.0009
   3 F= -.21059675E+04 E0= -.21059633E+04  d E =-.210597E+04  mag=     5.0007
   4 F= -.21059876E+04 E0= -.21059842E+04  d E =-.210599E+04  mag=     5.0002
   5 F= -.21060071E+04 E0= -.21060071E+04  d E =-.210601E+04  mag=     4.9953
   6 F= -.21058891E+04 E0= -.21058891E+04  d E =-.210589E+04  mag=     5.0010
   7 F= -.21060352E+04 E0= -.21060352E+04  d E =-.210604E+04  mag=     5.0007
   8 F= -.21060650E+04 E0= -.21060650E+04  d E =-.210607E+04  mag=     4.9988
   9 F= -.21060821E+04 E0= -.21060821E+04  d E =-.210608E+04  mag=     4.9999
  10 F= -.21060858E+04 E0= -.21060858E+04  d E =-.210609E+04  mag=     5.0014
  11 F= -.21060932E+04 E0= -.21060932E+04  d E =-.210609E+04  mag=     4.9995
  12 F= -.21060925E+04 E0= -.21060925E+04  d E =-.210609E+04  mag=     5.0005
  13 F= -.21061002E+04 E0= -.21061002E+04  d E =-.210610E+04  mag=     5.0008
  14 F= -.21061002E+04 E0= -.21061002E+04  d E =-.210610E+04  mag=     5.0005
  15 F= -.21061059E+04 E0= -.21061059E+04  d E =-.210611E+04  mag=     4.9993
  16 F= -.21061005E+04 E0= -.21061005E+04  d E =-.210610E+04  mag=     5.0010
  17 F= -.21061071E+04 E0= -.21061071E+04  d E =-.210611E+04  mag=     5.0001
  18 F= -.21061042E+04 E0= -.21061042E+04  d E =-.210610E+04  mag=     4.9993
  19 F= -.21061071E+04 E0= -.21061071E+04  d E =-.210611E+04  mag=     4.9994
  20 F= -.21061035E+04 E0= -.21061035E+04  d E =-.210610E+04  mag=     4.9999
  21 F= -.21061122E+04 E0= -.21061122E+04  d E =-.210611E+04  mag=     5.0000
  22 F= -.21061128E+04 E0= -.21061128E+04  d E =-.210611E+04  mag=     5.0003
  23 F= -.21061065E+04 E0= -.21061065E+04  d E =-.210611E+04  mag=     5.0005
  24 F= -.21061101E+04 E0= -.21061101E+04  d E =-.210611E+04  mag=     5.0002
   1 F= -.21061101E+04 E0= -.21061101E+04  d E =-.101633E-11  mag=     5.0000

       N       E                     dE             d eps       ncg     rms          rms(c)
DAV:   1    -0.210611010104E+04   -0.21061E+04   -0.28920E-04  1144   0.140E-01    0.243E-02
DAV:   2    -0.210611012222E+04   -0.21181E-04   -0.32841E-04  1048   0.814E-02    0.146E-02
DAV:   3    -0.210611013021E+04   -0.79925E-05   -0.14783E-04  1040   0.392E-02    0.149E-02
DAV:   4    -0.210611013819E+04   -0.79731E-05   -0.81946E-05  1024   0.206E-02
   1 F= -.21061101E+04 E0= -.21061101E+04  d E =-.101633E-11  mag=     5.0000

  free  energy   TOTEN  =     -2106.11013819 eV
  energy  without entropy=    -2106.11013819  energy(sigma->0) =    -2106.11013819
```

It has 1 electron more than the nominal charges would give. It started from an earlier relaxed structure of charge +2, whose atoms had ended in other places. In 26 steps F fell by 0.31 eV, E0 ended at −2106.1101 eV, and the largest force ended at 0.055 eV/Å. The cell's moment is 5.00 μB, against 4.00 without the defect. The relaxation and the second sampling of k took 333 min of wall time on 16 CPU cores.

Its atoms are B 1 to 12, Cu 13 to 24, Br 25 to 108 and Pb 109 to 121. These are the relaxed atoms nearest to the defect, and any others that moved far, with the moments that VASP found in their spheres.

| Atom | From the defect (Å) | Offset x, y, z (Å) | Moved (Å) | Moment (μB) |
|---|---|---|---|---|
| Pb121 (the defect's) | 0.00 | 0.00 0.00 0.00 |  | 0.00 |
| Br43 | 2.84 | −2.26 0.93 −1.45 | 0.39 | −0.06 |
| Br50 | 2.91 | −0.49 −2.27 −1.76 | 0.17 | 0.06 |
| Br85 | 2.98 | 2.39 0.92 −1.53 | 0.08 | −0.12 |
| Br40 | 3.20 | −2.13 0.11 2.39 | 0.25 | 0.00 |
| Br55 | 3.33 | −0.61 2.91 1.50 | 0.22 | 0.00 |
| Br82 | 3.39 | 2.42 0.12 2.38 | 0.20 | 0.00 |
| Br41 | 3.62 | 1.05 −3.18 1.36 | 0.15 | 0.00 |
| B4 | 3.78 | −1.69 1.94 2.76 | 0.09 | 0.00 |
| Cu16 | 3.98 | −0.82 −0.62 −3.85 | 1.01 | −0.04 |
| B10 | 4.31 | 2.66 1.99 2.75 | 0.08 | 0.00 |
| Br64 | 4.40 | 0.84 4.02 −1.58 | 0.12 | −0.01 |
| Cu17 | 4.47 | −1.82 2.87 −2.91 | 0.14 | −0.49 |
| Br51 | 4.62 | −0.27 1.68 −4.30 | 0.16 | −0.08 |
| Cu23 | 4.70 | 2.15 2.73 −3.17 | 0.34 | −0.51 |
| Cu22 | 4.91 | 3.66 −0.40 −3.24 | 0.37 | −0.47 |

VASP's levels round the last filled one were these, in eV.

```
 spin component 1
 k-point     1 :       0.2300   -0.0220    0.0000
  band No.  band energies     occupation
    466      -0.0598      1.00000
    467      -0.0281      1.00000
    468      -0.0157      1.00000
    469       0.0077      1.00000
    470       0.0221      1.00000
    471       0.3507      1.00000
    472       0.7139      0.00000
    473       0.9526      0.00000
    474       1.1112      0.00000
    475       2.9603      0.00000
    476       3.1259      0.00000
    477       3.3498      0.00000
 spin component 2
 k-point     1 :       0.2300   -0.0220    0.0000
  band No.  band energies     occupation
    461      -0.0606      1.00000
    462      -0.0290      1.00000
    463      -0.0166      1.00000
    464       0.0077      1.00000
    465       0.0219      1.00000
    466       0.2125      1.00000
    467       0.9286      0.00000
    468       0.9497      0.00000
    469       1.0361      0.00000
    470       1.1316      0.00000
    471       1.2331      0.00000
    472       1.2846      0.00000
```

The mean potential at the atoms differs from the perfect cell's so that −0.118 eV is added to each, and the perfect cell's highest filled level, −0.194 eV, is taken away. The shares are from VASP's projections on the atoms.

| Spin | Band | Level (eV) | Filling | Atoms spanned | Largest shares |
|---|---|---|---|---|---|
| up | 471 | 0.43 | 1.00 | 3 | Cu16 56%, Br49 10%, Br51 9% |
| up | 472 | 0.79 | 0.00 | 3.6 | Cu22 50%, Br93 8%, Br91 8% |
| up | 473 | 1.03 | 0.00 | 3.3 | Cu23 52%, Br105 10%, Br93 9% |
| down | 466 | 0.29 | 1.00 | 2.5 | Cu16 61%, Br49 12%, Br51 9% |
| down | 467 | 1.01 | 0.00 | 4.4 | Cu21 45%, Cu13 9%, Br37 8% |
| down | 468 | 1.03 | 0.00 | 4 | Cu15 47%, Br79 9%, Cu19 8% |

VASP's potentials at the atoms were these, in eV.

```
       1 -34.5983       2 -34.8476       3 -34.5817       4 -35.4511       5 -34.6382
       6 -34.6862       7 -34.6251       8 -34.9689       9 -34.5840      10 -35.1421
      11 -34.6569      12 -34.6754      13 -75.9360      14 -75.9749      15 -76.0611
      16 -73.4756      17 -75.8883      18 -76.0194      19 -75.8935      20 -75.9103
      21 -76.0810      22 -75.9779      23 -76.1053      24 -75.8818      25 -69.5848
      26 -69.4906      27 -69.4000      28 -68.4453      29 -69.4646      30 -69.3047
      31 -69.3936      32 -69.3888      33 -68.3771      34 -68.7565      35 -69.4142
      36 -69.4015      37 -69.5405      38 -68.7616      39 -70.0223      40 -70.4543
      41 -69.8588      42 -68.4149      43 -69.5507      44 -69.2596      45 -69.3292
      46 -69.3880      47 -68.4019      48 -68.8234      49 -69.3718      50 -69.7380
      51 -69.3054      52 -68.7591      53 -69.3929      54 -69.3688      55 -70.4665
      56 -68.4001      57 -69.4554      58 -69.2777      59 -69.4231      60 -69.3213
      61 -68.4135      62 -68.7929      63 -69.3686      64 -69.5886      65 -69.4593
      66 -68.7518      67 -69.6640      68 -69.5754      69 -69.3991      70 -68.4551
      71 -69.5070      72 -69.3308      73 -69.3922      74 -69.3976      75 -68.3778
      76 -68.7546      77 -69.3845      78 -69.3735      79 -69.5483      80 -68.7461
      81 -69.7910      82 -70.0625      83 -69.6714      84 -68.4221      85 -70.0397
      86 -69.2880      87 -69.3308      88 -69.3444      89 -68.3951      90 -68.8250
      91 -69.9988      92 -69.6783      93 -69.5976      94 -68.7610      95 -69.3909
      96 -69.3586      97 -69.8719      98 -68.3927      99 -69.3877     100 -69.2771
     101 -69.4302     102 -69.3264     103 -68.4149     104 -68.7899     105 -69.4469
     106 -69.3995     107 -69.3857     108 -68.7612     109-102.0772     110-102.0904
     111-102.1096     112-102.1268     113-102.1060     114-102.0856     115-102.0765
     116-102.1193     117-102.1073     118-102.1234     119-102.1039     120-102.0817
     121-103.3061
```

Cu16, 4.0 Å away, lies 2.7 V from the far atoms' median, and its moment has gone from −0.50 to −0.04 μB, so it holds a carrier. So the alignment leaves out Br49, Br51 and Br91.

The point-charge model gives +0.069 eV for the images. Beyond 4.27 Å the 108 remaining far atoms' potentials differ from the model's by −0.099 V, with a scatter of 0.098 V. So E_corr = 0.069 − (+1)(−0.099) = +0.167 eV.

E_defect − E_perfect = −2106.1101 − (−2048.2926) = −57.818 eV.

With the second sampling of k the same atoms gave this.

```
   1 F= -.21065818E+04 E0= -.21065818E+04  d E =-.167139E-22  mag=     5.0000
```

There the difference is −2106.5818 − (−2048.7644) = −57.817 eV. The error bar is √(0.000² + 0.098² + 0.009²), which is rounded to 0.10 eV.

Against the pure elements, with E_F = 0, E_f = −57.818 + (0.167) − (−55.900) + (+1)(−0.148) = −1.90 ± 0.10 eV. It becomes −1.90 − (−3.15) = 1.26 eV when Br-rich and −1.90 − (−2.04) = 0.14 eV when Br-poor.

Another start ended at nearly the same energy, in 121 min of wall time on 16 CPU cores.

```
1 F= -.21061092E+04 E0= -.21061092E+04  d E =-.131884E-13  mag=     5.0000
```

##### Charge 0

VASP printed this energy after each step of the relaxation, in eV, and then these last iterations.

```
   1 F= -.21047136E+04 E0= -.21047091E+04  d E =-.912455E-02  mag=     5.5838
   1 F= -.21049213E+04 E0= -.21049213E+04  d E =-.210492E+04  mag=     5.6994
   1 F= -.21050766E+04 E0= -.21050766E+04  d E =-.665950E-14  mag=     5.9780
   1 F= -.21049617E+04 E0= -.21049617E+04  d E =-.149480E-04  mag=     2.0009
   1 F= -.21051076E+04 E0= -.21051076E+04  d E =-.217415E-05  mag=     6.0000
   1 F= -.21050996E+04 E0= -.21050996E+04  d E =-.166380E-07  mag=     5.9772
   1 F= -.21051234E+04 E0= -.21051234E+04  d E =-.210512E+04  mag=     6.0003
   2 F= -.21051352E+04 E0= -.21051352E+04  d E =-.210514E+04  mag=     5.9998
   3 F= -.21051394E+04 E0= -.21051394E+04  d E =-.210514E+04  mag=     6.0000
   4 F= -.21051412E+04 E0= -.21051412E+04  d E =-.210514E+04  mag=     5.9999
   5 F= -.21051452E+04 E0= -.21051452E+04  d E =-.210515E+04  mag=     6.0003
   6 F= -.21051427E+04 E0= -.21051427E+04  d E =-.210514E+04  mag=     6.0002
   7 F= -.21051467E+04 E0= -.21051467E+04  d E =-.210515E+04  mag=     5.9998
   8 F= -.21051444E+04 E0= -.21051444E+04  d E =-.210514E+04  mag=     6.0002
   9 F= -.21051470E+04 E0= -.21051470E+04  d E =-.210515E+04  mag=     6.0000
  10 F= -.21051463E+04 E0= -.21051463E+04  d E =-.210515E+04  mag=     6.0002
  11 F= -.21051450E+04 E0= -.21051450E+04  d E =-.210515E+04  mag=     6.0001
  12 F= -.21051437E+04 E0= -.21051437E+04  d E =-.210514E+04  mag=     6.0004
   1 F= -.21051441E+04 E0= -.21051441E+04  d E =-.572167E-07  mag=     6.0000

       N       E                     dE             d eps       ncg     rms          rms(c)
...
DAV:   6    -0.210514822776E+04   -0.40927E-02   -0.17429E-01  2955   0.339E+00    0.989E-01
DAV:   7    -0.210514736840E+04    0.85936E-03   -0.93463E-02  2805   0.226E+00    0.671E-01
DAV:   8    -0.210514511940E+04    0.22490E-02   -0.13833E-02  2580   0.848E-01    0.336E-01
DAV:   9    -0.210514407875E+04    0.10406E-02   -0.10539E-02  2595   0.477E-01    0.139E-01
DAV:  10    -0.210514425311E+04   -0.17436E-03   -0.26822E-03  2595   0.182E-01    0.128E-01
DAV:  11    -0.210514411751E+04    0.13560E-03   -0.63453E-04  1335   0.174E-01
   1 F= -.21051441E+04 E0= -.21051441E+04  d E =-.572167E-07  mag=     6.0000

  free  energy   TOTEN  =     -2105.14411751 eV
  energy  without entropy=    -2105.14411745  energy(sigma->0) =    -2105.14411748
```

It has 2 electrons more than the nominal charges would give. It started from PET-MAD's structure, with the bonds round one or two ions bent to hold the extra charge, slightly shaken. In 19 steps F fell by 0.43 eV, E0 ended at −2105.1441 eV, and the largest force ended at 0.076 eV/Å. The cell's moment is 6.00 μB, against 4.00 without the defect. The last 14 of those steps, a run of their own, and the second sampling of k took 37 min of wall time on 60 CPU cores.

Its atoms are B 1 to 12, Cu 13 to 24, Br 25 to 108 and Pb 109 to 121. These are the relaxed atoms nearest to the defect, and any others that moved far, with the moments that VASP found in their spheres.

| Atom | From the defect (Å) | Offset x, y, z (Å) | Moved (Å) | Moment (μB) |
|---|---|---|---|---|
| Pb121 (the defect's) | 0.00 | 0.00 0.00 0.00 |  | 0.00 |
| Br43 | 2.81 | −2.28 0.89 −1.39 | 0.40 | −0.06 |
| Br50 | 2.85 | −0.42 −2.33 −1.59 | 0.12 | 0.06 |
| Br85 | 2.86 | 2.33 0.89 −1.40 | 0.09 | −0.04 |
| Br40 | 3.33 | −2.17 0.04 2.53 | 0.28 | 0.00 |
| Br55 | 3.40 | −0.69 2.87 1.69 | 0.16 | 0.00 |
| Br82 | 3.48 | 2.44 0.00 2.49 | 0.20 | 0.00 |
| Br41 | 3.78 | 1.02 −3.28 1.58 | 0.08 | 0.00 |
| B4 | 3.87 | −1.72 1.85 2.93 | 0.14 | 0.00 |
| Cu16 | 4.12 | −0.73 −0.62 −4.00 | 1.20 | 0.04 |
| Br64 | 4.33 | 0.86 4.00 −1.41 | 0.09 | 0.00 |
| B10 | 4.37 | 2.69 1.86 2.89 | 0.07 | 0.00 |
| Cu17 | 4.46 | −1.93 2.79 −2.90 | 0.11 | −0.49 |
| Br51 | 4.58 | −0.28 1.70 −4.25 | 0.10 | −0.07 |
| Br49 | 4.92 | 1.46 −1.53 −4.44 | 0.31 | 0.09 |
| Cu22 | 4.92 | 3.70 −0.46 −3.21 | 0.41 | 0.15 |

VASP's levels round the last filled one were these, in eV.

```
 spin component 1
 k-point     1 :       0.2300   -0.0220    0.0000
  band No.  band energies     occupation
    467       0.0970      1.00000
    468       0.2303      1.00000
    469       0.2600      1.00000
    470       0.3717      1.00000
    471       0.5936      1.00000
    472       0.8172      1.00000
    473       1.4158      0.00000
    474       1.4643      0.00000
    475       3.0967      0.00000
    476       3.1350      0.00000
    477       3.2595      0.00000
    478       3.2982      0.00000
 spin component 2
 k-point     1 :       0.2300   -0.0220    0.0000
  band No.  band energies     occupation
    461      -0.0209      1.00000
    462       0.0357      1.00000
    463       0.0937      1.00000
    464       0.4203      1.00000
    465       0.6781      1.00000
    466       1.1841      1.00000
    467       1.3237      0.00000
    468       1.4056      0.00000
    469       1.4319      0.00000
    470       1.4798      0.00000
    471       1.5713      0.00000
    472       1.6218      0.00000
```

The mean potential at the atoms differs from the perfect cell's so that −0.170 eV is added to each, and the perfect cell's highest filled level, −0.194 eV, is taken away. The shares are from VASP's projections on the atoms.

| Spin | Band | Level (eV) | Filling | Atoms spanned | Largest shares |
|---|---|---|---|---|---|
| up | 467 | 0.12 | 1.00 | 8.6 | Cu16 31%, Cu22 9%, Br49 5% |
| up | 468 | 0.25 | 1.00 | 19.9 | Cu16 12%, Br99 7%, Br78 7% |
| up | 469 | 0.28 | 1.00 | 18.9 | Cu16 12%, Cu22 11%, Br36 6% |
| up | 470 | 0.40 | 1.00 | 5.4 | Cu16 38%, Cu22 15%, Br49 8% |
| up | 471 | 0.62 | 1.00 | 4.8 | Cu16 42%, Cu22 13%, Br49 8% |
| up | 472 | 0.84 | 1.00 | 6.6 | Cu22 30%, Cu16 20%, Br91 9% |
| up | 473 | 1.44 | 0.00 | 5.4 | Cu23 34%, Cu17 23%, Br105 6% |
| down | 463 | 0.12 | 1.00 | 3.1 | Cu16 54%, Cu22 12%, Br51 9% |
| down | 464 | 0.44 | 1.00 | 3.7 | Cu16 43%, Cu22 27%, Br49 10% |
| down | 465 | 0.70 | 1.00 | 2.6 | Cu16 61%, Br49 9%, Br51 9% |
| down | 466 | 1.21 | 1.00 | 3.8 | Cu22 49%, Cu18 8%, Cu14 7% |
| down | 467 | 1.35 | 0.00 | 5.1 | Cu15 39%, Cu19 17%, Br79 7% |

An extra carrier sits on Cu22, 4.9 Å away, so this state is a polaron at a distance from the defect, and a nearer ion might bind it more strongly.

E_defect − E_perfect = −2105.1441 − (−2048.2926) = −56.851 eV.

With the second sampling of k the same atoms gave this.

```
   1 F= -.21056234E+04 E0= -.21056234E+04  d E =-.575961E-06  mag=     6.0001
```

There the difference is −2105.6234 − (−2048.7644) = −56.859 eV. The error bar is √(0.007² + 0.007²), which is rounded to 0.01 eV.

Against the pure elements, with E_F = 0, E_f = −56.851 − (−55.900) = −0.95 ± 0.01 eV. It becomes −0.95 − (−3.15) = 2.20 eV when Br-rich and −0.95 − (−2.04) = 1.09 eV when Br-poor.

##### Charge −1

VASP printed this energy after each step of the relaxation, in eV, and then these last iterations.

```
   1 F= -.21030056E+04 E0= -.21029983E+04  d E =-.145830E-01  mag=     5.3994
   1 F= -.21032316E+04 E0= -.21032253E+04  d E =-.126573E-01  mag=     5.1235
   1 F= -.21034765E+04 E0= -.21034710E+04  d E =-.108350E-01  mag=     5.0000
   1 F= -.21034760E+04 E0= -.21034705E+04  d E =-.109806E-01  mag=     5.0000
   1 F= -.21034793E+04 E0= -.21034737E+04  d E =-.210348E+04  mag=     5.0468
   2 F= -.21035278E+04 E0= -.21035228E+04  d E =-.210353E+04  mag=     5.0010
   3 F= -.21035198E+04 E0= -.21035146E+04  d E =-.210352E+04  mag=     5.0000
   4 F= -.21035552E+04 E0= -.21035500E+04  d E =-.210356E+04  mag=     5.0000
   5 F= -.21030679E+04 E0= -.21030642E+04  d E =-.210307E+04  mag=     5.0000
   6 F= -.21035394E+04 E0= -.21035346E+04  d E =-.210354E+04  mag=     5.0000
   7 F= -.21035621E+04 E0= -.21035576E+04  d E =-.210356E+04  mag=     5.0000
   8 F= -.21034689E+04 E0= -.21034643E+04  d E =-.210347E+04  mag=     5.0000
   9 F= -.21035717E+04 E0= -.21035670E+04  d E =-.210357E+04  mag=     5.0000
  10 F= -.21035681E+04 E0= -.21035633E+04  d E =-.210357E+04  mag=     5.0000
  11 F= -.21035874E+04 E0= -.21035827E+04  d E =-.210359E+04  mag=     5.0000
  12 F= -.21035250E+04 E0= -.21035210E+04  d E =-.210353E+04  mag=     5.0000
  13 F= -.21035906E+04 E0= -.21035862E+04  d E =-.210359E+04  mag=     5.0000
  14 F= -.21035780E+04 E0= -.21035735E+04  d E =-.210358E+04  mag=     5.0000
  15 F= -.21035829E+04 E0= -.21035785E+04  d E =-.210358E+04  mag=     5.0000
  16 F= -.21035305E+04 E0= -.21035262E+04  d E =-.210353E+04  mag=     5.0000
  17 F= -.21035983E+04 E0= -.21035939E+04  d E =-.210360E+04  mag=     5.0000
  18 F= -.21036043E+04 E0= -.21035998E+04  d E =-.210360E+04  mag=     5.0000
  19 F= -.21035983E+04 E0= -.21035940E+04  d E =-.210360E+04  mag=     5.0000
  20 F= -.21036001E+04 E0= -.21035960E+04  d E =-.210360E+04  mag=     5.0000
  21 F= -.21035566E+04 E0= -.21035525E+04  d E =-.210356E+04  mag=     5.0000
  22 F= -.21036081E+04 E0= -.21036042E+04  d E =-.210361E+04  mag=     5.0000
  23 F= -.21036105E+04 E0= -.21036066E+04  d E =-.210361E+04  mag=     5.0001
  24 F= -.21035624E+04 E0= -.21035584E+04  d E =-.210356E+04  mag=     5.0001
  25 F= -.21036145E+04 E0= -.21036106E+04  d E =-.210361E+04  mag=     5.0010
  26 F= -.21036181E+04 E0= -.21036143E+04  d E =-.210362E+04  mag=     5.0006
  27 F= -.21036129E+04 E0= -.21036092E+04  d E =-.210361E+04  mag=     5.0017
  28 F= -.21036151E+04 E0= -.21036117E+04  d E =-.210362E+04  mag=     5.0167
  29 F= -.21036168E+04 E0= -.21036133E+04  d E =-.210362E+04  mag=     5.0329
  30 F= -.21036136E+04 E0= -.21036099E+04  d E =-.210361E+04  mag=     5.0278
  31 F= -.21036161E+04 E0= -.21036125E+04  d E =-.210362E+04  mag=     5.0042
  32 F= -.21036142E+04 E0= -.21036109E+04  d E =-.210361E+04  mag=     5.0174
   1 F= -.21036218E+04 E0= -.21036203E+04  d E =-.313084E-02  mag=     5.0240

       N       E                     dE             d eps       ncg     rms          rms(c)
DAV:   1    -0.210362275161E+04   -0.21036E+04   -0.10301E-02  1290   0.895E-01    0.105E+00
DAV:   2    -0.210362250558E+04    0.24603E-03   -0.61017E-03  1620   0.159E-01    0.964E-01
DAV:   3    -0.210362182051E+04    0.68506E-03   -0.53960E-04  1080   0.103E-01
   1 F= -.21036218E+04 E0= -.21036203E+04  d E =-.313084E-02  mag=     5.0240

  free  energy   TOTEN  =     -2103.62182051 eV
  energy  without entropy=    -2103.61868967  energy(sigma->0) =    -2103.62025509
```

It has 3 electrons more than the nominal charges would give. It started from PET-MAD's structure, with the bonds round one or two ions bent to hold the extra charge, slightly shaken. In 37 steps F fell by 0.62 eV, E0 ended at −2103.6203 eV, and the largest force ended at 0.136 eV/Å. The cell's moment is 5.00 μB, against 4.00 without the defect. The last 34 of those steps, a run of their own, and the second sampling of k took 134 min of wall time on 60 CPU cores.

Its atoms are B 1 to 12, Cu 13 to 24, Br 25 to 108 and Pb 109 to 121. These are the relaxed atoms nearest to the defect, and any others that moved far, with the moments that VASP found in their spheres.

| Atom | From the defect (Å) | Offset x, y, z (Å) | Moved (Å) | Moment (μB) |
|---|---|---|---|---|
| Pb121 (the defect's) | 0.00 | 0.00 0.00 0.00 |  | 0.00 |
| Br50 | 2.78 | −0.36 −2.22 −1.62 | 0.16 | 0.02 |
| Br43 | 2.79 | −2.33 0.90 −1.24 | 0.53 | −0.06 |
| Br85 | 2.84 | 2.35 0.89 −1.33 | 0.14 | −0.05 |
| Br40 | 3.39 | −2.16 0.07 2.61 | 0.36 | 0.00 |
| Br55 | 3.49 | −0.69 2.92 1.78 | 0.18 | 0.00 |
| Br82 | 3.56 | 2.48 0.00 2.55 | 0.22 | 0.00 |
| Br41 | 3.80 | 1.05 −3.29 1.59 | 0.12 | 0.00 |
| B4 | 3.94 | −1.71 1.88 3.02 | 0.21 | 0.00 |
| Cu16 | 3.95 | −0.61 −0.75 −3.83 | 1.11 | −0.01 |
| Br64 | 4.32 | 0.90 4.01 −1.34 | 0.13 | 0.00 |
| Cu17 | 4.39 | −1.95 2.76 −2.81 | 0.20 | −0.47 |
| Br51 | 4.41 | −0.28 1.61 −4.10 | 0.23 | −0.08 |
| B10 | 4.42 | 2.73 1.86 2.94 | 0.08 | 0.00 |
| Cu15 | 4.72 | 1.68 −3.33 −2.89 | 0.48 | 0.23 |
| Cu22 | 5.02 | 3.74 −0.53 −3.31 | 0.56 | 0.08 |
| Br49 | 5.02 | 1.61 −1.50 −4.51 | 0.43 | 0.02 |
| Br91 | 5.52 | −2.79 −1.55 −4.51 | 0.32 | 0.09 |
| Br79 | 7.12 | 3.15 −4.61 −4.42 | 0.43 | 0.14 |

VASP's levels round the last filled one were these, in eV.

```
 spin component 1
 k-point     1 :       0.2300   -0.0220    0.0000
  band No.  band energies     occupation
    467       0.6678      1.00000
    468       0.7270      1.00000
    469       0.9414      1.00000
    470       0.9600      1.00000
    471       1.1883      1.00000
    472       1.3383      1.00000
    473       1.8138      0.00000
    474       1.8722      0.00000
    475       2.9025      0.00000
    476       2.9389      0.00000
    477       3.1850      0.00000
    478       3.2082      0.00000
 spin component 2
 k-point     1 :       0.2300   -0.0220    0.0000
  band No.  band energies     occupation
    462       0.5753      1.00000
    463       0.6651      1.00000
    464       0.9823      1.00000
    465       1.1563      1.00000
    466       1.5010      1.00000
    467       1.7279      0.94535
    468       1.7732      0.05465
    469       1.8249      0.00000
    470       1.8605      0.00000
    471       1.9833      0.00000
    472       2.0145      0.00000
    473       2.1648      0.00000
```

The mean potential at the atoms differs from the perfect cell's so that −0.221 eV is added to each, and the perfect cell's highest filled level, −0.194 eV, is taken away. The shares are from VASP's projections on the atoms.

| Spin | Band | Level (eV) | Filling | Atoms spanned | Largest shares |
|---|---|---|---|---|---|
| up | 467 | 0.64 | 1.00 | 21.4 | Cu16 14%, Br36 6%, Br35 5% |
| up | 468 | 0.70 | 1.00 | 9.8 | Cu16 28%, Cu22 7%, Br91 5% |
| up | 469 | 0.91 | 1.00 | 4.7 | Cu22 35%, Cu16 27%, Br49 10% |
| up | 470 | 0.93 | 1.00 | 9.1 | Cu15 23%, Cu16 12%, Br79 12% |
| up | 472 | 1.31 | 1.00 | 5.7 | Cu22 31%, Cu16 25%, Br91 8% |
| up | 473 | 1.79 | 0.00 | 4 | Cu23 47%, Cu17 9%, Br105 8% |
| down | 462 | 0.55 | 1.00 | 5.5 | Cu16 34%, Cu22 20%, Cu15 11% |
| down | 463 | 0.64 | 1.00 | 4.8 | Cu16 39%, Cu22 20%, Br92 8% |
| down | 464 | 0.96 | 1.00 | 3.8 | Cu22 41%, Cu16 28%, Br49 11% |
| down | 467 | 1.70 | 0.95 | 4.7 | Cu15 42%, Cu19 17%, Br79 6% |
| down | 468 | 1.75 | 0.05 | 5.6 | Cu13 30%, Cu21 27%, Br65 5% |

An extra carrier sits on Cu15, 4.7 Å away, so this state is a polaron at a distance from the defect, and a nearer ion might bind it more strongly.

VASP's potentials at the atoms were these, in eV.

```
       1 -34.8292       2 -34.9924       3 -34.8441       4 -35.3643       5 -34.8921
       6 -34.9051       7 -34.8561       8 -35.0646       9 -34.8424      10 -35.1729
      11 -34.8896      12 -34.8858      13 -75.0030      14 -74.9940      15 -73.4467
      16 -72.5116      17 -74.9327      18 -74.9338      19 -74.5400      20 -75.0214
      21 -74.9096      22 -72.5912      23 -75.0220      24 -75.0778      25 -69.8465
      26 -69.6300      27 -69.5522      28 -68.8752      29 -68.4185      30 -69.5279
      31 -69.7483      32 -69.5687      33 -68.9124      34 -69.2352      35 -68.6282
      36 -68.6534      37 -68.5583      38 -69.2100      39 -70.0961      40 -70.1928
      41 -69.8219      42 -68.8802      43 -68.7686      44 -69.4859      45 -69.6777
      46 -69.5388      47 -68.8839      48 -69.2722      49 -68.3557      50 -68.8260
      51 -68.4622      52 -69.2315      53 -69.7147      54 -69.5672      55 -70.2101
      56 -68.8475      57 -68.6983      58 -69.5120      59 -69.7772      60 -69.5308
      61 -68.8751      62 -69.2527      63 -68.6852      64 -68.7331      65 -68.7017
      66 -69.2259      67 -69.8861      68 -69.6697      69 -69.5680      70 -68.8867
      71 -68.6229      72 -69.5345      73 -69.7438      74 -69.5489      75 -68.9253
      76 -69.2310      77 -68.5394      78 -68.5494      79 -68.4479      80 -69.1919
      81 -69.9593      82 -69.9820      83 -69.7133      84 -68.8943      85 -68.9065
      86 -69.5001      87 -69.6750      88 -69.5039      89 -68.8799      90 -69.2659
      91 -68.7471      92 -68.4972      93 -68.4860      94 -69.2244      95 -69.7035
      96 -69.5494      97 -69.8500      98 -68.8410      99 -68.6357     100 -69.5062
     101 -69.7723     102 -69.5336     103 -68.8790     104 -69.2506     105 -68.7184
     106 -68.6773     107 -68.6488     108 -69.2307     109-102.6054     110-102.5607
     111-102.6003     112-102.6101     113-102.5795     114-102.5894     115-102.6006
     116-102.5451     117-102.6003     118-102.5879     119-102.5711     120-102.5970
     121-102.3364
```

Cu16, 4.0 Å away, lies 3.2 V from the far atoms' median, and its moment has gone from −0.50 to −0.01 μB, so it holds a carrier. So the alignment leaves out Br49, Br51 and Br91. Cu22, 5.0 Å away, lies 3.1 V from the far atoms' median, and its moment has gone from −0.50 to 0.08 μB, so it holds a carrier. So the alignment leaves out Cu22, Br92 and Br93. Cu15, 4.7 Å away, lies 2.3 V from the far atoms' median. So the alignment leaves out Cu15, Br29 and Br79.

The point-charge model gives +0.069 eV for the images. Beyond 4.27 Å the 102 remaining far atoms' potentials differ from the model's by −0.163 V, with a scatter of 0.428 V. So E_corr = 0.069 − (−1)(−0.163) = −0.094 eV.

E_defect − E_perfect = −2103.6203 − (−2048.2926) = −55.328 eV.

With the second sampling of k the same atoms gave this.

```
   1 F= -.21041007E+04 E0= -.21040976E+04  d E =-.630936E-02  mag=     5.0000
```

There the difference is −2104.0975 − (−2048.7644) = −55.333 eV. The error bar is √(0.006² + 0.428² + 0.006²), which is rounded to 0.43 eV.

Against the pure elements, with E_F = 0, E_f = −55.328 + (−0.094) − (−55.900) + (−1)(−0.148) = 0.63 ± 0.43 eV. It becomes 0.63 − (−3.15) = 3.78 eV when Br-rich and 0.63 − (−2.04) = 2.66 eV when Br-poor.

##### Its transition levels

Its lowest states cross where E_F = (−1.90 − (−2.29))/1 = 0.39 eV, from +2 to +1 and E_F = (−0.95 − (−1.90))/1 = 0.95 eV, from +1 to 0.

#### The Pb-on-Cu antisite, on site Cu2

##### Charge +2, started with one Pb oxidised by two

VASP printed this energy after each step of the relaxation, in eV, and then these last iterations.

```
   1 F= -.20927323E+04 E0= -.20927261E+04  d E =-.122951E-01  mag=     3.5169
   1 F= -.20942783E+04 E0= -.20942694E+04  d E =-.176247E-01  mag=     3.3238
   1 F= -.20947561E+04 E0= -.20947458E+04  d E =-.204147E-01  mag=     2.2788
   1 F= -.20948227E+04 E0= -.20948133E+04  d E =-.188285E-01  mag=     3.7510
   1 F= -.20950895E+04 E0= -.20950778E+04  d E =-.233889E-01  mag=     2.6676
   1 F= -.20952699E+04 E0= -.20952596E+04  d E =-.206301E-01  mag=     1.6996
   1 F= -.20952508E+04 E0= -.20952410E+04  d E =-.196257E-01  mag=     1.7510
   1 F= -.20953108E+04 E0= -.20952994E+04  d E =-.228956E-01  mag=     2.6398
   1 F= -.20953119E+04 E0= -.20953018E+04  d E =-.203365E-01  mag=     1.6175
   1 F= -.20953226E+04 E0= -.20953125E+04  d E =-.202102E-01  mag=     1.6925
   1 F= -.20953228E+04 E0= -.20953108E+04  d E =-.239130E-01  mag=     3.0156
   1 F= -.20953241E+04 E0= -.20953144E+04  d E =-.194177E-01  mag=     4.0177
   1 F= -.20953358E+04 E0= -.20953261E+04  d E =-.195530E-01  mag=     4.0070
   1 F= -.20953321E+04 E0= -.20953217E+04  d E =-.208200E-01  mag=     3.4976
   1 F= -.20953366E+04 E0= -.20953268E+04  d E =-.196802E-01  mag=     3.9552
   1 F= -.20953377E+04 E0= -.20953280E+04  d E =-.195113E-01  mag=     3.8812

       N       E                     dE             d eps       ncg     rms          rms(c)
...
DAV:  13    -0.209533992292E+04   -0.14018E-02   -0.33673E-03  1950   0.177E-01    0.706E-01
DAV:  14    -0.209533815055E+04    0.17724E-02   -0.20013E-02  2670   0.221E-01    0.387E-01
DAV:  15    -0.209533772369E+04    0.42686E-03   -0.13626E-02  2610   0.232E-01    0.359E-01
DAV:  16    -0.209533745993E+04    0.26377E-03   -0.52545E-03  2385   0.145E-01    0.194E-01
DAV:  17    -0.209533777720E+04   -0.31727E-03   -0.51373E-03  1665   0.134E-01    0.294E-01
DAV:  18    -0.209533771348E+04    0.63716E-04   -0.18208E-03  1710   0.126E-01
   1 F= -.20953377E+04 E0= -.20953280E+04  d E =-.195113E-01  mag=     3.8812

  free  energy   TOTEN  =     -2095.33771348 eV
  energy  without entropy=    -2095.31820221  energy(sigma->0) =    -2095.32795785
```

It started from the atoms of charge 0, with that cation's neighbours drawn in. In 16 steps F fell by 2.61 eV, E0 ended at −2095.3280 eV, and the largest force ended at 0.033 eV/Å. The cell's moment is 3.94 μB, against 4.00 without the defect. The last 13 of those steps, a run of their own, and the second sampling of k took 127 min of wall time on 60 CPU cores.

Its atoms are B 1 to 12, Cu 13 to 23, Br 24 to 107 and Pb 108 to 120. These are the relaxed atoms nearest to the defect, and any others that moved far, with the moments that VASP found in their spheres.

| Atom | From the defect (Å) | Offset x, y, z (Å) | Moved (Å) | Moment (μB) |
|---|---|---|---|---|
| Pb108 (the defect's) | 0.00 | 0.00 0.00 0.00 | 0.76 | 0.03 |
| Br34 | 2.86 | 1.06 −1.83 −1.93 | 0.39 | 0.10 |
| Br36 | 2.87 | −1.13 1.66 −2.05 | 0.61 | 0.14 |
| Br35 | 2.88 | −0.51 −2.53 1.29 | 0.24 | 0.10 |
| Br70 | 2.90 | −2.48 0.84 1.24 | 0.28 | 0.09 |
| Br28 | 3.06 | 2.52 0.87 1.50 | 0.55 | 0.20 |
| Cu14 | 3.64 | 2.35 2.78 −0.04 | 0.35 | 0.50 |
| Cu20 | 3.66 | −2.47 2.69 −0.34 | 0.29 | 0.49 |
| Cu13 | 3.74 | 0.99 −3.59 −0.30 | 0.15 | 0.49 |
| Br49 | 3.94 | 0.47 3.73 1.18 | 0.14 | 0.00 |
| Br76 | 3.96 | −3.21 −1.63 −1.65 | 0.14 | 0.19 |
| Cu19 | 3.99 | 3.97 −0.36 −0.09 | 0.33 | 0.51 |
| Br78 | 4.16 | 3.53 1.45 −1.65 | 0.10 | 0.17 |
| Br77 | 4.65 | 3.80 −2.35 1.26 | 0.09 | 0.17 |

VASP's levels round the last filled one were these, in eV.

```
 spin component 1
 k-point     1 :       0.2300   -0.0220    0.0000
  band No.  band energies     occupation
    459      -0.3036      1.00000
    460      -0.2789      1.00000
    461      -0.2759      1.00000
    462      -0.2436      0.99998
    463      -0.2365      0.99985
    464      -0.2041      0.90759
    465      -0.1875      0.56184
    466       1.1195      0.00000
    467       1.1443      0.00000
    468       1.2097      0.00000
    469       1.2191      0.00000
    470       3.1781      0.00000
 spin component 2
 k-point     1 :       0.2300   -0.0220    0.0000
  band No.  band energies     occupation
    456      -0.2922      1.00000
    457      -0.2534      1.00000
    458      -0.2266      0.99824
    459      -0.2159      0.98456
    460      -0.2002      0.85351
    461      -0.1891      0.60587
    462      -0.1662      0.08856
    463       0.8312      0.00000
    464       0.9172      0.00000
    465       0.9374      0.00000
    466       1.0198      0.00000
    467       1.1532      0.00000
```

The mean potential at the atoms differs from the perfect cell's so that −0.031 eV is added to each, and the perfect cell's highest filled level, −0.194 eV, is taken away. The shares are from VASP's projections on the atoms.

| Spin | Band | Level (eV) | Filling | Atoms spanned | Largest shares |
|---|---|---|---|---|---|
| up | 464 | −0.04 | 0.91 | 16.6 | Cu23 10%, Br98 10%, Br106 10% |
| up | 465 | −0.02 | 0.56 | 14.6 | Cu17 14%, Br56 11%, Br64 10% |
| down | 461 | −0.03 | 0.61 | 37.5 | Br36 5%, Br55 5%, Pb108 4% |
| down | 462 | 0.00 | 0.09 | 39.5 | Br46 7%, Br88 6%, Br41 4% |
| down | 463 | 0.99 | 0.00 | 4.8 | Cu14 41%, Cu19 14%, Br78 9% |

The orbital that holds the hole, or part of it, spans 37.5 atoms and lies near the valence band's edge, so the hole has gone to the band. From this start the defect doesn't localise that carrier, so this isn't counted as a charge state of its own. The carrier is taken as free, which leaves out any weaker binding.

##### Charge +1

VASP printed this energy after each step of the relaxation, in eV, and then these last iterations.

```
   1 F= -.20910384E+04 E0= -.20910368E+04  d E =-.321537E-02  mag=     2.0004
   1 F= -.20936614E+04 E0= -.20936557E+04  d E =-.209366E+04  mag=     2.9512
   2 F= -.20948043E+04 E0= -.20947984E+04  d E =-.209480E+04  mag=     1.2864
   3 F= -.20953915E+04 E0= -.20953855E+04  d E =-.209539E+04  mag=     0.9890
   1 F= -.20952967E+04 E0= -.20952897E+04  d E =-.138823E-01  mag=     2.2323
   1 F= -.20954311E+04 E0= -.20954249E+04  d E =-.123868E-01  mag=     2.3824
   1 F= -.20954273E+04 E0= -.20954218E+04  d E =-.110157E-01  mag=     2.2465
   1 F= -.20954775E+04 E0= -.20954714E+04  d E =-.122347E-01  mag=     2.2206
   1 F= -.20954866E+04 E0= -.20954804E+04  d E =-.124453E-01  mag=     2.0952
   1 F= -.20954971E+04 E0= -.20954898E+04  d E =-.146273E-01  mag=     2.3333
   1 F= -.20954989E+04 E0= -.20954935E+04  d E =-.108122E-01  mag=     2.2685

       N       E                     dE             d eps       ncg     rms          rms(c)
...
DAV:  13    -0.209550380265E+04    0.62309E-02   -0.63267E-03  2696   0.332E-01    0.305E-01
DAV:  14    -0.209550098218E+04    0.28205E-02   -0.18505E-02  2912   0.411E-01    0.508E-01
DAV:  15    -0.209549946940E+04    0.15128E-02   -0.11692E-02  2568   0.301E-01    0.220E-01
DAV:  16    -0.209550017831E+04   -0.70891E-03   -0.24932E-03  2312   0.170E-01    0.333E-01
DAV:  17    -0.209549884462E+04    0.13337E-02   -0.29355E-03  1792   0.118E-01    0.180E-01
DAV:  18    -0.209549890935E+04   -0.64733E-04   -0.21730E-03  1656   0.147E-01
   1 F= -.20954989E+04 E0= -.20954935E+04  d E =-.108122E-01  mag=     2.2685

  free  energy   TOTEN  =     -2095.49890935 eV
  energy  without entropy=    -2095.48809719  energy(sigma->0) =    -2095.49350327
```

It started from the perfect crystal's positions, with the bonds round one or two ions bent to hold the extra charge, slightly shaken. In 11 steps F fell by 4.46 eV, E0 ended at −2095.4935 eV, and the largest force ended at 0.052 eV/Å. The cell's moment is 2.19 μB, against 4.00 without the defect. The relaxation and the second sampling of k took 392 min of wall time on 16 CPU cores.

Its atoms are B 1 to 12, Cu 13 to 23, Br 24 to 107 and Pb 108 to 120. These are the relaxed atoms nearest to the defect, and any others that moved far, with the moments that VASP found in their spheres.

| Atom | From the defect (Å) | Offset x, y, z (Å) | Moved (Å) | Moment (μB) |
|---|---|---|---|---|
| Pb108 (the defect's) | 0.00 | 0.00 0.00 0.00 | 0.07 | 0.00 |
| Br36 | 2.89 | −0.41 2.27 −1.75 | 0.56 | 0.07 |
| Br35 | 2.90 | 0.17 −2.37 1.66 | 0.50 | 0.07 |
| Br34 | 2.90 | 1.93 −1.46 −1.59 | 0.54 | 0.07 |
| Br70 | 2.95 | −2.19 1.28 1.49 | 0.56 | 0.07 |
| Br28 | 3.13 | 2.55 1.11 1.44 | 0.06 | −0.17 |
| Br76 | 3.21 | −2.62 −1.18 −1.42 | 0.18 | −0.17 |
| Cu20 | 3.68 | −1.92 3.14 −0.07 | 0.28 | 0.48 |
| Cu13 | 3.69 | 1.75 −3.25 0.03 | 0.25 | 0.49 |
| Cu14 | 4.00 | 2.57 3.07 0.01 | 0.04 | −0.51 |
| Cu18 | 4.12 | −2.66 −3.14 0.02 | 0.08 | −0.51 |
| Cu19 | 4.23 | −4.23 0.01 0.06 | 0.12 | −0.53 |
| Br49 | 4.52 | 0.93 4.20 1.38 | 0.11 | 0.00 |
| Br106 | 4.65 | −1.08 −4.30 −1.41 | 0.05 | −0.18 |

On the way, 8 of the magnetic ions' moments turned over, so this energy also has that change of spin order in it.

VASP's levels round the last filled one were these, in eV.

```
 spin component 1
 k-point     1 :       0.2300   -0.0220    0.0000
  band No.  band energies     occupation
    459      -0.1840      1.00000
    460      -0.1048      1.00000
    461      -0.0898      1.00000
    462      -0.0752      0.99991
    463      -0.0514      0.98002
    464      -0.0382      0.86811
    465      -0.0127      0.24729
    466       0.6720      0.00000
    467       0.7701      0.00000
    468       0.9634      0.00000
    469       1.1155      0.00000
    470       3.3159      0.00000
 spin component 2
 k-point     1 :       0.2300   -0.0220    0.0000
  band No.  band energies     occupation
    457      -0.1849      1.00000
    458      -0.1072      1.00000
    459      -0.0921      1.00000
    460      -0.0784      0.99996
    461      -0.0535      0.98615
    462      -0.0421      0.91856
    463       0.6032      0.00000
    464       0.7202      0.00000
    465       0.8704      0.00000
    466       0.9544      0.00000
    467       0.9651      0.00000
    468       1.0518      0.00000
```

The mean potential at the atoms differs from the perfect cell's so that −0.035 eV is added to each, and the perfect cell's highest filled level, −0.194 eV, is taken away. The shares are from VASP's projections on the atoms.

| Spin | Band | Level (eV) | Filling | Atoms spanned | Largest shares |
|---|---|---|---|---|---|
| up | 463 | 0.11 | 0.98 | 26.7 | Br60 8%, Br102 8%, Br27 6% |
| up | 464 | 0.12 | 0.87 | 29.3 | Br46 8%, Br88 8%, Br83 5% |
| up | 465 | 0.15 | 0.25 | 15.6 | Br92 9%, Br63 9%, Br90 9% |
| up | 466 | 0.83 | 0.00 | 3.1 | Cu19 54%, Br78 8%, Br28 8% |
| up | 467 | 0.93 | 0.00 | 4.9 | Cu14 35%, Cu18 25%, Br48 6% |
| down | 461 | 0.10 | 0.99 | 27.6 | Br60 7%, Br102 7%, Br27 7% |
| down | 462 | 0.12 | 0.92 | 31.3 | Br46 7%, Br88 7%, Br41 6% |
| down | 463 | 0.76 | 0.00 | 6.2 | Cu22 32%, Cu20 18%, Cu13 11% |
| down | 464 | 0.88 | 0.00 | 5.7 | Cu21 31%, Cu17 25%, Br90 6% |
| down | 465 | 1.03 | 0.00 | 6.3 | Cu20 29%, Cu13 24%, Br90 6% |

The orbital that holds the hole, or part of it, spans 15.6 atoms and lies near the valence band's edge, so the hole has gone to the band. From this start the defect doesn't localise that carrier, so this isn't counted as a charge state of its own. The carrier is taken as free, which leaves out any weaker binding.

##### Charge 0

VASP printed this energy after each step of the relaxation, in eV, and then these last iterations.

```
   1 F= -.20953764E+04 E0= -.20953764E+04  d E =-.359756E-14  mag=     3.0000
   1 F= -.20955020E+04 E0= -.20955020E+04  d E =-.209550E+04  mag=     3.0000
   2 F= -.20955263E+04 E0= -.20955263E+04  d E =-.209553E+04  mag=     3.0000
   3 F= -.20955494E+04 E0= -.20955494E+04  d E =-.209555E+04  mag=     3.0000
   4 F= -.20955563E+04 E0= -.20955563E+04  d E =-.209556E+04  mag=     3.0000
   5 F= -.20955572E+04 E0= -.20955572E+04  d E =-.209556E+04  mag=     3.0000
   6 F= -.20955672E+04 E0= -.20955672E+04  d E =-.209557E+04  mag=     3.0000
   7 F= -.20955674E+04 E0= -.20955674E+04  d E =-.209557E+04  mag=     3.0000
   8 F= -.20955813E+04 E0= -.20955813E+04  d E =-.209558E+04  mag=     3.0000
   9 F= -.20955760E+04 E0= -.20955760E+04  d E =-.209558E+04  mag=     3.0000
  10 F= -.20955886E+04 E0= -.20955886E+04  d E =-.209559E+04  mag=     3.0000
  11 F= -.20955546E+04 E0= -.20955546E+04  d E =-.209555E+04  mag=     3.0000
  12 F= -.20955921E+04 E0= -.20955921E+04  d E =-.209559E+04  mag=     3.0000
  13 F= -.20955967E+04 E0= -.20955967E+04  d E =-.209560E+04  mag=     3.0000
  14 F= -.20956022E+04 E0= -.20956022E+04  d E =-.209560E+04  mag=     3.0000
  15 F= -.20956056E+04 E0= -.20956056E+04  d E =-.209561E+04  mag=     3.0000
  16 F= -.20956221E+04 E0= -.20956221E+04  d E =-.209562E+04  mag=     3.0000
  17 F= -.20956333E+04 E0= -.20956333E+04  d E =-.209563E+04  mag=     3.0000
  18 F= -.20956411E+04 E0= -.20956411E+04  d E =-.209564E+04  mag=     3.0000
  19 F= -.20956464E+04 E0= -.20956464E+04  d E =-.209565E+04  mag=     3.0000
  20 F= -.20956181E+04 E0= -.20956181E+04  d E =-.209562E+04  mag=     3.0000
  21 F= -.20956443E+04 E0= -.20956443E+04  d E =-.209564E+04  mag=     3.0000
  22 F= -.20956485E+04 E0= -.20956485E+04  d E =-.209565E+04  mag=     3.0000
  23 F= -.20956497E+04 E0= -.20956497E+04  d E =-.209565E+04  mag=     3.0000
  24 F= -.20956512E+04 E0= -.20956512E+04  d E =-.209565E+04  mag=     3.0000
  25 F= -.20956450E+04 E0= -.20956450E+04  d E =-.209564E+04  mag=     3.0000
  26 F= -.20956519E+04 E0= -.20956519E+04  d E =-.209565E+04  mag=     3.0000
   1 F= -.20956519E+04 E0= -.20956519E+04  d E =-.175270E-19  mag=     3.0000

       N       E                     dE             d eps       ncg     rms          rms(c)
DAV:   1    -0.209565190645E+04   -0.20957E+04   -0.44065E-05  1056   0.109E-01    0.121E-02
DAV:   2    -0.209565191411E+04   -0.76554E-05   -0.10407E-04  1056   0.476E-02    0.702E-03
DAV:   3    -0.209565191870E+04   -0.45896E-05   -0.62950E-05  1008   0.201E-02    0.885E-03
DAV:   4    -0.209565192201E+04   -0.33103E-05   -0.29329E-05  1008   0.125E-02
   1 F= -.20956519E+04 E0= -.20956519E+04  d E =-.175270E-19  mag=     3.0000

  free  energy   TOTEN  =     -2095.65192201 eV
  energy  without entropy=    -2095.65192201  energy(sigma->0) =    -2095.65192201
```

At this charge every ion could keep its nominal one. It started from PET-MAD's structure, slightly shaken. In 28 steps F fell by 0.28 eV, E0 ended at −2095.6519 eV, and the largest force ended at 0.049 eV/Å. The cell's moment is 3.00 μB, against 4.00 without the defect. The relaxation and the second sampling of k took 297 min of wall time on 16 CPU cores.

Its atoms are B 1 to 12, Cu 13 to 23, Br 24 to 107 and Pb 108 to 120. These are the relaxed atoms nearest to the defect, and any others that moved far, with the moments that VASP found in their spheres.

| Atom | From the defect (Å) | Offset x, y, z (Å) | Moved (Å) | Moment (μB) |
|---|---|---|---|---|
| Pb108 (the defect's) | 0.00 | 0.00 0.00 0.00 | 0.86 | −0.01 |
| Br34 | 2.85 | 0.85 −1.89 −1.96 | 0.40 | 0.09 |
| Br36 | 2.89 | −1.26 1.58 −2.06 | 0.64 | 0.10 |
| Br35 | 2.89 | −0.68 −2.52 1.25 | 0.18 | 0.09 |
| Br70 | 2.93 | −2.53 0.81 1.22 | 0.25 | 0.07 |
| Br28 | 3.13 | 2.53 0.92 1.60 | 0.71 | 0.17 |
| Cu14 | 3.58 | 2.26 2.77 0.03 | 0.40 | 0.50 |
| Cu20 | 3.67 | −2.51 2.66 −0.34 | 0.25 | 0.50 |
| Cu13 | 3.74 | 0.80 −3.64 −0.32 | 0.19 | 0.51 |
| Cu19 | 3.91 | 3.89 −0.36 −0.03 | 0.38 | 0.51 |
| Br49 | 3.95 | 0.39 3.73 1.24 | 0.09 | 0.00 |
| Br78 | 4.00 | 3.37 1.42 −1.62 | 0.14 | 0.17 |
| Br76 | 4.16 | −3.43 −1.67 −1.66 | 0.03 | 0.20 |
| Br77 | 4.55 | 3.67 −2.36 1.28 | 0.04 | 0.18 |

These pairs are much closer than any of their kind in the perfect crystal: Pb–Cu at 3.58 Å.

VASP's levels round the last filled one were these, in eV.

```
 spin component 1
 k-point     1 :       0.2300   -0.0220    0.0000
  band No.  band energies     occupation
    460      -0.1945      1.00000
    461      -0.1803      1.00000
    462      -0.1664      1.00000
    463      -0.1464      1.00000
    464      -0.1339      1.00000
    465      -0.1198      1.00000
    466       1.0541      0.00000
    467       1.1642      0.00000
    468       1.1772      0.00000
    469       1.2671      0.00000
    470       3.2123      0.00000
    471       3.2441      0.00000
 spin component 2
 k-point     1 :       0.2300   -0.0220    0.0000
  band No.  band energies     occupation
    457      -0.2020      1.00000
    458      -0.1879      1.00000
    459      -0.1791      1.00000
    460      -0.1665      1.00000
    461      -0.1447      1.00000
    462      -0.1207      1.00000
    463       0.8517      0.00000
    464       0.9783      0.00000
    465       1.1133      0.00000
    466       1.2083      0.00000
    467       1.2341      0.00000
    468       1.3218      0.00000
```

The mean potential at the atoms differs from the perfect cell's so that −0.064 eV is added to each, and the perfect cell's highest filled level, −0.194 eV, is taken away. The shares are from VASP's projections on the atoms.

| Spin | Band | Level (eV) | Filling | Atoms spanned | Largest shares |
|---|---|---|---|---|---|
| up | 465 | 0.01 | 1.00 | 27.6 | Br46 10%, Br88 9%, Br41 5% |
| up | 466 | 1.18 | 0.00 | 3.2 | Cu15 52%, Br50 11%, Br42 10% |
| down | 462 | 0.01 | 1.00 | 21.8 | Br46 11%, Br88 11%, Br41 5% |
| down | 463 | 0.98 | 0.00 | 3.5 | Cu14 50%, Br78 9%, Br28 9% |

E_defect − E_perfect = −2095.6519 − (−2048.2926) = −47.359 eV.

With the second sampling of k the same atoms gave this.

```
   1 F= -.20960810E+04 E0= -.20960810E+04  d E =-.729530E-15  mag=     3.0002
```

There the difference is −2096.0810 − (−2048.7644) = −47.317 eV. The error bar is √(0.043² + 0.006²), which is rounded to 0.05 eV.

Against the pure elements, with E_F = 0, E_f = −47.359 + (−9.486) − (−55.900) = −0.95 ± 0.05 eV. It becomes −0.95 + (−1.42) − (−3.15) = 0.79 eV when Br-rich and −0.95 + (−0.30) − (−2.04) = 0.79 eV when Br-poor.

##### Charge −1

VASP printed this energy after each step of the relaxation, in eV, and then these last iterations.

```
   1 F= -.20921847E+04 E0= -.20921797E+04  d E =-.100803E-01  mag=     2.0762
   1 F= -.20940120E+04 E0= -.20940060E+04  d E =-.121113E-01  mag=     2.1322
   1 F= -.20942520E+04 E0= -.20942488E+04  d E =-.636437E-02  mag=     4.0006
   1 F= -.20943253E+04 E0= -.20943248E+04  d E =-.107228E-02  mag=     4.0000
   1 F= -.20943439E+04 E0= -.20943439E+04  d E =-.366857E-04  mag=     3.9985

       N       E                     dE             d eps       ncg     rms          rms(c)
...
DAV:  13    -0.209435079113E+04    0.15026E-01   -0.18180E-02  2808   0.155E+00    0.330E-01
DAV:  14    -0.209435090798E+04   -0.11685E-03   -0.26035E-02  2624   0.431E-01    0.450E-01
DAV:  15    -0.209434847802E+04    0.24300E-02   -0.57953E-03  2120   0.546E-01    0.277E-01
DAV:  16    -0.209434270034E+04    0.57777E-02   -0.12221E-02  2640   0.126E+00    0.339E-01
DAV:  17    -0.209434374601E+04   -0.10457E-02   -0.15924E-02  2480   0.354E-01    0.287E-01
DAV:  18    -0.209434388133E+04   -0.13532E-03   -0.17611E-03  1880   0.188E-01
   1 F= -.20943439E+04 E0= -.20943439E+04  d E =-.366857E-04  mag=     3.9985

  free  energy   TOTEN  =     -2094.34388133 eV
  energy  without entropy=    -2094.34384465  energy(sigma->0) =    -2094.34386299
```

It started from the perfect crystal's positions, with the bonds round one or two ions bent to hold the extra charge, slightly shaken. In 5 steps F fell by 2.16 eV, E0 ended at −2094.3439 eV, and the largest force ended at 0.098 eV/Å. The cell's moment is 4.00 μB, against 4.00 without the defect. The relaxation and the second sampling of k took 391 min of wall time on 16 CPU cores.

Its atoms are B 1 to 12, Cu 13 to 23, Br 24 to 107 and Pb 108 to 120. These are the relaxed atoms nearest to the defect, and any others that moved far, with the moments that VASP found in their spheres.

| Atom | From the defect (Å) | Offset x, y, z (Å) | Moved (Å) | Moment (μB) |
|---|---|---|---|---|
| Pb108 (the defect's) | 0.00 | 0.00 0.00 0.00 | 0.03 | 0.00 |
| Br35 | 2.89 | 0.18 −2.33 1.70 | 0.47 | 0.09 |
| Br36 | 2.89 | −0.19 2.33 −1.70 | 0.52 | 0.08 |
| Br34 | 2.89 | 1.95 −1.45 −1.58 | 0.49 | 0.08 |
| Br70 | 2.91 | −2.07 1.34 1.55 | 0.53 | 0.07 |
| Br28 | 3.10 | 2.52 1.06 1.46 | 0.16 | 0.13 |
| Br76 | 3.14 | −2.57 −1.15 −1.39 | 0.17 | 0.13 |
| Cu20 | 3.64 | −1.76 3.18 −0.03 | 0.21 | 0.50 |
| Cu13 | 3.69 | 1.73 −3.26 0.04 | 0.20 | 0.51 |
| Cu14 | 4.05 | 2.66 3.05 0.02 | 0.01 | 0.40 |
| Cu18 | 4.14 | −2.64 −3.18 0.03 | 0.07 | 0.40 |
| Cu19 | 4.26 | −4.26 0.03 0.03 | 0.06 | 0.44 |
| Br49 | 4.59 | 1.02 4.24 1.43 | 0.07 | −0.02 |
| Br106 | 4.60 | −0.98 −4.28 −1.39 | 0.08 | 0.15 |

On the way, 1 of the magnetic ions' moments turned over, so this energy also has that change of spin order in it.

VASP's levels round the last filled one were these, in eV.

```
 spin component 1
 k-point     1 :       0.2300   -0.0220    0.0000
  band No.  band energies     occupation
    461       0.0796      1.00000
    462       0.2132      1.00000
    463       0.2657      1.00000
    464       0.3414      1.00000
    465       0.5019      1.00000
    466       0.6669      1.00000
    467       1.6053      0.00000
    468       1.7385      0.00000
    469       1.7564      0.00000
    470       2.9459      0.00000
    471       2.9695      0.00000
    472       3.2276      0.00000
 spin component 2
 k-point     1 :       0.2300   -0.0220    0.0000
  band No.  band energies     occupation
    457      -0.1250      1.00000
    458      -0.0167      1.00000
    459       0.1850      1.00000
    460       0.2369      1.00000
    461       0.5675      1.00000
    462       1.4188      0.99964
    463       1.5146      0.00036
    464       1.5381      0.00000
    465       1.5880      0.00000
    466       1.6717      0.00000
    467       1.7511      0.00000
    468       1.7892      0.00000
```

The mean potential at the atoms differs from the perfect cell's so that −0.118 eV is added to each, and the perfect cell's highest filled level, −0.194 eV, is taken away. The shares are from VASP's projections on the atoms.

| Spin | Band | Level (eV) | Filling | Atoms spanned | Largest shares |
|---|---|---|---|---|---|
| up | 461 | 0.16 | 1.00 | 9.6 | Cu20 16%, Br90 15%, Br91 14% |
| up | 462 | 0.29 | 1.00 | 12.3 | Br77 11%, Br98 11%, Br106 11% |
| up | 463 | 0.34 | 1.00 | 12.5 | Br64 13%, Br56 13%, Cu17 12% |
| up | 464 | 0.42 | 1.00 | 16.2 | Cu14 12%, Cu18 8%, Br78 7% |
| up | 465 | 0.58 | 1.00 | 8.1 | Pb108 19%, Br36 17%, Br35 15% |
| up | 466 | 0.74 | 1.00 | 16.6 | Cu16 8%, Cu14 8%, Br42 7% |
| up | 467 | 1.68 | 0.00 | 3.7 | Cu22 47%, Cu21 16%, Br92 9% |
| down | 459 | 0.26 | 1.00 | 6.7 | Cu15 21%, Br48 17%, Br50 16% |
| down | 460 | 0.31 | 1.00 | 10.2 | Cu21 15%, Br91 15%, Br90 14% |
| down | 461 | 0.64 | 1.00 | 8 | Pb108 19%, Br36 17%, Br35 16% |
| down | 462 | 1.50 | 1.00 | 8.8 | Cu14 19%, Cu18 18%, Cu16 13% |
| down | 463 | 1.59 | 0.00 | 6.8 | Cu19 32%, Cu14 12%, Cu23 10% |

The orbital that holds the electron, or part of it, spans 8.8 atoms and lies near the conduction band's edge, so the electron has gone to the band. From this start the defect doesn't localise that carrier, so this isn't counted as a charge state of its own. The carrier is taken as free, which leaves out any weaker binding.

##### Its transition levels

Only charge 0 counts as a state of its own, so no level is found.

#### The Pb-on-B antisite, on site B3

##### Charge +1

VASP printed this energy after each step of the relaxation, in eV, and then these last iterations.

```
   1 F= -.20670060E+04 E0= -.20670060E+04  d E =-.139239E-11  mag=     3.9996
   1 F= -.20859262E+04 E0= -.20859262E+04  d E =-.208593E+04  mag=     4.0000
   2 F= -.20921567E+04 E0= -.20921567E+04  d E =-.209216E+04  mag=     3.9996
   3 F= -.20945176E+04 E0= -.20945176E+04  d E =-.209452E+04  mag=     4.0003
   4 F= -.20956698E+04 E0= -.20956698E+04  d E =-.209567E+04  mag=     4.0000
   5 F= -.20961722E+04 E0= -.20961722E+04  d E =-.209617E+04  mag=     3.9998
   6 F= -.20963540E+04 E0= -.20963540E+04  d E =-.209635E+04  mag=     3.9999
   7 F= -.20964559E+04 E0= -.20964559E+04  d E =-.209646E+04  mag=     3.9998
   8 F= -.20965478E+04 E0= -.20965478E+04  d E =-.209655E+04  mag=     3.9999
   9 F= -.20966059E+04 E0= -.20966059E+04  d E =-.209661E+04  mag=     4.0003
  10 F= -.20966719E+04 E0= -.20966719E+04  d E =-.209667E+04  mag=     4.0001
  11 F= -.20967611E+04 E0= -.20967611E+04  d E =-.209676E+04  mag=     4.0000
  12 F= -.20968469E+04 E0= -.20968469E+04  d E =-.209685E+04  mag=     4.0000
  13 F= -.20968641E+04 E0= -.20968641E+04  d E =-.209686E+04  mag=     4.0000
  14 F= -.20969661E+04 E0= -.20969661E+04  d E =-.209697E+04  mag=     4.0001
  15 F= -.20969954E+04 E0= -.20969954E+04  d E =-.209700E+04  mag=     4.0001
  16 F= -.20970234E+04 E0= -.20970234E+04  d E =-.209702E+04  mag=     3.9999
  17 F= -.20970463E+04 E0= -.20970463E+04  d E =-.209705E+04  mag=     4.0001
  18 F= -.20970686E+04 E0= -.20970686E+04  d E =-.209707E+04  mag=     4.0000
  19 F= -.20970854E+04 E0= -.20970854E+04  d E =-.209709E+04  mag=     4.0000
  20 F= -.20970969E+04 E0= -.20970969E+04  d E =-.209710E+04  mag=     4.0000
  21 F= -.20971033E+04 E0= -.20971033E+04  d E =-.209710E+04  mag=     4.0000
  22 F= -.20971077E+04 E0= -.20971077E+04  d E =-.209711E+04  mag=     4.0000
  23 F= -.20971117E+04 E0= -.20971117E+04  d E =-.209711E+04  mag=     4.0000
  24 F= -.20971134E+04 E0= -.20971134E+04  d E =-.209711E+04  mag=     4.0000
  25 F= -.20971137E+04 E0= -.20971137E+04  d E =-.209711E+04  mag=     4.0000
  26 F= -.20971163E+04 E0= -.20971163E+04  d E =-.209712E+04  mag=     4.0000
  27 F= -.20971152E+04 E0= -.20971152E+04  d E =-.209712E+04  mag=     4.0000
  28 F= -.20971178E+04 E0= -.20971178E+04  d E =-.209712E+04  mag=     4.0000
  29 F= -.20971136E+04 E0= -.20971136E+04  d E =-.209711E+04  mag=     4.0000
  30 F= -.20971192E+04 E0= -.20971192E+04  d E =-.209712E+04  mag=     4.0000
   1 F= -.20971182E+04 E0= -.20971182E+04  d E =-.618702E-13  mag=     4.0000

       N       E                     dE             d eps       ncg     rms          rms(c)
...
DAV:   5    -0.209711981431E+04   -0.13290E-01   -0.16656E-01  2616   0.121E+00    0.972E-01
DAV:   6    -0.209712174246E+04   -0.19282E-02   -0.20148E-02  2760   0.533E-01    0.510E-01
DAV:   7    -0.209711880484E+04    0.29376E-02   -0.62844E-03  2424   0.240E-01    0.431E-01
DAV:   8    -0.209711818468E+04    0.62016E-03   -0.88491E-03  2656   0.231E-01    0.118E-01
DAV:   9    -0.209711823272E+04   -0.48043E-04   -0.25300E-03  2032   0.134E-01    0.886E-02
DAV:  10    -0.209711817841E+04    0.54312E-04   -0.25688E-04  1040   0.429E-02
   1 F= -.20971182E+04 E0= -.20971182E+04  d E =-.618702E-13  mag=     4.0000

  free  energy   TOTEN  =     -2097.11817841 eV
  energy  without entropy=    -2097.11817841  energy(sigma->0) =    -2097.11817841
```

It has 2 holes more than the nominal charges would give. It started from the perfect crystal's positions, with the bonds round one or two ions bent to hold the extra charge, slightly shaken. In 32 steps F fell by 30.11 eV, E0 ended at −2097.1182 eV, and the largest force ended at 0.045 eV/Å. The cell's moment is 4.00 μB, against 4.00 without the defect. The relaxation and the second sampling of k took 394 min of wall time on 16 CPU cores.

Its atoms are B 1 to 11, Cu 12 to 23, Br 24 to 107 and Pb 108 to 120. These are the relaxed atoms nearest to the defect, and any others that moved far, with the moments that VASP found in their spheres.

| Atom | From the defect (Å) | Offset x, y, z (Å) | Moved (Å) | Moment (μB) |
|---|---|---|---|---|
| Pb108 (the defect's) | 0.00 | 0.00 0.00 0.00 | 0.84 | 0.00 |
| Br57 | 2.55 | 1.38 1.68 1.34 | 0.91 | 0.00 |
| Br44 | 2.58 | 1.26 −1.54 −1.64 | 0.58 | −0.01 |
| Br59 | 2.59 | −0.98 −1.66 1.73 | 0.37 | 0.01 |
| Br60 | 2.73 | −1.15 1.69 −1.81 | 0.58 | 0.00 |
| Br99 | 3.80 | −3.49 1.11 1.02 | 0.07 | 0.00 |
| Br86 | 3.85 | −3.40 −1.34 −1.21 | 0.11 | 0.00 |
| B8 | 4.09 | −4.01 −0.63 0.46 | 0.09 | 0.00 |
| Br101 | 4.10 | 3.40 −1.69 1.55 | 0.21 | 0.00 |
| Br102 | 4.16 | 2.94 1.81 −2.32 | 0.14 | 0.00 |
| Pb113 | 4.36 | 0.90 0.94 −4.16 | 0.29 | 0.00 |
| Br31 | 4.81 | −1.10 4.49 1.32 | 0.21 | 0.01 |
| Br64 | 4.85 | 1.23 −0.41 4.67 | 0.08 | 0.17 |
| Br46 | 5.00 | −1.22 −4.23 −2.37 | 0.14 | 0.00 |
| Br73 | 5.93 | 3.53 4.52 1.50 | 0.36 | 0.01 |

VASP's levels round the last filled one were these, in eV.

```
 spin component 1
 k-point     1 :       0.2300   -0.0220    0.0000
  band No.  band energies     occupation
    464      -0.2032      1.00000
    465      -0.1911      1.00000
    466      -0.1696      1.00000
    467      -0.1423      1.00000
    468       0.0163      1.00000
    469       0.0470      1.00000
    470       0.5392      0.00000
    471       1.3093      0.00000
    472       1.3500      0.00000
    473       1.4047      0.00000
    474       1.4419      0.00000
    475       3.0580      0.00000
 spin component 2
 k-point     1 :       0.2300   -0.0220    0.0000
  band No.  band energies     occupation
    460      -0.2443      1.00000
    461      -0.2292      1.00000
    462      -0.1985      1.00000
    463      -0.1904      1.00000
    464      -0.1583      1.00000
    465      -0.1231      1.00000
    466       0.5620      0.00000
    467       1.2100      0.00000
    468       1.2385      0.00000
    469       1.2443      0.00000
    470       1.2677      0.00000
    471       1.4137      0.00000
```

The mean potential at the atoms differs from the perfect cell's so that −0.079 eV is added to each, and the perfect cell's highest filled level, −0.194 eV, is taken away. The shares are from VASP's projections on the atoms.

| Spin | Band | Level (eV) | Filling | Atoms spanned | Largest shares |
|---|---|---|---|---|---|
| up | 468 | 0.13 | 1.00 | 15.4 | Br76 9%, Br77 9%, Br78 9% |
| up | 469 | 0.16 | 1.00 | 15.5 | Br35 9%, Br34 9%, Br36 9% |
| up | 470 | 0.65 | 0.00 | 6.3 | Pb108 24%, Br59 18%, Br57 16% |
| down | 465 | −0.01 | 1.00 | 10.2 | Br84 12%, Br92 12%, Br90 11% |
| down | 466 | 0.68 | 0.00 | 6.3 | Pb108 24%, Br59 19%, Br57 15% |

VASP's potentials at the atoms were these, in eV.

```
       1 -34.7275       2 -34.7080       3 -34.7204       4 -34.8009       5 -34.7335
       6 -34.7259       7 -34.7179       8 -35.0606       9 -34.7381      10 -34.8215
      11 -34.7503      12 -75.7951      13 -75.7544      14 -75.7692      15 -75.7662
      16 -75.7809      17 -75.7946      18 -75.8082      19 -75.7819      20 -75.7535
      21 -75.7374      22 -75.7434      23 -75.8275      24 -69.5367      25 -69.3732
      26 -69.4453      27 -68.6299      28 -69.2654      29 -69.4395      30 -69.5275
      31 -69.5322      32 -68.6274      33 -68.9254      34 -69.2593      35 -69.2343
      36 -69.2570      37 -69.0198      38 -69.5597      39 -69.3787      40 -69.4263
      41 -68.7295      42 -69.3038      43 -69.3947      44 -69.7041      45 -69.4456
      46 -68.6380      47 -69.0000      48 -69.2433      49 -69.2444      50 -69.3345
      51 -69.1153      52 -69.5375      53 -69.3953      54 -69.4427      55 -68.5902
      56 -69.2733      57 -69.4969      58 -69.6290      59 -69.6121      60 -69.8759
      61 -69.0598      62 -69.3495      63 -69.2509      64 -69.3106      65 -68.9412
      66 -69.5545      67 -69.3848      68 -69.4333      69 -68.5941      70 -69.2346
      71 -69.4620      72 -69.5306      73 -69.5621      74 -68.5942      75 -68.9264
      76 -69.2715      77 -69.2581      78 -69.2667      79 -68.9961      80 -69.5719
      81 -69.3869      82 -69.4166      83 -68.7085      84 -69.2697      85 -69.3949
      86 -69.8457      87 -69.4366      88 -68.7709      89 -68.9799      90 -69.2149
      91 -69.2215      92 -69.2843      93 -69.5140      94 -69.5798      95 -69.4038
      96 -69.4537      97 -68.5800      98 -69.2867      99 -69.7796     100 -69.6784
     101 -69.7130     102 -68.8335     103 -69.0996     104 -69.2394     105 -69.3221
     106 -69.3238     107 -68.9944     108-103.3834     109-102.2874     110-102.2757
     111-102.3719     112-102.4196     113-102.6792     114-102.2803     115-102.2868
     116-102.2702     117-102.3555     118-102.5262     119-102.7421     120-102.2978
```

The point-charge model gives +0.069 eV for the images. Beyond 4.27 Å the 110 far atoms' potentials differ from the model's by −0.042 V, with a scatter of 0.177 V. So E_corr = 0.069 − (+1)(−0.042) = +0.111 eV.

E_defect − E_perfect = −2097.1182 − (−2048.2926) = −48.826 eV.

With the second sampling of k the same atoms gave this.

```
   1 F= -.20975947E+04 E0= -.20975947E+04  d E =-.795076E-23  mag=     4.0000
```

There the difference is −2097.5947 − (−2048.7644) = −48.830 eV. The error bar is √(0.005² + 0.177² + 0.003²), which is rounded to 0.18 eV.

Against the pure elements, with E_F = 0, E_f = −48.826 + (0.111) + (−7.321) − (−55.900) + (+1)(−0.148) = −0.28 ± 0.18 eV. It becomes −0.28 + (−2.21) − (−3.15) = 0.66 eV when Br-rich and −0.28 + (−0.53) − (−2.04) = 1.22 eV when Br-poor.

Another start, started with one Pb oxidised by two, ended at nearly the same energy, in 239 min of wall time on 16 CPU cores.

```
1 F= -.20971106E+04 E0= -.20971106E+04  d E =-.442535E-19  mag=     4.0004
```

##### Charge 0

VASP printed this energy after each step of the relaxation, in eV, and then these last iterations.

```
   1 F= -.20958648E+04 E0= -.20958617E+04  d E =-.634838E-02  mag=     4.9998
   1 F= -.20965130E+04 E0= -.20965130E+04  d E =-.209651E+04  mag=     5.0016
   2 F= -.20966357E+04 E0= -.20966357E+04  d E =-.209664E+04  mag=     4.9984
   3 F= -.20967066E+04 E0= -.20967066E+04  d E =-.209671E+04  mag=     4.9982
   4 F= -.20967550E+04 E0= -.20967550E+04  d E =-.209675E+04  mag=     4.9980
   5 F= -.20967763E+04 E0= -.20967763E+04  d E =-.209678E+04  mag=     4.9997
   6 F= -.20967855E+04 E0= -.20967855E+04  d E =-.209679E+04  mag=     5.0002
   7 F= -.20967921E+04 E0= -.20967921E+04  d E =-.209679E+04  mag=     5.0007
   8 F= -.20967892E+04 E0= -.20967892E+04  d E =-.209679E+04  mag=     5.0002
   9 F= -.20967994E+04 E0= -.20967994E+04  d E =-.209680E+04  mag=     5.0000
  10 F= -.20967851E+04 E0= -.20967851E+04  d E =-.209679E+04  mag=     4.9992
  11 F= -.20968016E+04 E0= -.20968016E+04  d E =-.209680E+04  mag=     5.0004
  12 F= -.20967807E+04 E0= -.20967807E+04  d E =-.209678E+04  mag=     5.0005
  13 F= -.20968041E+04 E0= -.20968041E+04  d E =-.209680E+04  mag=     5.0007
  14 F= -.20968042E+04 E0= -.20968042E+04  d E =-.209680E+04  mag=     4.9987
  15 F= -.20968028E+04 E0= -.20968028E+04  d E =-.209680E+04  mag=     5.0004
  16 F= -.20967997E+04 E0= -.20967997E+04  d E =-.209680E+04  mag=     4.9994
   1 F= -.20967998E+04 E0= -.20967998E+04  d E =-.103160E-19  mag=     5.0000

       N       E                     dE             d eps       ncg     rms          rms(c)
DAV:   1    -0.209679976001E+04   -0.20968E+04   -0.68590E-04  1320   0.154E-01    0.304E-02
DAV:   2    -0.209679983138E+04   -0.71369E-04   -0.87171E-04  1424   0.614E-02    0.300E-02
DAV:   3    -0.209679982606E+04    0.53197E-05   -0.10705E-04  1040   0.256E-02    0.288E-02
DAV:   4    -0.209679983271E+04   -0.66511E-05   -0.40047E-05  1040   0.152E-02
   1 F= -.20967998E+04 E0= -.20967998E+04  d E =-.103160E-19  mag=     5.0000

  free  energy   TOTEN  =     -2096.79983271 eV
  energy  without entropy=    -2096.79983271  energy(sigma->0) =    -2096.79983271
```

It has 1 hole more than the nominal charges would give. It started from PET-MAD's structure, with the bonds round one or two ions bent to hold the extra charge, slightly shaken. In 18 steps F fell by 0.93 eV, E0 ended at −2096.7998 eV, and the largest force ended at 0.055 eV/Å. The cell's moment is 5.00 μB, against 4.00 without the defect. The relaxation and the second sampling of k took 223 min of wall time on 16 CPU cores.

Its atoms are B 1 to 11, Cu 12 to 23, Br 24 to 107 and Pb 108 to 120. These are the relaxed atoms nearest to the defect, and any others that moved far, with the moments that VASP found in their spheres.

| Atom | From the defect (Å) | Offset x, y, z (Å) | Moved (Å) | Moment (μB) |
|---|---|---|---|---|
| Pb108 (the defect's) | 0.00 | 0.00 0.00 0.00 | 1.12 | 0.15 |
| Br57 | 2.65 | 1.77 1.47 1.31 | 0.88 | 0.17 |
| Br59 | 2.69 | −0.59 −2.04 1.66 | 0.45 | 0.19 |
| Br44 | 2.71 | 1.47 −1.35 −1.84 | 0.44 | 0.09 |
| Br60 | 3.06 | −0.93 1.81 −2.29 | 0.16 | 0.08 |
| Br99 | 3.40 | −3.15 0.92 0.89 | 0.14 | 0.02 |
| Br86 | 3.62 | −3.00 −1.45 −1.41 | 0.05 | 0.00 |
| B8 | 3.76 | −3.65 −0.82 0.28 | 0.15 | 0.00 |
| Pb113 | 4.34 | 1.25 0.82 −4.07 | 0.24 | 0.00 |
| Br101 | 4.42 | 3.76 −1.91 1.32 | 0.29 | 0.00 |
| Br31 | 4.48 | −0.70 4.27 1.15 | 0.17 | 0.01 |
| Br102 | 4.54 | 3.35 1.87 −2.43 | 0.12 | 0.00 |
| Br64 | 4.88 | 1.72 −0.57 4.53 | 0.02 | 0.18 |
| Br46 | 5.04 | −0.75 −4.35 −2.44 | 0.09 | 0.00 |

VASP's levels round the last filled one were these, in eV.

```
 spin component 1
 k-point     1 :       0.2300   -0.0220    0.0000
  band No.  band energies     occupation
    465      -0.1837      1.00000
    466      -0.1610      1.00000
    467      -0.1366      1.00000
    468      -0.1162      1.00000
    469      -0.0873      1.00000
    470       0.1440      1.00000
    471       1.1844      0.00000
    472       1.1945      0.00000
    473       1.2778      0.00000
    474       1.2859      0.00000
    475       3.1751      0.00000
    476       3.2253      0.00000
 spin component 2
 k-point     1 :       0.2300   -0.0220    0.0000
  band No.  band energies     occupation
    460      -0.2549      1.00000
    461      -0.2168      1.00000
    462      -0.1911      1.00000
    463      -0.1747      1.00000
    464      -0.1557      1.00000
    465      -0.1300      1.00000
    466       0.6324      0.00000
    467       1.0819      0.00000
    468       1.1002      0.00000
    469       1.1147      0.00000
    470       1.1438      0.00000
    471       1.2799      0.00000
```

The mean potential at the atoms differs from the perfect cell's so that −0.079 eV is added to each, and the perfect cell's highest filled level, −0.194 eV, is taken away. The shares are from VASP's projections on the atoms.

| Spin | Band | Level (eV) | Filling | Atoms spanned | Largest shares |
|---|---|---|---|---|---|
| up | 470 | 0.26 | 1.00 | 7.9 | Pb108 20%, Br59 17%, Br57 16% |
| up | 471 | 1.30 | 0.00 | 6.6 | Cu21 26%, Cu22 24%, Br84 8% |
| down | 465 | −0.02 | 1.00 | 20.3 | Br46 12%, Br88 10%, Br69 7% |
| down | 466 | 0.75 | 0.00 | 6.2 | Pb108 23%, Br59 22%, Br57 18% |

E_defect − E_perfect = −2096.7998 − (−2048.2926) = −48.507 eV.

With the second sampling of k the same atoms gave this.

```
   1 F= -.20969753E+04 E0= -.20969753E+04  d E =-.156145E-14  mag=     5.0000
```

There the difference is −2096.9753 − (−2048.7644) = −48.211 eV. The error bar is √(0.296² + 0.010²), which is rounded to 0.30 eV.

Against the pure elements, with E_F = 0, E_f = −48.507 + (−7.321) − (−55.900) = 0.07 ± 0.30 eV. It becomes 0.07 + (−2.21) − (−3.15) = 1.02 eV when Br-rich and 0.07 + (−0.53) − (−2.04) = 1.57 eV when Br-poor.

##### Charge −1

VASP printed this energy after each step of the relaxation, in eV, and then these last iterations.

```
   1 F= -.20752471E+04 E0= -.20752353E+04  d E =-.235740E-01  mag=     4.0000
   1 F= -.20886443E+04 E0= -.20886330E+04  d E =-.208864E+04  mag=     4.0000
   2 F= -.20916651E+04 E0= -.20916552E+04  d E =-.209167E+04  mag=     4.0000
   3 F= -.20940462E+04 E0= -.20940405E+04  d E =-.209405E+04  mag=     4.0000
   4 F= -.20950611E+04 E0= -.20950568E+04  d E =-.209506E+04  mag=     4.0000
   5 F= -.20954608E+04 E0= -.20954594E+04  d E =-.209546E+04  mag=     4.0000
   6 F= -.20956903E+04 E0= -.20956903E+04  d E =-.209569E+04  mag=     4.0000
   7 F= -.20957555E+04 E0= -.20957555E+04  d E =-.209576E+04  mag=     4.0000
   8 F= -.20958446E+04 E0= -.20958446E+04  d E =-.209584E+04  mag=     4.0000
   9 F= -.20959315E+04 E0= -.20959315E+04  d E =-.209593E+04  mag=     4.0000
  10 F= -.20959816E+04 E0= -.20959816E+04  d E =-.209598E+04  mag=     4.0000
  11 F= -.20960247E+04 E0= -.20960247E+04  d E =-.209602E+04  mag=     4.0000
  12 F= -.20960618E+04 E0= -.20960618E+04  d E =-.209606E+04  mag=     4.0000
  13 F= -.20960466E+04 E0= -.20960466E+04  d E =-.209605E+04  mag=     4.0000
  14 F= -.20960951E+04 E0= -.20960951E+04  d E =-.209610E+04  mag=     4.0000
   1 F= -.20960956E+04 E0= -.20960956E+04  d E =-.557204E-15  mag=     4.0000
   1 F= -.20960956E+04 E0= -.20960956E+04  d E =-.719337E-19  mag=     4.0000
   1 F= -.20961442E+04 E0= -.20961442E+04  d E =-.209614E+04  mag=     4.0000
   2 F= -.20961841E+04 E0= -.20961841E+04  d E =-.209618E+04  mag=     4.0000
   3 F= -.20962014E+04 E0= -.20962014E+04  d E =-.209620E+04  mag=     4.0000
   4 F= -.20962120E+04 E0= -.20962120E+04  d E =-.209621E+04  mag=     4.0000
   5 F= -.20962201E+04 E0= -.20962201E+04  d E =-.209622E+04  mag=     4.0000
   6 F= -.20962246E+04 E0= -.20962246E+04  d E =-.209622E+04  mag=     4.0000
   7 F= -.20962278E+04 E0= -.20962278E+04  d E =-.209623E+04  mag=     4.0000
   8 F= -.20962283E+04 E0= -.20962283E+04  d E =-.209623E+04  mag=     4.0000
   9 F= -.20962307E+04 E0= -.20962307E+04  d E =-.209623E+04  mag=     4.0000
  10 F= -.20962182E+04 E0= -.20962182E+04  d E =-.209622E+04  mag=     4.0000
  11 F= -.20962308E+04 E0= -.20962308E+04  d E =-.209623E+04  mag=     4.0000
  12 F= -.20962304E+04 E0= -.20962304E+04  d E =-.209623E+04  mag=     4.0000
  13 F= -.20962288E+04 E0= -.20962288E+04  d E =-.209623E+04  mag=     4.0000
  14 F= -.20962295E+04 E0= -.20962295E+04  d E =-.209623E+04  mag=     4.0000
   1 F= -.20962295E+04 E0= -.20962295E+04  d E =-.266721E-16  mag=     4.0000

       N       E                     dE             d eps       ncg     rms          rms(c)
DAV:   1    -0.209622948188E+04   -0.20962E+04   -0.33195E-04  1192   0.135E-01    0.249E-02
DAV:   2    -0.209622950488E+04   -0.22999E-04   -0.38656E-04  1104   0.759E-02    0.190E-02
DAV:   3    -0.209622950979E+04   -0.49121E-05   -0.14316E-04  1040   0.311E-02    0.198E-02
DAV:   4    -0.209622951831E+04   -0.85226E-05   -0.62597E-05  1024   0.168E-02
   1 F= -.20962295E+04 E0= -.20962295E+04  d E =-.266721E-16  mag=     4.0000

  free  energy   TOTEN  =     -2096.22951831 eV
  energy  without entropy=    -2096.22951831  energy(sigma->0) =    -2096.22951831
```

At this charge every ion could keep its nominal one. It started from the perfect crystal's positions, slightly shaken. In 32 steps F fell by 20.98 eV, E0 ended at −2096.2295 eV, and the largest force ended at 0.048 eV/Å. The cell's moment is 4.00 μB, against 4.00 without the defect. The last 16 of those steps, a run of their own, and the second sampling of k took 73 min of wall time on 16 CPU cores.

Its atoms are B 1 to 11, Cu 12 to 23, Br 24 to 107 and Pb 108 to 120. These are the relaxed atoms nearest to the defect, and any others that moved far, with the moments that VASP found in their spheres.

| Atom | From the defect (Å) | Offset x, y, z (Å) | Moved (Å) | Moment (μB) |
|---|---|---|---|---|
| Pb108 (the defect's) | 0.00 | 0.00 0.00 0.00 | 1.30 | 0.00 |
| Br59 | 2.74 | −0.41 −2.30 1.44 | 0.34 | 0.00 |
| Br57 | 2.76 | 1.95 1.20 1.53 | 1.24 | 0.07 |
| Br44 | 2.87 | 1.51 −1.44 −1.98 | 0.45 | 0.00 |
| Br99 | 3.34 | −3.19 0.69 0.72 | 0.23 | 0.00 |
| Br60 | 3.37 | −0.92 1.75 −2.73 | 0.25 | 0.00 |
| Br86 | 3.68 | −2.88 −1.62 −1.61 | 0.12 | 0.00 |
| B8 | 3.75 | −3.60 −1.06 0.08 | 0.13 | 0.00 |
| Br31 | 4.17 | −0.54 4.02 0.95 | 0.09 | 0.01 |
| Pb113 | 4.35 | 1.31 0.48 −4.12 | 0.41 | 0.00 |
| Br101 | 4.55 | 3.83 −2.20 1.07 | 0.27 | 0.00 |
| Br102 | 4.65 | 3.41 1.71 −2.64 | 0.22 | 0.00 |
| Br64 | 4.74 | 1.70 −0.83 4.34 | 0.09 | 0.20 |
| Br34 | 4.76 | −0.06 2.21 4.22 | 0.17 | 0.20 |

VASP's levels round the last filled one were these, in eV.

```
 spin component 1
 k-point     1 :       0.2300   -0.0220    0.0000
  band No.  band energies     occupation
    465      -0.0530      1.00000
    466       0.0055      1.00000
    467       0.1549      1.00000
    468       0.1831      1.00000
    469       0.2262      1.00000
    470       0.5654      1.00000
    471       1.1415      0.00000
    472       1.1583      0.00000
    473       1.2510      0.00000
    474       1.3134      0.00000
    475       3.1946      0.00000
    476       3.2297      0.00000
 spin component 2
 k-point     1 :       0.2300   -0.0220    0.0000
  band No.  band energies     occupation
    461      -0.0563      1.00000
    462      -0.0261      1.00000
    463       0.1285      1.00000
    464       0.1554      1.00000
    465       0.2067      1.00000
    466       0.5892      1.00000
    467       1.0569      0.00000
    468       1.0764      0.00000
    469       1.0865      0.00000
    470       1.2128      0.00000
    471       1.2707      0.00000
    472       1.3259      0.00000
```

The mean potential at the atoms differs from the perfect cell's so that −0.088 eV is added to each, and the perfect cell's highest filled level, −0.194 eV, is taken away. The shares are from VASP's projections on the atoms.

| Spin | Band | Level (eV) | Filling | Atoms spanned | Largest shares |
|---|---|---|---|---|---|
| up | 466 | 0.11 | 1.00 | 4.3 | Br59 46%, Br57 7%, Br64 6% |
| up | 467 | 0.26 | 1.00 | 4.7 | Br59 39%, Br57 22%, Br44 7% |
| up | 468 | 0.29 | 1.00 | 3.9 | Br59 37%, Br57 34%, Br34 6% |
| up | 469 | 0.33 | 1.00 | 3.1 | Br57 53%, Br59 19%, Br64 5% |
| up | 470 | 0.67 | 1.00 | 5.5 | Br57 31%, Br59 20%, Pb108 18% |
| up | 471 | 1.25 | 0.00 | 4.2 | Cu21 41%, Cu22 21%, Br92 10% |
| down | 463 | 0.23 | 1.00 | 3.5 | Br57 40%, Br59 35%, Br44 5% |
| down | 464 | 0.26 | 1.00 | 3.2 | Br57 54%, Br59 11%, Br44 5% |
| down | 465 | 0.31 | 1.00 | 2.4 | Br59 61%, Br57 17%, Br44 4% |
| down | 466 | 0.70 | 1.00 | 5.6 | Br57 29%, Br59 22%, Pb108 19% |
| down | 467 | 1.16 | 0.00 | 7.8 | Cu14 27%, Cu18 13%, Cu19 12% |

VASP's potentials at the atoms were these, in eV.

```
       1 -34.7841       2 -34.9635       3 -34.9005       4 -34.8557       5 -34.8853
       6 -34.8117       7 -34.9685       8 -34.7900       9 -34.9066      10 -34.8066
      11 -34.8951      12 -75.8364      13 -75.7289      14 -75.9849      15 -75.9610
      16 -75.7518      17 -75.7147      18 -75.8798      19 -75.9778      20 -75.9894
      21 -75.9539      22 -75.9178      23 -75.8712      24 -69.7410      25 -69.6420
      26 -69.6282      27 -68.6334      28 -69.4624      29 -69.5350      30 -69.6093
      31 -69.6003      32 -68.5928      33 -68.9469      34 -69.3632      35 -69.3784
      36 -69.4290      37 -68.9323      38 -69.6847      39 -69.5870      40 -69.7009
      41 -68.5485      42 -69.4432      43 -69.4165      44 -68.2371      45 -69.5679
      46 -68.5881      47 -68.9727      48 -69.4761      49 -69.4975      50 -69.4565
      51 -68.8453      52 -69.6128      53 -69.5544      54 -69.6464      55 -68.6479
      56 -69.3816      57 -67.6783      58 -69.6299      59 -67.6113      60 -68.7351
      61 -68.5855      62 -69.3301      63 -69.3742      64 -69.3552      65 -68.9919
      66 -69.7506      67 -69.6469      68 -69.6191      69 -68.5975      70 -69.4270
      71 -69.5185      72 -69.6302      73 -69.5119      74 -68.5884      75 -69.0003
      76 -69.4225      77 -69.4371      78 -69.4792      79 -68.9505      80 -69.6947
      81 -69.5957      82 -69.6946      83 -68.4336      84 -69.4835      85 -69.4465
      86 -69.6020      87 -69.5532      88 -68.5879      89 -68.9591      90 -69.4693
      91 -69.4796      92 -69.4883      93 -68.9124      94 -69.6264      95 -69.5625
      96 -69.6473      97 -68.6175      98 -69.3949      99 -69.5923     100 -69.6550
     101 -69.3866     102 -68.5643     103 -68.9860     104 -69.3353     105 -69.4022
     106 -69.3531     107 -68.9929     108-101.4252     109-102.3024     110-102.2936
     111-102.3115     112-102.2022     113-102.1352     114-102.3389     115-102.3189
     116-102.2994     117-102.3046     118-102.2297     119-102.3439     120-102.3454
```

The point-charge model gives +0.069 eV for the images. Beyond 4.27 Å the 111 far atoms' potentials differ from the model's by −0.104 V, with a scatter of 0.131 V. So E_corr = 0.069 − (−1)(−0.104) = −0.036 eV.

E_defect − E_perfect = −2096.2295 − (−2048.2926) = −47.937 eV.

With the second sampling of k the same atoms gave this.

```
   1 F= -.20966897E+04 E0= -.20966897E+04  d E =-.172423E-13  mag=     4.0001
```

There the difference is −2096.6897 − (−2048.7644) = −47.925 eV. The error bar is √(0.012² + 0.131² + 0.007²), which is rounded to 0.13 eV.

Against the pure elements, with E_F = 0, E_f = −47.937 + (−0.036) + (−7.321) − (−55.900) + (−1)(−0.148) = 0.75 ± 0.13 eV. It becomes 0.75 + (−2.21) − (−3.15) = 1.70 eV when Br-rich and 0.75 + (−0.53) − (−2.04) = 2.26 eV when Br-poor.

##### Its transition levels

Its lowest states cross where E_F = (0.07 − (−0.28))/1 = 0.36 eV, from +1 to 0 and E_F = (0.75 − (0.07))/1 = 0.68 eV, from 0 to −1.

#### The Br vacancy, on site Br25

##### Charge +1

VASP printed this energy after each step of the relaxation, in eV, and then these last iterations.

```
   1 F= -.20334645E+04 E0= -.20334582E+04  d E =-.125561E-01  mag=     4.0000
   1 F= -.20337855E+04 E0= -.20337800E+04  d E =-.110124E-01  mag=     4.0000
   1 F= -.20338172E+04 E0= -.20338128E+04  d E =-.871132E-02  mag=     4.0000
   1 F= -.20338257E+04 E0= -.20338204E+04  d E =-.105877E-01  mag=     4.0000
   1 F= -.20338399E+04 E0= -.20338351E+04  d E =-.964416E-02  mag=     4.0000
   1 F= -.20338510E+04 E0= -.20338468E+04  d E =-.831941E-02  mag=     4.0000

       N       E                     dE             d eps       ncg     rms          rms(c)
...
DAV:  17    -0.203385621687E+04   -0.37978E-02   -0.14844E-02  2464   0.322E-01    0.171E+00
DAV:  18    -0.203385146689E+04    0.47500E-02   -0.19474E-03  1808   0.164E-01    0.130E+00
DAV:  19    -0.203385007554E+04    0.13914E-02   -0.28206E-03  1824   0.332E-01    0.103E+00
DAV:  20    -0.203384953716E+04    0.53838E-03   -0.45869E-03  2624   0.592E-01    0.420E-01
DAV:  21    -0.203385082359E+04   -0.12864E-02   -0.33729E-03  2336   0.219E-01    0.361E-01
DAV:  22    -0.203385096784E+04   -0.14426E-03   -0.72582E-04  1288   0.769E-02
   1 F= -.20338510E+04 E0= -.20338468E+04  d E =-.831941E-02  mag=     4.0000

  free  energy   TOTEN  =     -2033.85096784 eV
  energy  without entropy=    -2033.84264843  energy(sigma->0) =    -2033.84680814
```

At this charge every ion could keep its nominal one. It started from the perfect crystal's positions, slightly shaken. In 6 steps F fell by 0.39 eV, E0 ended at −2033.8468 eV, and the largest force ended at 0.125 eV/Å. The cell's moment is 4.00 μB, against 4.00 without the defect. The relaxation and the second sampling of k took 403 min of wall time on 16 CPU cores.

Its atoms are B 1 to 12, Cu 13 to 24, Br 25 to 107 and Pb 108 to 119. These are the relaxed atoms nearest to the defect, and any others that moved far, with the moments that VASP found in their spheres.

| Atom | From the defect (Å) | Offset x, y, z (Å) | Moved (Å) | Moment (μB) |
|---|---|---|---|---|
| Cu15 | 2.60 | 0.01 −2.08 1.56 | 0.19 | 0.45 |
| Cu16 | 2.63 | −1.50 1.38 1.66 | 0.28 | −0.43 |
| Br49 | 3.17 | −1.39 −0.66 2.77 | 0.24 | 0.00 |
| Br78 | 3.36 | 1.39 −3.05 −0.03 | 0.13 | 0.15 |
| Br50 | 3.37 | −1.43 3.05 0.05 | 0.11 | −0.14 |
| Cu22 | 3.48 | 2.88 1.25 1.50 | 0.14 | −0.49 |
| Br87 | 3.63 | 0.98 1.86 −2.96 | 0.09 | 0.00 |
| Br84 | 3.75 | 1.10 2.29 2.76 | 0.19 | −0.18 |
| Br91 | 3.88 | 2.61 −0.77 2.77 | 0.12 | 0.01 |
| Br30 | 4.02 | −0.41 −1.50 −3.70 | 0.03 | 0.00 |
| Br37 | 4.04 | −2.65 −3.04 0.03 | 0.12 | 0.19 |
| Br90 | 4.12 | −4.12 0.04 0.06 | 0.17 | −0.01 |
| Br92 | 4.31 | 2.92 3.17 0.06 | 0.05 | −0.17 |
| Cu23 | 4.71 | 1.29 4.30 1.43 | 0.02 | −0.50 |

VASP's levels round the last filled one were these, in eV.

```
 spin component 1
 k-point     1 :       0.2300   -0.0220    0.0000
  band No.  band energies     occupation
    455      -0.2603      1.00000
    456      -0.1785      1.00000
    457      -0.1585      1.00000
    458      -0.1483      1.00000
    459      -0.1211      0.99420
    460      -0.1059      0.92590
    461      -0.0655      0.07991
    462       0.6161      0.00000
    463       0.6941      0.00000
    464       0.7892      0.00000
    465       3.2512      0.00000
    466       3.2679      0.00000
 spin component 2
 k-point     1 :       0.2300   -0.0220    0.0000
  band No.  band energies     occupation
    451      -0.2617      1.00000
    452      -0.1759      1.00000
    453      -0.1576      1.00000
    454      -0.1435      0.99998
    455      -0.1204      0.99401
    456      -0.1061      0.93387
    457      -0.0642      0.07214
    458       0.6275      0.00000
    459       0.6754      0.00000
    460       0.7236      0.00000
    461       0.8476      0.00000
    462       0.9164      0.00000
```

The mean potential at the atoms differs from the perfect cell's so that +0.070 eV is added to each, and the perfect cell's highest filled level, −0.194 eV, is taken away. The shares are from VASP's projections on the atoms.

| Spin | Band | Level (eV) | Filling | Atoms spanned | Largest shares |
|---|---|---|---|---|---|
| up | 457 | 0.11 | 1.00 | 25.2 | Br33 9%, Br74 9%, Br102 6% |
| up | 458 | 0.12 | 1.00 | 24.7 | Br55 9%, Br97 9%, Br88 5% |
| up | 459 | 0.14 | 0.99 | 27.4 | Br69 9%, Br28 8%, Br102 4% |
| up | 460 | 0.16 | 0.93 | 20.8 | Br42 11%, Br83 11%, Br60 6% |
| up | 461 | 0.20 | 0.08 | 3.1 | Cu16 54%, Br43 14%, Br50 7% |
| up | 462 | 0.88 | 0.00 | 3.3 | Cu22 51%, Br92 10%, Br84 9% |
| up | 463 | 0.96 | 0.00 | 2.7 | Cu17 59%, Br105 10%, Br62 9% |
| up | 464 | 1.05 | 0.00 | 3.5 | Cu23 50%, Br104 9%, Br92 9% |
| down | 453 | 0.11 | 1.00 | 26.7 | Br33 9%, Br74 9%, Br55 5% |
| down | 454 | 0.12 | 1.00 | 27 | Br55 8%, Br97 8%, Br74 5% |
| down | 455 | 0.14 | 0.99 | 26.5 | Br28 7%, Br69 7%, Br102 6% |
| down | 456 | 0.16 | 0.93 | 30.7 | Br42 7%, Br83 7%, Br88 6% |
| down | 457 | 0.20 | 0.07 | 2.9 | Cu15 56%, Br29 15%, Br78 8% |
| down | 458 | 0.89 | 0.00 | 4.1 | Cu20 44%, Cu24 17%, Br29 7% |
| down | 459 | 0.94 | 0.00 | 4.6 | Cu21 42%, Cu13 12%, Br37 8% |
| down | 460 | 0.99 | 0.00 | 5.2 | Cu14 38%, Cu18 17%, Br35 6% |

VASP's potentials at the atoms were these, in eV.

```
       1 -34.8575       2 -34.8654       3 -34.8035       4 -34.8260       5 -34.8761
       6 -34.7969       7 -34.8329       8 -34.8888       9 -34.8102      10 -34.8235
      11 -34.8898      12 -34.7999      13 -76.2485      14 -76.3301      15 -76.2739
      16 -76.2655      17 -76.4095      18 -76.2678      19 -76.2783      20 -76.4291
      21 -76.4152      22 -76.4654      23 -76.3596      24 -76.3268      25 -69.6026
      26 -69.5411      27 -69.5514      28 -68.5394      29 -70.0382      30 -69.5626
      31 -69.5883      32 -69.6302      33 -68.5361      34 -68.9029      35 -69.7938
      36 -69.7687      37 -69.9457      38 -68.8911      39 -69.5728      40 -69.5258
      41 -69.6520      42 -68.5472      43 -70.1104      44 -69.5301      45 -69.5328
      46 -69.6116      47 -68.5799      48 -68.9023      49 -70.3196      50 -70.0193
      51 -68.8857      52 -69.5208      53 -69.4702      54 -69.5850      55 -68.5512
      56 -69.7396      57 -69.4973      58 -69.6191      59 -69.5597      60 -68.5453
      61 -68.8806      62 -69.7878      63 -69.7921      64 -69.7285      65 -68.8890
      66 -69.6200      67 -69.5881      68 -69.5483      69 -68.5372      70 -69.8540
      71 -69.5621      72 -69.5920      73 -69.6847      74 -68.5379      75 -68.9037
      76 -69.8238      77 -69.8635      78 -70.0130      79 -68.8939      80 -69.5674
      81 -69.5085      82 -69.6199      83 -68.5486      84 -70.1735      85 -69.5159
      86 -69.5377      87 -69.6285      88 -68.5750      89 -68.8995      90 -69.9197
      91 -70.0264      92 -69.9479      93 -68.8847      94 -69.5206      95 -69.4734
      96 -69.5936      97 -68.5571      98 -69.8096      99 -69.5085     100 -69.6385
     101 -69.5640     102 -68.5472     103 -68.8804     104 -69.7613     105 -69.8998
     106 -69.7856     107 -68.8880     108-102.2218     109-102.2177     110-102.2486
     111-102.2119     112-102.2291     113-102.2293     114-102.2173     115-102.2177
     116-102.2535     117-102.2087     118-102.2286     119-102.2270
```

The point-charge model gives +0.069 eV for the images. Beyond 4.27 Å the 107 far atoms' potentials differ from the model's by +0.086 V, with a scatter of 0.104 V. So E_corr = 0.069 − (+1)(0.086) = −0.018 eV.

E_defect − E_perfect = −2033.8468 − (−2048.2926) = 14.446 eV.

With the second sampling of k the same atoms gave this.

```
   1 F= -.20343027E+04 E0= -.20342978E+04  d E =-.973731E-02  mag=     4.0000
```

There the difference is −2034.2978 − (−2048.7644) = 14.467 eV. The error bar is √(0.021² + 0.104² + 0.034²), which is rounded to 0.11 eV.

Against the pure elements, with E_F = 0, E_f = 14.446 + (−0.018) + (−13.063) + (+1)(−0.148) = 1.22 ± 0.11 eV. It becomes 1.22 + (0.03) = 1.25 eV when Br-rich and 1.22 + (−0.53) = 0.69 eV when Br-poor.

##### Charge 0

VASP printed this energy after each step of the relaxation, in eV, and then these last iterations.

```
   1 F= -.20337656E+04 E0= -.20337656E+04  d E =-.548681E-19  mag=     3.0004
   1 F= -.20339352E+04 E0= -.20339352E+04  d E =-.203394E+04  mag=     3.0123
   2 F= -.20339712E+04 E0= -.20339712E+04  d E =-.203397E+04  mag=     3.0000
   3 F= -.20339808E+04 E0= -.20339808E+04  d E =-.203398E+04  mag=     3.0008
   4 F= -.20339798E+04 E0= -.20339798E+04  d E =-.203398E+04  mag=     3.0026
   5 F= -.20339894E+04 E0= -.20339894E+04  d E =-.203399E+04  mag=     3.0014
   6 F= -.20339882E+04 E0= -.20339882E+04  d E =-.203399E+04  mag=     3.0029
   7 F= -.20339878E+04 E0= -.20339878E+04  d E =-.203399E+04  mag=     2.9993
   8 F= -.20339900E+04 E0= -.20339900E+04  d E =-.203399E+04  mag=     3.0028
   9 F= -.20339827E+04 E0= -.20339827E+04  d E =-.203398E+04  mag=     2.9985
  10 F= -.20339924E+04 E0= -.20339924E+04  d E =-.203399E+04  mag=     2.9996
  11 F= -.20339914E+04 E0= -.20339914E+04  d E =-.203399E+04  mag=     3.0016
  12 F= -.20339901E+04 E0= -.20339901E+04  d E =-.203399E+04  mag=     2.9999
   1 F= -.20339901E+04 E0= -.20339901E+04  d E =-.540209E-17  mag=     3.0000

       N       E                     dE             d eps       ncg     rms          rms(c)
DAV:   1    -0.203399029905E+04   -0.20340E+04   -0.26128E-03  1584   0.375E-01    0.185E-01
DAV:   2    -0.203399023468E+04    0.64372E-04   -0.35010E-03  1968   0.548E-01    0.918E-02
DAV:   3    -0.203399020698E+04    0.27698E-04   -0.29385E-04  1072   0.161E-01    0.509E-02
DAV:   4    -0.203399014593E+04    0.61053E-04   -0.10077E-04  1000   0.104E-01
   1 F= -.20339901E+04 E0= -.20339901E+04  d E =-.540209E-17  mag=     3.0000

  free  energy   TOTEN  =     -2033.99014593 eV
  energy  without entropy=    -2033.99014593  energy(sigma->0) =    -2033.99014593
```

It has 1 electron more than the nominal charges would give. It started from PET-MAD's structure, with the bonds round one or two ions bent to hold the extra charge, slightly shaken. In 14 steps F fell by 0.22 eV, E0 ended at −2033.9902 eV, and the largest force ended at 0.070 eV/Å. The cell's moment is 3.00 μB, against 4.00 without the defect. The relaxation and the second sampling of k took 62 min of wall time on 16 CPU cores.

Its atoms are B 1 to 12, Cu 13 to 24, Br 25 to 107 and Pb 108 to 119. These are the relaxed atoms nearest to the defect, and any others that moved far, with the moments that VASP found in their spheres.

| Atom | From the defect (Å) | Offset x, y, z (Å) | Moved (Å) | Moment (μB) |
|---|---|---|---|---|
| Cu16 | 2.73 | −1.27 1.52 1.88 | 0.60 | −0.29 |
| Cu15 | 2.75 | 0.44 −1.95 1.89 | 0.64 | −0.32 |
| Br49 | 3.10 | −1.27 −0.62 2.76 | 0.38 | −0.08 |
| Br50 | 3.36 | −1.33 3.09 0.11 | 0.12 | −0.10 |
| Br78 | 3.40 | 1.62 −2.99 0.10 | 0.18 | 0.05 |
| Cu22 | 3.54 | 2.92 1.29 1.54 | 0.21 | −0.50 |
| Br87 | 3.64 | 0.97 1.85 −2.97 | 0.08 | 0.00 |
| Br84 | 3.87 | 1.15 2.37 2.83 | 0.08 | −0.17 |
| Br91 | 3.95 | 2.61 −0.74 2.87 | 0.06 | −0.02 |
| Br30 | 4.04 | −0.41 −1.50 −3.73 | 0.01 | 0.00 |
| Br37 | 4.16 | −2.79 −3.08 −0.03 | 0.03 | 0.20 |
| Br90 | 4.21 | 4.21 −0.01 0.00 | 0.06 | −0.01 |
| Br92 | 4.28 | 2.88 3.17 0.03 | 0.02 | −0.18 |
| Cu23 | 4.70 | 1.24 4.32 1.38 | 0.08 | −0.51 |

VASP's levels round the last filled one were these, in eV.

```
 spin component 1
 k-point     1 :       0.2300   -0.0220    0.0000
  band No.  band energies     occupation
    455      -0.2939      1.00000
    456      -0.2866      1.00000
    457      -0.2743      1.00000
    458      -0.2665      1.00000
    459      -0.2467      1.00000
    460       0.2766      1.00000
    461       0.7960      0.00000
    462       0.8166      0.00000
    463       0.9869      0.00000
    464       1.0161      0.00000
    465       3.0966      0.00000
    466       3.1202      0.00000
 spin component 2
 k-point     1 :       0.2300   -0.0220    0.0000
  band No.  band energies     occupation
    452      -0.3190      1.00000
    453      -0.3044      1.00000
    454      -0.2891      1.00000
    455      -0.2758      1.00000
    456      -0.2672      1.00000
    457      -0.2469      1.00000
    458       0.9100      0.00000
    459       0.9357      0.00000
    460       0.9493      0.00000
    461       1.0775      0.00000
    462       1.1211      0.00000
    463       1.2345      0.00000
```

The mean potential at the atoms differs from the perfect cell's so that +0.033 eV is added to each, and the perfect cell's highest filled level, −0.194 eV, is taken away. The shares are from VASP's projections on the atoms.

| Spin | Band | Level (eV) | Filling | Atoms spanned | Largest shares |
|---|---|---|---|---|---|
| up | 460 | 0.50 | 1.00 | 4.4 | Cu16 34%, Cu15 32%, Br78 6% |
| up | 461 | 1.02 | 0.00 | 5.2 | Cu15 32%, Cu16 26%, Br49 8% |
| up | 462 | 1.04 | 0.00 | 4 | Cu22 46%, Cu23 11%, Br92 9% |
| down | 457 | −0.02 | 1.00 | 24.4 | Br47 10%, Br88 10%, Br42 5% |
| down | 458 | 1.14 | 0.00 | 7.8 | Cu21 26%, Cu13 18%, Cu18 10% |

E_defect − E_perfect = −2033.9902 − (−2048.2926) = 14.302 eV.

With the second sampling of k the same atoms gave this.

```
   1 F= -.20344538E+04 E0= -.20344538E+04  d E =-.341004E-18  mag=     3.0000
```

There the difference is −2034.4538 − (−2048.7644) = 14.311 eV. The error bar is √(0.008² + 0.008²), which is rounded to 0.01 eV.

Against the pure elements, with E_F = 0, E_f = 14.302 + (−13.063) = 1.24 ± 0.01 eV. It becomes 1.24 + (0.03) = 1.27 eV when Br-rich and 1.24 + (−0.53) = 0.71 eV when Br-poor.

##### Its transition levels

Its lowest states cross where E_F = (1.24 − (1.22))/1 = 0.02 eV, from +1 to 0. This leaves out charge −1, for which no run reached a usable energy, and which could add a level or replace one.

#### The Br interstitial, from void 2

##### Charge +1

VASP printed this energy after each step of the relaxation, in eV, and then these last iterations.

```
   1 F= -.20588401E+04 E0= -.20588352E+04  d E =-.989462E-02  mag=     4.0039
   1 F= -.20598715E+04 E0= -.20598645E+04  d E =-.205987E+04  mag=     3.9562
   2 F= -.20600599E+04 E0= -.20600557E+04  d E =-.206006E+04  mag=     3.3941
   3 F= -.20602621E+04 E0= -.20602572E+04  d E =-.206026E+04  mag=     3.5196
   4 F= -.20602967E+04 E0= -.20602897E+04  d E =-.206030E+04  mag=     3.6206
   5 F= -.20603163E+04 E0= -.20603101E+04  d E =-.206032E+04  mag=     3.5883
   6 F= -.20603162E+04 E0= -.20603112E+04  d E =-.206032E+04  mag=     3.5734
   7 F= -.20603443E+04 E0= -.20603397E+04  d E =-.206034E+04  mag=     3.5878
   8 F= -.20603557E+04 E0= -.20603512E+04  d E =-.206036E+04  mag=     3.6196
   9 F= -.20603822E+04 E0= -.20603781E+04  d E =-.206038E+04  mag=     3.6686
  10 F= -.20605616E+04 E0= -.20605616E+04  d E =-.206056E+04  mag=     3.9226
  11 F= -.20603752E+04 E0= -.20603752E+04  d E =-.206038E+04  mag=     4.0275
  12 F= -.20606394E+04 E0= -.20606394E+04  d E =-.206064E+04  mag=     3.9968
  13 F= -.20607321E+04 E0= -.20607321E+04  d E =-.206073E+04  mag=     3.9907
  14 F= -.20608228E+04 E0= -.20608228E+04  d E =-.206082E+04  mag=     3.9959
  15 F= -.20608973E+04 E0= -.20608973E+04  d E =-.206090E+04  mag=     4.0027
  16 F= -.20609345E+04 E0= -.20609345E+04  d E =-.206093E+04  mag=     3.9981
  17 F= -.20609523E+04 E0= -.20609523E+04  d E =-.206095E+04  mag=     4.0053
  18 F= -.20609619E+04 E0= -.20609619E+04  d E =-.206096E+04  mag=     3.9990
  19 F= -.20609705E+04 E0= -.20609705E+04  d E =-.206097E+04  mag=     4.0045
  20 F= -.20609774E+04 E0= -.20609774E+04  d E =-.206098E+04  mag=     4.0043
  21 F= -.20609810E+04 E0= -.20609810E+04  d E =-.206098E+04  mag=     3.9983
  22 F= -.20609830E+04 E0= -.20609830E+04  d E =-.206098E+04  mag=     3.9989
  23 F= -.20609849E+04 E0= -.20609849E+04  d E =-.206098E+04  mag=     3.9984
  24 F= -.20609848E+04 E0= -.20609848E+04  d E =-.206098E+04  mag=     4.0018
  25 F= -.20609872E+04 E0= -.20609872E+04  d E =-.206099E+04  mag=     4.0016
  26 F= -.20609823E+04 E0= -.20609823E+04  d E =-.206098E+04  mag=     4.0016
  27 F= -.20609790E+04 E0= -.20609790E+04  d E =-.206098E+04  mag=     4.0000
  28 F= -.20609793E+04 E0= -.20609793E+04  d E =-.206098E+04  mag=     3.9995
  29 F= -.20609835E+04 E0= -.20609835E+04  d E =-.206098E+04  mag=     3.9981
   1 F= -.20609836E+04 E0= -.20609836E+04  d E =-.878774E-13  mag=     4.0000

       N       E                     dE             d eps       ncg     rms          rms(c)
DAV:   1    -0.206098345807E+04   -0.20610E+04   -0.39724E-04  1168   0.292E-01    0.252E-02
DAV:   2    -0.206098361456E+04   -0.15649E-03   -0.16488E-03  1848   0.772E-02    0.370E-02
DAV:   3    -0.206098361508E+04   -0.52145E-06   -0.89696E-05  1008   0.267E-02    0.372E-02
DAV:   4    -0.206098363289E+04   -0.17806E-04   -0.27254E-05  1008   0.311E-02
   1 F= -.20609836E+04 E0= -.20609836E+04  d E =-.878774E-13  mag=     4.0000

  free  energy   TOTEN  =     -2060.98363289 eV
  energy  without entropy=    -2060.98363289  energy(sigma->0) =    -2060.98363289
```

It has 2 holes more than the nominal charges would give. It started from PET-MAD's structure, with the bonds round one or two ions bent to hold the extra charge, slightly shaken. In 31 steps F fell by 2.14 eV, E0 ended at −2060.9836 eV, and the largest force ended at 0.055 eV/Å. The cell's moment is 4.00 μB, against 4.00 without the defect. The relaxation and the second sampling of k took 201 min of wall time on 16 CPU cores.

Its atoms are B 1 to 12, Cu 13 to 24, Br 25 to 109 and Pb 110 to 121. These are the relaxed atoms nearest to the defect, and any others that moved far, with the moments that VASP found in their spheres.

| Atom | From the defect (Å) | Offset x, y, z (Å) | Moved (Å) | Moment (μB) |
|---|---|---|---|---|
| Br109 (the defect's) | 0.00 | 0.00 0.00 0.00 |  | 0.00 |
| Br61 | 2.52 | −0.85 2.06 1.19 | 0.56 | 0.00 |
| Br48 | 2.62 | 1.36 −1.68 −1.49 | 0.15 | 0.00 |
| Pb114 | 3.01 | 1.42 2.43 −1.07 | 0.74 | 0.00 |
| Br45 | 3.47 | 1.94 −1.02 2.69 | 1.00 | 0.00 |
| Pb120 | 3.67 | −3.05 1.76 −1.03 | 0.29 | 0.00 |
| Br90 | 3.74 | −3.00 −1.52 −1.63 | 0.16 | 0.00 |
| Br87 | 3.74 | −2.89 −0.81 2.23 | 0.30 | 0.00 |
| Br52 | 3.79 | −0.83 1.80 −3.23 | 0.24 | 0.00 |
| Br47 | 3.80 | −0.77 −3.57 1.07 | 0.06 | 0.00 |
| B3 | 4.25 | 1.07 −0.12 4.11 | 0.50 | 0.00 |
| Br103 | 4.25 | 3.45 2.30 0.94 | 0.33 | 0.00 |
| Pb111 | 4.40 | −0.77 −1.74 −3.97 | 0.07 | 0.00 |
| Pb112 | 4.87 | 1.36 −4.64 −0.53 | 0.31 | 0.00 |
| Br58 | 5.04 | 1.48 1.69 4.51 | 0.32 | 0.00 |
| B9 | 5.14 | −3.29 −0.07 3.94 | 0.31 | 0.00 |
| Br62 | 5.65 | 1.23 5.16 −1.92 | 0.61 | 0.00 |
| Br102 | 6.76 | −4.06 −1.19 5.27 | 0.59 | 0.00 |
| Pb119 | 7.26 | 3.38 4.80 −4.28 | 0.45 | 0.00 |

These pairs are much closer than any of their kind in the perfect crystal: Br–Br at 2.52 Å and Br–Br at 2.62 Å.

VASP's levels round the last filled one were these, in eV.

```
 spin component 1
 k-point     1 :       0.2300   -0.0220    0.0000
  band No.  band energies     occupation
    462      -0.2346      1.00000
    463      -0.2113      1.00000
    464      -0.1199      1.00000
    465      -0.0907      1.00000
    466       0.0871      1.00000
    467       0.1012      1.00000
    468       1.4092      0.00000
    469       1.4174      0.00000
    470       1.4227      0.00000
    471       1.4974      0.00000
    472       1.5058      0.00000
    473       2.9864      0.00000
 spin component 2
 k-point     1 :       0.2300   -0.0220    0.0000
  band No.  band energies     occupation
    458      -0.2833      1.00000
    459      -0.2175      1.00000
    460      -0.1759      1.00000
    461      -0.1680      1.00000
    462      -0.0672      1.00000
    463      -0.0626      1.00000
    464       1.2871      0.00000
    465       1.2908      0.00000
    466       1.3155      0.00000
    467       1.3275      0.00000
    468       1.4214      0.00000
    469       1.4784      0.00000
```

The mean potential at the atoms differs from the perfect cell's so that −0.063 eV is added to each, and the perfect cell's highest filled level, −0.194 eV, is taken away. The shares are from VASP's projections on the atoms.

| Spin | Band | Level (eV) | Filling | Atoms spanned | Largest shares |
|---|---|---|---|---|---|
| up | 466 | 0.22 | 1.00 | 24 | Br78 7%, Br77 7%, Br29 6% |
| up | 467 | 0.23 | 1.00 | 24.6 | Br35 7%, Br36 7%, Br65 6% |
| up | 468 | 1.54 | 0.00 | 6.3 | Cu22 28%, Cu23 24%, Br93 8% |
| down | 463 | 0.07 | 1.00 | 18.3 | Br43 8%, Br51 8%, Br106 8% |
| down | 464 | 1.42 | 0.00 | 10.3 | Cu24 18%, Cu15 14%, Cu19 14% |

VASP's potentials at the atoms were these, in eV.

```
       1 -34.7871       2 -34.7809       3 -34.5594       4 -34.7570       5 -34.8882
       6 -34.8781       7 -34.6631       8 -34.8053       9 -34.6328      10 -34.8042
      11 -34.8056      12 -34.9554      13 -75.7212      14 -75.7140      15 -75.7118
      16 -75.6843      17 -75.6828      18 -75.7188      19 -75.7365      20 -75.7092
      21 -75.7187      22 -75.6897      23 -75.6783      24 -75.7401      25 -69.6241
      26 -69.4427      27 -69.6192      28 -68.7902      29 -69.1975      30 -69.4959
      31 -69.6819      32 -69.5793      33 -68.6665      34 -69.1367      35 -69.1735
      36 -69.1798      37 -69.1847      38 -69.0678      39 -69.6076      40 -69.4306
      41 -69.4961      42 -68.8832      43 -69.2082      44 -69.4176      45 -69.2839
      46 -69.3954      47 -68.7209      48 -69.9039      49 -69.1774      50 -69.1906
      51 -69.2010      52 -69.1589      53 -69.7357      54 -69.5256      55 -69.4856
      56 -68.6695      57 -69.2036      58 -69.3309      59 -69.7611      60 -69.3402
      61 -70.1265      62 -69.3332      63 -69.1935      64 -69.1880      65 -69.2095
      66 -68.9957      67 -69.6669      68 -69.4650      69 -69.5630      70 -69.0061
      71 -69.2076      72 -69.4388      73 -69.4820      74 -69.5086      75 -68.6550
      76 -69.0100      77 -69.1825      78 -69.1814      79 -69.1781      80 -69.0886
      81 -69.6694      82 -69.4628      83 -69.4808      84 -68.8723      85 -69.2056
      86 -69.3210      87 -69.3806      88 -69.4783      89 -68.7353      90 -69.1041
      91 -69.1855      92 -69.1881      93 -69.2148      94 -69.5053      95 -69.8827
      96 -69.5846      97 -69.5178      98 -68.6813      99 -69.2065     100 -69.3719
     101 -69.6461     102 -69.3192     103 -68.8820     104 -69.1170     105 -69.1763
     106 -69.2013     107 -69.2625     108 -69.0144     109 -70.7659     110-102.3222
     111-102.5261     112-102.4977     113-102.5358     114-102.6193     115-102.3513
     116-102.3452     117-102.5384     118-102.4466     119-102.6701     120-102.6970
     121-102.3557
```

The point-charge model gives +0.069 eV for the images. Beyond 4.27 Å the 109 far atoms' potentials differ from the model's by −0.021 V, with a scatter of 0.161 V. So E_corr = 0.069 − (+1)(−0.021) = +0.090 eV.

E_defect − E_perfect = −2060.9836 − (−2048.2926) = −12.691 eV.

With the second sampling of k the same atoms gave this.

```
   1 F= -.20614350E+04 E0= -.20614350E+04  d E =-.312540E-22  mag=     4.0000
```

There the difference is −2061.4350 − (−2048.7644) = −12.671 eV. The error bar is √(0.020² + 0.161² + 0.010²), which is rounded to 0.16 eV.

Against the pure elements, with E_F = 0, E_f = −12.691 + (0.090) − (−13.063) + (+1)(−0.148) = 0.31 ± 0.16 eV. It becomes 0.31 − (0.03) = 0.28 eV when Br-rich and 0.31 − (−0.53) = 0.84 eV when Br-poor.

##### Charge +1, another start, started with one Pb oxidised by two

VASP printed this energy after each step of the relaxation, in eV, and then these last iterations.

```
   1 F= -.20593091E+04 E0= -.20593018E+04  d E =-.146694E-01  mag=     3.9373
   1 F= -.20601972E+04 E0= -.20601912E+04  d E =-.118481E-01  mag=     5.6028
   1 F= -.20603262E+04 E0= -.20603207E+04  d E =-.109869E-01  mag=     5.4677
   1 F= -.20603638E+04 E0= -.20603588E+04  d E =-.991345E-02  mag=     5.4844

       N       E                     dE             d eps       ncg     rms          rms(c)
...
DAV:  13    -0.206036656958E+04   -0.36618E-03   -0.19203E-02  2688   0.346E-01    0.294E-01
DAV:  14    -0.206036575500E+04    0.81458E-03   -0.36613E-03  2448   0.239E-01    0.168E-01
DAV:  15    -0.206036507153E+04    0.68346E-03   -0.17150E-03  1984   0.183E-01    0.127E-01
DAV:  16    -0.206036416120E+04    0.91034E-03   -0.21649E-03  2080   0.170E-01    0.125E-01
DAV:  17    -0.206036374249E+04    0.41870E-03   -0.25070E-03  2360   0.191E-01    0.929E-02
DAV:  18    -0.206036378198E+04   -0.39487E-04   -0.21387E-03  2136   0.119E-01
   1 F= -.20603638E+04 E0= -.20603588E+04  d E =-.991345E-02  mag=     5.4844

  free  energy   TOTEN  =     -2060.36378198 eV
  energy  without entropy=    -2060.35386853  energy(sigma->0) =    -2060.35882525
```

It started from the atoms of charge 0, with that cation's neighbours drawn in. In 4 steps F fell by 1.05 eV, E0 ended at −2060.3588 eV, and the largest force ended at 0.118 eV/Å. The cell's moment is 5.48 μB, against 4.00 without the defect. The relaxation and the second sampling of k took 409 min of wall time on 16 CPU cores.

Its atoms are B 1 to 12, Cu 13 to 24, Br 25 to 109 and Pb 110 to 121. These are the relaxed atoms nearest to the defect, and any others that moved far, with the moments that VASP found in their spheres.

| Atom | From the defect (Å) | Offset x, y, z (Å) | Moved (Å) | Moment (μB) |
|---|---|---|---|---|
| Br109 (the defect's) | 0.00 | 0.00 0.00 0.00 |  | 0.49 |
| Pb114 | 2.93 | 1.65 2.18 −1.05 | 0.36 | 0.05 |
| Br61 | 3.03 | −0.55 2.85 0.88 | 0.20 | 0.25 |
| Br48 | 3.08 | 1.90 −1.59 −1.82 | 0.21 | 0.12 |
| Pb120 | 3.37 | −2.63 1.85 −1.04 | 0.20 | 0.00 |
| Br87 | 3.43 | −2.59 −0.68 2.14 | 0.29 | 0.04 |
| Br45 | 3.52 | 2.23 −1.01 2.53 | 0.95 | 0.00 |
| Br90 | 3.58 | −2.63 −1.56 −1.85 | 0.24 | 0.01 |
| Br47 | 3.59 | −0.34 −3.48 0.81 | 0.13 | 0.05 |
| Br52 | 3.81 | −0.49 1.86 −3.30 | 0.18 | 0.02 |
| B3 | 4.12 | 1.31 −0.09 3.91 | 0.39 | 0.00 |
| Pb111 | 4.47 | −0.34 −1.68 −4.13 | 0.09 | 0.00 |
| Br103 | 4.48 | 3.70 2.37 0.88 | 0.29 | 0.06 |
| Br58 | 4.86 | 1.62 1.75 4.24 | 0.14 | 0.00 |
| Br62 | 5.57 | 1.64 5.01 −1.82 | 0.32 | 0.05 |
| Br102 | 6.50 | −3.82 −1.00 5.16 | 0.50 | 0.01 |

VASP's levels round the last filled one were these, in eV.

```
 spin component 1
 k-point     1 :       0.2300   -0.0220    0.0000
  band No.  band energies     occupation
    463      -0.2426      1.00000
    464      -0.2232      1.00000
    465      -0.2008      1.00000
    466      -0.1398      1.00000
    467      -0.1007      0.96430
    468      -0.0859      0.77664
    469       1.2035      0.00000
    470       1.2179      0.00000
    471       1.2822      0.00000
    472       1.2988      0.00000
    473       3.1254      0.00000
    474       3.2492      0.00000
 spin component 2
 k-point     1 :       0.2300   -0.0220    0.0000
  band No.  band energies     occupation
    457      -0.3040      1.00000
    458      -0.2741      1.00000
    459      -0.2529      1.00000
    460      -0.2399      1.00000
    461      -0.2111      1.00000
    462      -0.2002      1.00000
    463      -0.0660      0.25907
    464       0.6944      0.00000
    465       1.0496      0.00000
    466       1.0644      0.00000
    467       1.0763      0.00000
    468       1.0950      0.00000
```

The mean potential at the atoms differs from the perfect cell's so that −0.042 eV is added to each, and the perfect cell's highest filled level, −0.194 eV, is taken away. The shares are from VASP's projections on the atoms.

| Spin | Band | Level (eV) | Filling | Atoms spanned | Largest shares |
|---|---|---|---|---|---|
| up | 468 | 0.07 | 0.78 | 30 | Br35 5%, Br36 5%, Br65 4% |
| up | 469 | 1.36 | 0.00 | 5.3 | Cu22 31%, Cu23 27%, Br93 9% |
| down | 462 | −0.05 | 1.00 | 20.2 | Br89 10%, Br47 10%, Br56 7% |
| down | 463 | 0.09 | 0.26 | 13.6 | Br109 17%, Pb114 11%, Br103 10% |
| down | 464 | 0.85 | 0.00 | 3 | Br109 48%, Br61 29%, Br48 14% |

The orbital that holds the hole, or part of it, spans 30 atoms and lies near the valence band's edge, so the hole has gone to the band. Another start for this charge left no carrier in a band, and that one counts as the defect's own state. Its cell's energy is 0.62 eV lower than this.

##### Charge 0

VASP printed this energy after each step of the relaxation, in eV, and then these last iterations.

```
   1 F= -.20598954E+04 E0= -.20598954E+04  d E =-.337115E-05  mag=     4.9994
   1 F= -.20601564E+04 E0= -.20601564E+04  d E =-.206016E+04  mag=     5.0003
   2 F= -.20602817E+04 E0= -.20602817E+04  d E =-.206028E+04  mag=     5.0003
   3 F= -.20603336E+04 E0= -.20603336E+04  d E =-.206033E+04  mag=     4.9999
   4 F= -.20603726E+04 E0= -.20603726E+04  d E =-.206037E+04  mag=     4.9999
   5 F= -.20603956E+04 E0= -.20603956E+04  d E =-.206040E+04  mag=     4.9999
   6 F= -.20604132E+04 E0= -.20604132E+04  d E =-.206041E+04  mag=     5.0001
   7 F= -.20604373E+04 E0= -.20604373E+04  d E =-.206044E+04  mag=     5.0000
   8 F= -.20604520E+04 E0= -.20604520E+04  d E =-.206045E+04  mag=     5.0001
   9 F= -.20604640E+04 E0= -.20604640E+04  d E =-.206046E+04  mag=     5.0000
  10 F= -.20604730E+04 E0= -.20604730E+04  d E =-.206047E+04  mag=     5.0003
  11 F= -.20604779E+04 E0= -.20604779E+04  d E =-.206048E+04  mag=     4.9998
  12 F= -.20604819E+04 E0= -.20604819E+04  d E =-.206048E+04  mag=     4.9998
  13 F= -.20604793E+04 E0= -.20604793E+04  d E =-.206048E+04  mag=     5.0001
  14 F= -.20604858E+04 E0= -.20604858E+04  d E =-.206049E+04  mag=     5.0001
  15 F= -.20604674E+04 E0= -.20604674E+04  d E =-.206047E+04  mag=     5.0000
  16 F= -.20604879E+04 E0= -.20604879E+04  d E =-.206049E+04  mag=     5.0000
  17 F= -.20604830E+04 E0= -.20604830E+04  d E =-.206048E+04  mag=     5.0001
  18 F= -.20604876E+04 E0= -.20604876E+04  d E =-.206049E+04  mag=     5.0001
  19 F= -.20604868E+04 E0= -.20604868E+04  d E =-.206049E+04  mag=     5.0001
   1 F= -.20604861E+04 E0= -.20604861E+04  d E =-.532499E-13  mag=     5.0000

       N       E                     dE             d eps       ncg     rms          rms(c)
...
DAV:   5    -0.206049147812E+04   -0.17156E-01   -0.20814E-01  2592   0.124E+00    0.862E-01
DAV:   6    -0.206049128199E+04    0.19614E-03   -0.19852E-02  2712   0.494E-01    0.516E-01
DAV:   7    -0.206048790642E+04    0.33756E-02   -0.57299E-03  2400   0.249E-01    0.426E-01
DAV:   8    -0.206048627362E+04    0.16328E-02   -0.76147E-03  2480   0.239E-01    0.143E-01
DAV:   9    -0.206048623636E+04    0.37252E-04   -0.34537E-03  2328   0.147E-01    0.108E-01
DAV:  10    -0.206048609662E+04    0.13974E-03   -0.35088E-04  1088   0.690E-02
   1 F= -.20604861E+04 E0= -.20604861E+04  d E =-.532499E-13  mag=     5.0000

  free  energy   TOTEN  =     -2060.48609662 eV
  energy  without entropy=    -2060.48609662  energy(sigma->0) =    -2060.48609662
```

It has 1 hole more than the nominal charges would give. It started from PET-MAD's structure, with the bonds round one or two ions bent to hold the extra charge, slightly shaken. In 21 steps F fell by 0.59 eV, E0 ended at −2060.4861 eV, and the largest force ended at 0.060 eV/Å. The cell's moment is 5.00 μB, against 4.00 without the defect. The relaxation and the second sampling of k took 296 min of wall time on 16 CPU cores.

Its atoms are B 1 to 12, Cu 13 to 24, Br 25 to 109 and Pb 110 to 121. These are the relaxed atoms nearest to the defect, and any others that moved far, with the moments that VASP found in their spheres.

| Atom | From the defect (Å) | Offset x, y, z (Å) | Moved (Å) | Moment (μB) |
|---|---|---|---|---|
| Br109 (the defect's) | 0.00 | 0.00 0.00 0.00 |  | 0.39 |
| Br61 | 2.88 | −0.34 2.79 0.64 | 0.32 | 0.32 |
| Pb114 | 2.97 | 1.87 1.85 −1.36 | 0.31 | 0.00 |
| Pb120 | 3.18 | −2.42 1.67 −1.21 | 0.13 | 0.00 |
| Br87 | 3.37 | −2.56 −0.93 1.98 | 0.45 | 0.00 |
| Br48 | 3.45 | 2.17 −1.69 −2.08 | 0.21 | 0.02 |
| Br45 | 3.50 | 2.42 −1.20 2.22 | 0.90 | 0.00 |
| Br90 | 3.59 | −2.39 −1.71 −2.07 | 0.20 | 0.01 |
| Br47 | 3.67 | −0.12 −3.63 0.57 | 0.15 | 0.02 |
| B3 | 3.93 | 1.52 −0.30 3.61 | 0.36 | 0.00 |
| Br52 | 3.96 | −0.37 1.62 −3.60 | 0.15 | 0.00 |
| Br103 | 4.54 | 3.92 2.19 0.63 | 0.28 | 0.00 |
| Br58 | 4.63 | 1.84 1.54 3.96 | 0.13 | 0.00 |
| B9 | 4.66 | −2.87 −0.14 3.67 | 0.33 | 0.00 |
| Br102 | 6.35 | −3.69 −1.19 5.03 | 0.56 | 0.00 |

VASP's levels round the last filled one were these, in eV.

```
 spin component 1
 k-point     1 :       0.2300   -0.0220    0.0000
  band No.  band energies     occupation
    463      -0.1926      1.00000
    464      -0.1719      1.00000
    465      -0.1488      1.00000
    466      -0.1378      1.00000
    467      -0.0642      1.00000
    468       0.0099      1.00000
    469       1.1298      0.00000
    470       1.1413      0.00000
    471       1.2193      0.00000
    472       1.2345      0.00000
    473       3.1771      0.00000
    474       3.2904      0.00000
 spin component 2
 k-point     1 :       0.2300   -0.0220    0.0000
  band No.  band energies     occupation
    458      -0.2729      1.00000
    459      -0.2128      1.00000
    460      -0.1928      1.00000
    461      -0.1716      1.00000
    462      -0.1245      1.00000
    463      -0.0178      1.00000
    464       1.0234      0.00000
    465       1.0329      0.00000
    466       1.0500      0.00000
    467       1.0578      0.00000
    468       1.0683      0.00000
    469       1.2129      0.00000
```

The mean potential at the atoms differs from the perfect cell's so that −0.053 eV is added to each, and the perfect cell's highest filled level, −0.194 eV, is taken away. The shares are from VASP's projections on the atoms.

| Spin | Band | Level (eV) | Filling | Atoms spanned | Largest shares |
|---|---|---|---|---|---|
| up | 468 | 0.15 | 1.00 | 5.1 | Br109 33%, Br61 27%, Br48 8% |
| up | 469 | 1.27 | 0.00 | 6.1 | Cu16 30%, Cu17 23%, Br43 8% |
| down | 463 | 0.12 | 1.00 | 11.7 | Br109 19%, Br87 15%, Pb114 7% |
| down | 464 | 1.16 | 0.00 | 8.9 | Cu19 20%, Cu15 19%, Cu24 13% |

E_defect − E_perfect = −2060.4861 − (−2048.2926) = −12.193 eV.

With the second sampling of k the same atoms gave this.

```
   1 F= -.20602521E+04 E0= -.20602411E+04  d E =-.219803E-01  mag=     5.0000
```

There the difference is −2060.2411 − (−2048.7644) = −11.477 eV. The error bar is √(0.717² + 0.008²), which is rounded to 0.72 eV.

Against the pure elements, with E_F = 0, E_f = −12.193 − (−13.063) = 0.87 ± 0.72 eV. It becomes 0.87 − (0.03) = 0.84 eV when Br-rich and 0.87 − (−0.53) = 1.40 eV when Br-poor.

##### Charge −1

VASP printed this energy after each step of the relaxation, in eV, and then these last iterations.

```
   1 F= -.20595545E+04 E0= -.20595542E+04  d E =-.500951E-03  mag=     4.0000
   1 F= -.20597235E+04 E0= -.20597235E+04  d E =-.205972E+04  mag=     4.0000
   2 F= -.20598136E+04 E0= -.20598136E+04  d E =-.205981E+04  mag=     4.0000
   3 F= -.20598536E+04 E0= -.20598536E+04  d E =-.205985E+04  mag=     4.0000
   4 F= -.20598763E+04 E0= -.20598763E+04  d E =-.205988E+04  mag=     4.0000
   5 F= -.20598915E+04 E0= -.20598915E+04  d E =-.205989E+04  mag=     4.0000
   6 F= -.20599020E+04 E0= -.20599020E+04  d E =-.205990E+04  mag=     4.0000
   7 F= -.20599102E+04 E0= -.20599102E+04  d E =-.205991E+04  mag=     4.0000
   8 F= -.20599151E+04 E0= -.20599151E+04  d E =-.205992E+04  mag=     4.0000
   9 F= -.20599198E+04 E0= -.20599198E+04  d E =-.205992E+04  mag=     4.0000
  10 F= -.20599255E+04 E0= -.20599255E+04  d E =-.205993E+04  mag=     4.0000
  11 F= -.20599290E+04 E0= -.20599290E+04  d E =-.205993E+04  mag=     4.0000
  12 F= -.20599290E+04 E0= -.20599290E+04  d E =-.205993E+04  mag=     4.0000
  13 F= -.20599340E+04 E0= -.20599340E+04  d E =-.205993E+04  mag=     4.0000
  14 F= -.20599348E+04 E0= -.20599348E+04  d E =-.205993E+04  mag=     4.0000
  15 F= -.20599238E+04 E0= -.20599238E+04  d E =-.205992E+04  mag=     4.0000
  16 F= -.20599396E+04 E0= -.20599396E+04  d E =-.205994E+04  mag=     4.0000
  17 F= -.20599390E+04 E0= -.20599390E+04  d E =-.205994E+04  mag=     4.0000
  18 F= -.20599269E+04 E0= -.20599269E+04  d E =-.205993E+04  mag=     4.0000
  19 F= -.20599425E+04 E0= -.20599425E+04  d E =-.205994E+04  mag=     4.0000
  20 F= -.20599080E+04 E0= -.20599080E+04  d E =-.205991E+04  mag=     4.0000
  21 F= -.20599461E+04 E0= -.20599461E+04  d E =-.205995E+04  mag=     4.0000
  22 F= -.20599462E+04 E0= -.20599462E+04  d E =-.205995E+04  mag=     4.0000
  23 F= -.20599361E+04 E0= -.20599361E+04  d E =-.205994E+04  mag=     4.0000
  24 F= -.20599454E+04 E0= -.20599454E+04  d E =-.205995E+04  mag=     4.0000
  25 F= -.20599462E+04 E0= -.20599462E+04  d E =-.205995E+04  mag=     4.0000
  26 F= -.20599408E+04 E0= -.20599408E+04  d E =-.205994E+04  mag=     4.0000
   1 F= -.20599410E+04 E0= -.20599410E+04  d E =-.203385E-17  mag=     4.0000

       N       E                     dE             d eps       ncg     rms          rms(c)
DAV:   1    -0.205994086843E+04   -0.20599E+04   -0.87877E-04  1400   0.226E-01    0.311E-02
DAV:   2    -0.205994096393E+04   -0.95503E-04   -0.12119E-03  1640   0.101E-01    0.379E-02
DAV:   3    -0.205994096188E+04    0.20564E-05   -0.13941E-04  1008   0.317E-02    0.374E-02
DAV:   4    -0.205994097977E+04   -0.17888E-04   -0.44273E-05  1008   0.208E-02
   1 F= -.20599410E+04 E0= -.20599410E+04  d E =-.203385E-17  mag=     4.0000

  free  energy   TOTEN  =     -2059.94097977 eV
  energy  without entropy=    -2059.94097977  energy(sigma->0) =    -2059.94097977
```

At this charge every ion could keep its nominal one. It started from PET-MAD's structure, slightly shaken. In 28 steps F fell by 0.39 eV, E0 ended at −2059.9410 eV, and the largest force ended at 0.098 eV/Å. The cell's moment is 4.00 μB, against 4.00 without the defect. The relaxation and the second sampling of k took 106 min of wall time on 16 CPU cores.

Its atoms are B 1 to 12, Cu 13 to 24, Br 25 to 109 and Pb 110 to 121. These are the relaxed atoms nearest to the defect, and any others that moved far, with the moments that VASP found in their spheres.

| Atom | From the defect (Å) | Offset x, y, z (Å) | Moved (Å) | Moment (μB) |
|---|---|---|---|---|
| Br109 (the defect's) | 0.00 | 0.00 0.00 0.00 |  | 0.00 |
| Pb114 | 2.87 | 1.82 2.04 −0.88 | 0.18 | 0.00 |
| Pb120 | 2.93 | −2.15 1.81 −0.84 | 0.32 | 0.00 |
| Br87 | 3.41 | −2.48 −0.92 2.16 | 0.56 | 0.00 |
| Br48 | 3.44 | 2.33 −1.67 −1.89 | 0.33 | 0.00 |
| Br90 | 3.47 | −2.41 −1.66 −1.87 | 0.29 | 0.00 |
| Br61 | 3.51 | −0.30 3.44 0.58 | 0.82 | 0.00 |
| Br45 | 3.51 | 2.43 −1.13 2.27 | 0.88 | 0.00 |
| Br47 | 3.81 | −0.04 −3.75 0.68 | 0.25 | 0.00 |
| Br52 | 3.85 | −0.28 1.80 −3.39 | 0.10 | 0.00 |
| B3 | 3.97 | 1.54 −0.22 3.65 | 0.38 | 0.00 |
| Pb111 | 4.30 | −0.04 −1.59 −4.00 | 0.17 | 0.00 |
| Br58 | 4.61 | 1.75 1.64 3.94 | 0.31 | 0.00 |
| B9 | 4.73 | −2.83 −0.05 3.79 | 0.35 | 0.00 |
| Br103 | 4.76 | 4.06 2.30 0.95 | 0.40 | 0.00 |
| Br62 | 5.70 | 1.92 4.98 −1.98 | 0.31 | 0.00 |
| Br89 | 5.83 | 4.24 −3.92 0.80 | 0.39 | 0.00 |
| Br59 | 6.37 | 2.04 5.75 1.80 | 0.37 | 0.00 |
| Br102 | 6.45 | −3.75 −1.02 5.16 | 0.53 | 0.00 |

VASP's levels round the last filled one were these, in eV.

```
 spin component 1
 k-point     1 :       0.2300   -0.0220    0.0000
  band No.  band energies     occupation
    463       0.0115      1.00000
    464       0.0421      1.00000
    465       0.1030      1.00000
    466       0.1886      1.00000
    467       0.3255      1.00000
    468       0.4077      1.00000
    469       0.8780      0.00000
    470       0.8926      0.00000
    471       0.9634      0.00000
    472       0.9794      0.00000
    473       3.3390      0.00000
    474       3.4558      0.00000
 spin component 2
 k-point     1 :       0.2300   -0.0220    0.0000
  band No.  band energies     occupation
    459       0.0114      1.00000
    460       0.0422      1.00000
    461       0.1031      1.00000
    462       0.1885      1.00000
    463       0.3259      1.00000
    464       0.4078      1.00000
    465       0.7726      0.00000
    466       0.7856      0.00000
    467       0.7988      0.00000
    468       0.8167      0.00000
    469       0.9620      0.00000
    470       0.9957      0.00000
```

The mean potential at the atoms differs from the perfect cell's so that −0.043 eV is added to each, and the perfect cell's highest filled level, −0.194 eV, is taken away. The shares are from VASP's projections on the atoms.

| Spin | Band | Level (eV) | Filling | Atoms spanned | Largest shares |
|---|---|---|---|---|---|
| up | 463 | 0.16 | 1.00 | 19.6 | Br75 11%, Br33 10%, Br47 8% |
| up | 464 | 0.19 | 1.00 | 17.5 | Br70 11%, Br28 10%, Br47 9% |
| up | 465 | 0.25 | 1.00 | 11.1 | Br42 18%, Br84 15%, Pb119 10% |
| up | 466 | 0.34 | 1.00 | 8.1 | Br109 25%, Br103 20%, Pb120 11% |
| up | 467 | 0.48 | 1.00 | 7.3 | Br109 29%, Br103 15%, Pb114 14% |
| up | 468 | 0.56 | 1.00 | 4 | Br109 44%, Br61 20%, Br48 9% |
| up | 469 | 1.03 | 0.00 | 4.9 | Cu16 35%, Cu17 24%, Br51 10% |
| up | 470 | 1.04 | 0.00 | 4.6 | Cu22 39%, Cu23 19%, Br93 10% |
| down | 459 | 0.16 | 1.00 | 19.5 | Br75 11%, Br33 10%, Br47 8% |
| down | 460 | 0.19 | 1.00 | 17.7 | Br70 11%, Br28 10%, Br47 9% |
| down | 461 | 0.25 | 1.00 | 11.1 | Br42 18%, Br84 15%, Pb119 10% |
| down | 462 | 0.34 | 1.00 | 8.1 | Br109 25%, Br103 20%, Pb120 11% |
| down | 463 | 0.48 | 1.00 | 7.2 | Br109 29%, Br103 15%, Pb114 14% |
| down | 464 | 0.56 | 1.00 | 4 | Br109 44%, Br61 20%, Br48 9% |
| down | 465 | 0.92 | 0.00 | 9.8 | Cu24 18%, Cu20 17%, Cu15 13% |
| down | 466 | 0.94 | 0.00 | 12.4 | Cu21 19%, Cu13 12%, Cu14 9% |
| down | 467 | 0.95 | 0.00 | 15.2 | Cu19 12%, Cu20 12%, Cu14 10% |
| down | 468 | 0.97 | 0.00 | 12.1 | Cu14 18%, Cu13 13%, Cu21 11% |

VASP's potentials at the atoms were these, in eV.

```
       1 -34.7700       2 -34.9202       3 -34.5863       4 -34.7664       5 -34.8282
       6 -34.8943       7 -34.7908       8 -34.9130       9 -34.6472      10 -34.8445
      11 -34.7908      12 -34.8795      13 -76.1907      14 -76.2282      15 -76.2344
      16 -76.2297      17 -76.2020      18 -76.2006      19 -76.2289      20 -76.2328
      21 -76.2308      22 -76.2187      23 -76.1846      24 -76.2337      25 -69.6580
      26 -69.6170      27 -69.6440      28 -68.3572      29 -69.7671      30 -69.5192
      31 -69.4743      32 -69.5925      33 -68.4174      34 -68.8851      35 -69.6752
      36 -69.7141      37 -69.7100      38 -68.8627      39 -69.4701      40 -69.4774
      41 -69.6902      42 -68.3007      43 -69.7587      44 -69.4472      45 -69.2210
      46 -69.5748      47 -68.3908      48 -68.6901      49 -69.7271      50 -69.7510
      51 -69.7778      52 -68.7377      53 -69.5819      54 -69.5745      55 -69.5717
      56 -68.5029      57 -69.6992      58 -69.3343      59 -69.5130      60 -69.4261
      61 -68.2181      62 -68.6209      63 -69.7153      64 -69.6940      65 -69.6721
      66 -68.8730      67 -69.6531      68 -69.6185      69 -69.6552      70 -68.3226
      71 -69.7436      72 -69.5058      73 -69.4925      74 -69.5575      75 -68.3990
      76 -68.8386      77 -69.6957      78 -69.7194      79 -69.7328      80 -68.6854
      81 -69.6004      82 -69.5496      83 -69.6827      84 -68.3569      85 -69.7474
      86 -69.4657      87 -69.3020      88 -69.5644      89 -68.4286      90 -68.7367
      91 -69.7137      92 -69.7302      93 -69.7424      94 -68.5343      95 -69.5665
      96 -69.5699      97 -69.6195      98 -68.5010      99 -69.7195     100 -69.3974
     101 -69.5247     102 -69.4630     103 -68.0823     104 -68.5377     105 -69.6935
     106 -69.7044     107 -69.7598     108 -68.7971     109 -67.9310     110-102.1021
     111-102.1277     112-102.0668     113-102.0510     114-101.7861     115-102.2160
     116-102.1222     117-102.0302     118-102.1052     119-101.9834     120-101.8666
     121-102.1768
```

The point-charge model gives +0.069 eV for the images. Beyond 4.27 Å the 110 far atoms' potentials differ from the model's by −0.085 V, with a scatter of 0.103 V. So E_corr = 0.069 − (−1)(−0.085) = −0.016 eV.

E_defect − E_perfect = −2059.9410 − (−2048.2926) = −11.648 eV.

With the second sampling of k the same atoms gave this.

```
   1 F= -.20603635E+04 E0= -.20603635E+04  d E =-.125593E-12  mag=     4.0000
```

There the difference is −2060.3635 − (−2048.7644) = −11.599 eV. The error bar is √(0.049² + 0.103² + 0.011²), which is rounded to 0.12 eV.

Against the pure elements, with E_F = 0, E_f = −11.648 + (−0.016) − (−13.063) + (−1)(−0.148) = 1.55 ± 0.12 eV. It becomes 1.55 − (0.03) = 1.51 eV when Br-rich and 1.55 − (−0.53) = 2.07 eV when Br-poor.

##### Its transition levels

Its lowest states cross where E_F = (0.87 − (0.31))/1 = 0.56 eV, from +1 to 0 and E_F = (1.55 − (0.87))/1 = 0.68 eV, from 0 to −1.

### All the formation energies

| Defect | Charge | Br-rich (eV) | Br-poor (eV) | Error bar (eV) |
|---|---|---|---|---|
| Cu vacancy | 0 | 1.36 | 2.47 | 0.02 |
| Cu vacancy | −1 | 1.83 | 2.95 | 0.11 |
| Cu vacancy | −2 | 3.11 | 4.23 | 0.54 |
| Cu interstitial | +1 | 1.03 | −0.09 | 0.13 |
| Cu interstitial | 0 | 1.60 | 0.49 | 0.01 |
| Cu interstitial | −1 | 2.84 | 1.72 | 0.20 |
| Cu-on-B antisite | 0 | 1.29 | 1.85 | 0.01 |
| Cu-on-B antisite | −1 | 1.59 | 2.14 | 0.13 |
| Cu-on-Pb antisite | 0 | 0.53 | 0.53 | 0.01 |
| B vacancy | +1 | 0.19 | 1.86 | 0.21 |
| B vacancy | 0 | 0.84 | 2.52 | 0.03 |
| B vacancy | −1 | 1.61 | 3.28 | 0.24 |
| B interstitial | +1 | 2.61 | 0.94 | 0.14 |
| B interstitial | 0 | 3.06 | 1.39 | 0.02 |
| B interstitial | −1 | 4.21 | 2.53 | 0.24 |
| B-on-Cu antisite | +1 | 1.30 | 0.74 | 0.11 |
| B-on-Cu antisite | 0 | 1.74 | 1.18 | 0.03 |
| B-on-Pb antisite | +1 | 0.25 | −0.30 | 0.15 |
| Pb vacancy | 0 | 1.14 | 2.25 | 0.01 |
| Pb vacancy | −1 | 1.71 | 2.83 | 0.09 |
| Pb vacancy | −2 | 2.62 | 3.74 | 0.36 |
| Pb interstitial | +2 | 0.87 | −0.25 | 0.39 |
| Pb interstitial | +1 | 1.26 | 0.14 | 0.10 |
| Pb interstitial | 0 | 2.20 | 1.09 | 0.01 |
| Pb interstitial | −1 | 3.78 | 2.66 | 0.43 |
| Pb-on-Cu antisite | 0 | 0.79 | 0.79 | 0.05 |
| Pb-on-B antisite | +1 | 0.66 | 1.22 | 0.18 |
| Pb-on-B antisite | 0 | 1.02 | 1.57 | 0.30 |
| Pb-on-B antisite | −1 | 1.70 | 2.26 | 0.13 |
| Br vacancy | +1 | 1.25 | 0.69 | 0.11 |
| Br vacancy | 0 | 1.27 | 0.71 | 0.01 |
| Br interstitial | +1 | 0.28 | 0.84 | 0.16 |
| Br interstitial | 0 | 0.84 | 1.40 | 0.72 |
| Br interstitial | −1 | 1.51 | 2.07 | 0.12 |

These are for a Fermi level at the valence band's top, and each grows by its charge times the Fermi level.

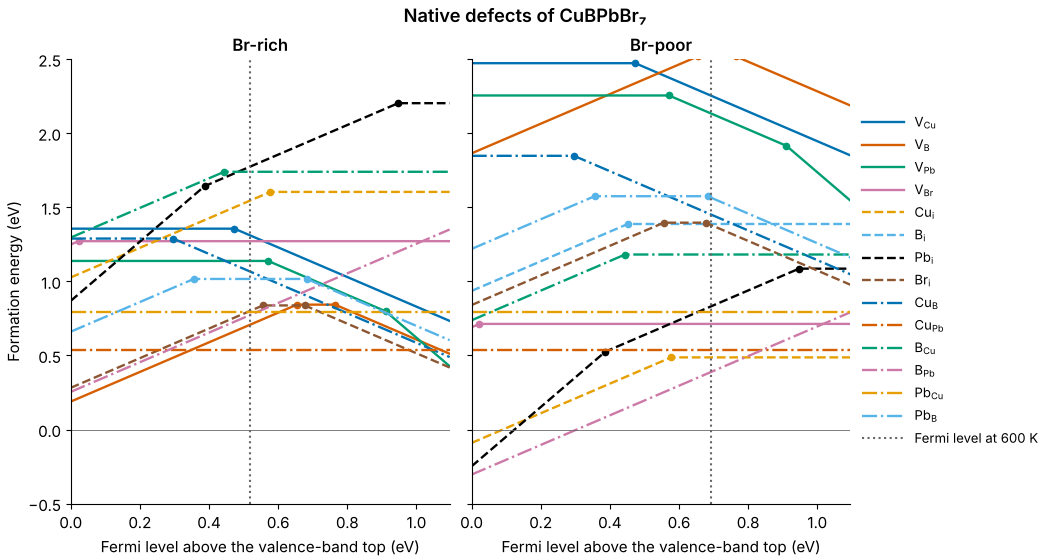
Each defect's formation energy against the Fermi level, in the lowest of the charge states that gave an energy, under Br-rich and Br-poor conditions. A line's slope is the charge, and a dot is a transition level. Vacancies (V) are solid, interstitials (i) dashed and antisites dash-dotted. The dotted line is the Fermi level at which the undoped crystal is neutral at 600 K. Lines above 2.5 eV or below −0.5 eV are cut off.

| Defect | Transition levels (eV above the valence band's top) |
|---|---|
| Cu vacancy | (0/−1) at 0.47 ± 0.11 |
| Cu interstitial | (+1/0) at 0.58 ± 0.13 (doubtful: partly filled orbitals at 0) |
| Cu-on-B antisite | (0/−1) at 0.30 ± 0.13 |
| Cu-on-Pb antisite | 0 throughout, of the charges tried |
| B vacancy | (+1/0) at 0.65 ± 0.21; (0/−1) at 0.76 ± 0.24 |
| B interstitial | (+1/0) at 0.45 ± 0.14 (at 0 an electron is on a host Cu 4.2 Å away) |
| B-on-Cu antisite | (+1/0) at 0.44 ± 0.11 (at 0 the electron is on a host Cu 4.4 Å away) (no energy for charge −1) |
| B-on-Pb antisite | +1 throughout, of the charges tried |
| Pb vacancy | (0/−1) at 0.57 ± 0.09; (−1/−2) at 0.91 ± 0.37 (doubtful: partly filled orbitals at −2) |
| Pb interstitial | (+2/+1) at 0.39 ± 0.40; (+1/0) at 0.95 ± 0.10 (at +1 the electron is on a host Cu 4.0 Å away) (at 0 an electron is on a host Cu 4.9 Å away) |
| Pb-on-Cu antisite | 0 throughout, of the charges tried |
| Pb-on-B antisite | (+1/0) at 0.36 ± 0.35; (0/−1) at 0.68 ± 0.31 |
| Br vacancy | (+1/0) at 0.02 ± 0.11 (no energy for charge −1) |
| Br interstitial | (+1/0) at 0.56 ± 0.71; (0/−1) at 0.68 ± 0.68 |

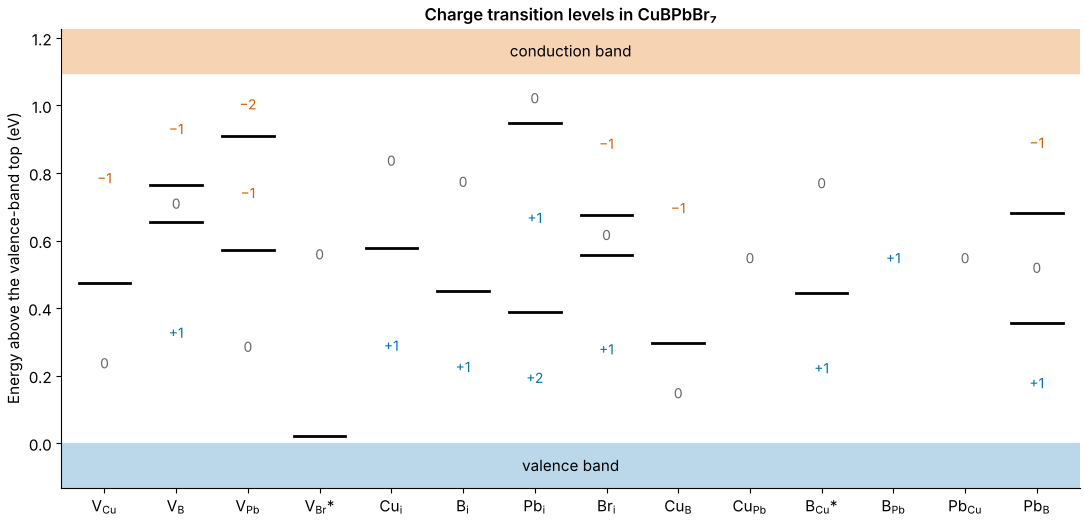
Each defect's transition levels in the gap, as black bars, with the charge that it takes for a Fermi level between them. Only some charges were tried, so a level can be missing, most of all for a dear defect. A defect without a bar keeps one of those charges across the gap, and a range too narrow for a label has none. A star marks one for which some charge gave no energy, so that its levels may be incomplete or misplaced.

### Disorder that keeps the composition

A set of defects that changes neither the composition nor the charge has an energy that depends on no chemical potential or band edge. Its members are far apart, and take the cheapest of their calculated charges that cancel, one for each kind. Where a charge gave no energy, that can force unlikely ones, and the sum is only an upper bound. In its error bar their changes with k add with their signs.

| Set | Defects | Their E_f against the pure elements (eV) | Sum (eV) | For each defect (eV) |
|---|---|---|---|---|
| Cu–Pb exchange | Cu-on-Pb antisite at 0, Pb-on-Cu antisite at 0 | (2.27) + (−0.95) | 1.33 ± 0.05 | 0.66 |
| B–Pb exchange | B-on-Pb antisite at +1, Pb-on-B antisite at −1 | (1.20) + (0.75) | 1.95 ± 0.20 | 0.98 |
| Br Frenkel pair | Br vacancy at 0, Br interstitial at 0 | (1.24) + (0.87) | 2.11 ± 0.73 | 1.05 |
| Schottky set | B vacancy at +1, 7 × Br vacancy at 0, Cu vacancy at −1, Pb vacancy at 0 | (2.40) + 7 × (1.24) + (3.25) + (4.29), with 10 atoms returned to the crystal at −0.656 each | 12.06 ± 0.26 | 1.21 |
| Cu Frenkel pair | Cu vacancy at −1, Cu interstitial at +1 | (3.25) + (−0.39) | 2.86 ± 0.17 | 1.43 |
| Cu–B exchange | Cu-on-B antisite at −1, B-on-Cu antisite at +1 | (2.38) + (0.50) | 2.88 ± 0.18 | 1.44 |
| Pb Frenkel pair | Pb vacancy at −1, Pb interstitial at +1 | (4.86) + (−1.90) | 2.96 ± 0.14 | 1.48 |
| B Frenkel pair | B vacancy at 0, B interstitial at 0 | (3.05) + (0.85) | 3.91 ± 0.05 | 1.95 |

### A larger supercell

The error bars leave out the supercell's size, so the leading defects were relaxed again in 180 atoms, a cell with edges of 12.82, 18.61 and 24.18 Å. Only the directions in which it grew are tested. Each started from the smaller cell's displacements, with the k-point (0.230, −0.230, −0.417).

The perfect supercell's runs took 61 min of wall time on 60 CPU cores. VASP's last iterations for it, and its energy in eV, were these.

```
       N       E                     dE             d eps       ncg     rms          rms(c)
...
DAV:   4    -0.307272157704E+04    0.61582E-01   -0.40426E-01  4095   0.124E+00    0.529E-01
DAV:   5    -0.307273298434E+04   -0.11407E-01   -0.13670E-01  3945   0.679E-01    0.685E-01
DAV:   6    -0.307273192174E+04    0.10626E-02   -0.78281E-03  3780   0.298E-01    0.419E-01
DAV:   7    -0.307272945182E+04    0.24699E-02   -0.42002E-03  3420   0.193E-01    0.301E-01
DAV:   8    -0.307272844590E+04    0.10059E-02   -0.41543E-03  3525   0.158E-01    0.879E-02
DAV:   9    -0.307272846305E+04   -0.17157E-04   -0.26025E-03  2700   0.106E-01
   1 F= -.30727285E+04 E0= -.30727285E+04  d E =-.925607E-28  mag=     6.0000

  free  energy   TOTEN  =     -3072.72846305 eV
  energy  without entropy=    -3072.72846305  energy(sigma->0) =    -3072.72846305
```

It printed this electrostatic potential at each atom, as an electron's energy in eV. Its atoms are B 1 to 18, Cu 19 to 36, Br 37 to 162 and Pb 163 to 180.

```
       1 -34.8543       2 -34.8850       3 -34.8710       4 -34.8408       5 -34.8944
       6 -34.8566       7 -34.8511       8 -34.8910       9 -34.8789      10 -34.8433
      11 -34.8955      12 -34.8640      13 -34.8479      14 -34.8888      15 -34.8662
      16 -34.8373      17 -34.8885      18 -34.8609      19 -76.0508      20 -76.0394
      21 -76.0495      22 -76.0327      23 -76.0236      24 -76.0601      25 -76.0559
      26 -76.0505      27 -76.0540      28 -76.0417      29 -76.0300      30 -76.0613
      31 -76.0472      32 -76.0481      33 -76.0415      34 -76.0312      35 -76.0269
      36 -76.0531      37 -69.6658      38 -69.5567      39 -69.5905      40 -68.6157
      41 -69.5425      42 -69.5570      43 -69.6261      44 -69.6308      45 -68.6182
      46 -68.9759      47 -69.5145      48 -69.5200      49 -69.5300      50 -68.9555
      51 -69.6123      52 -69.5174      53 -69.6228      54 -68.6122      55 -69.5577
      56 -69.5237      57 -69.6202      58 -69.5898      59 -68.6049      60 -68.9683
      61 -69.5239      62 -69.5386      63 -69.5691      64 -68.9789      65 -69.6006
      66 -69.5243      67 -69.5849      68 -68.6161      69 -69.5313      70 -69.5553
      71 -69.6803      72 -69.6066      73 -68.6283      74 -68.9779      75 -69.5188
      76 -69.5236      77 -69.5522      78 -68.9758      79 -69.6723      80 -69.5644
      81 -69.5907      82 -68.6141      83 -69.5593      84 -69.5573      85 -69.6165
      86 -69.6335      87 -68.6173      88 -68.9700      89 -69.5212      90 -69.5298
      91 -69.5368      92 -68.9539      93 -69.6150      94 -69.5206      95 -69.6217
      96 -68.6118      97 -69.5647      98 -69.5220      99 -69.6221     100 -69.5950
     101 -68.6038     102 -68.9708     103 -69.5295     104 -69.5459     105 -69.5746
     106 -68.9804     107 -69.6033     108 -69.5292     109 -69.5859     110 -68.6138
     111 -69.5313     112 -69.5587     113 -69.6739     114 -69.6128     115 -68.6233
     116 -68.9705     117 -69.5141     118 -69.5319     119 -69.5557     120 -68.9733
     121 -69.6717     122 -69.5624     123 -69.5838     124 -68.6155     125 -69.5397
     126 -69.5505     127 -69.6196     128 -69.6269     129 -68.6068     130 -68.9751
     131 -69.5178     132 -69.5301     133 -69.5352     134 -68.9512     135 -69.6097
     136 -69.5161     137 -69.6185     138 -68.6125     139 -69.5652     140 -69.5183
     141 -69.6148     142 -69.5929     143 -68.6037     144 -68.9723     145 -69.5168
     146 -69.5438     147 -69.5696     148 -68.9753     149 -69.6016     150 -69.5280
     151 -69.5815     152 -68.6121     153 -69.5315     154 -69.5489     155 -69.6716
     156 -69.6027     157 -68.6233     158 -68.9794     159 -69.5160     160 -69.5230
     161 -69.5456     162 -68.9678     163-102.3197     164-102.3008     165-102.3027
     166-102.3157     167-102.3299     168-102.3200     169-102.3080     170-102.3022
     171-102.3057     172-102.3215     173-102.3246     174-102.3190     175-102.3117
     176-102.3018     177-102.3083     178-102.3146     179-102.3252     180-102.3102
```

#### The Cu-on-Pb antisite at 0

VASP's energies, step by step, were these.

```
   1 F= -.30236844E+04 E0= -.30236844E+04  d E =-.595558E-11  mag=     7.0000
   1 F= -.30237628E+04 E0= -.30237628E+04  d E =-.302376E+04  mag=     6.9996
   2 F= -.30239521E+04 E0= -.30239521E+04  d E =-.302395E+04  mag=     7.0002
   3 F= -.30239698E+04 E0= -.30239698E+04  d E =-.302397E+04  mag=     6.9994
   4 F= -.30239854E+04 E0= -.30239854E+04  d E =-.302399E+04  mag=     6.9997
   5 F= -.30239849E+04 E0= -.30239849E+04  d E =-.302398E+04  mag=     6.9992
   6 F= -.30239898E+04 E0= -.30239898E+04  d E =-.302399E+04  mag=     7.0000
   7 F= -.30239919E+04 E0= -.30239919E+04  d E =-.302399E+04  mag=     7.0000
   8 F= -.30239940E+04 E0= -.30239940E+04  d E =-.302399E+04  mag=     6.9998
   9 F= -.30239934E+04 E0= -.30239934E+04  d E =-.302399E+04  mag=     6.9999
  10 F= -.30239914E+04 E0= -.30239914E+04  d E =-.302399E+04  mag=     7.0002
  11 F= -.30239962E+04 E0= -.30239962E+04  d E =-.302400E+04  mag=     6.9999
  12 F= -.30239934E+04 E0= -.30239934E+04  d E =-.302399E+04  mag=     7.0002
  13 F= -.30239950E+04 E0= -.30239950E+04  d E =-.302400E+04  mag=     7.0000
  14 F= -.30239869E+04 E0= -.30239869E+04  d E =-.302399E+04  mag=     7.0000
   1 F= -.30239872E+04 E0= -.30239872E+04  d E =-.127316E-25  mag=     7.0000

  free  energy   TOTEN  =     -3023.98719410 eV
  energy  without entropy=    -3023.98719410  energy(sigma->0) =    -3023.98719410
```

The difference from the perfect cell is −3023.9872 − (−3072.7285) = 48.741 eV. So the formation energy changes by (48.741) − (48.687) = +0.05 eV. The relaxation took 76 min of wall time on 60 CPU cores.

#### The B vacancy at +1

VASP's energies, step by step, were these.

```
   1 F= -.30619545E+04 E0= -.30619545E+04  d E =-.215350E-22  mag=     6.0057
   1 F= -.30625649E+04 E0= -.30625649E+04  d E =-.306256E+04  mag=     6.0000
   2 F= -.30627512E+04 E0= -.30627512E+04  d E =-.306275E+04  mag=     6.0000
   3 F= -.30628188E+04 E0= -.30628188E+04  d E =-.306282E+04  mag=     6.0000
   4 F= -.30628412E+04 E0= -.30628412E+04  d E =-.306284E+04  mag=     6.0000
   5 F= -.30628554E+04 E0= -.30628554E+04  d E =-.306286E+04  mag=     6.0000
   6 F= -.30628641E+04 E0= -.30628641E+04  d E =-.306286E+04  mag=     6.0000
   7 F= -.30628719E+04 E0= -.30628719E+04  d E =-.306287E+04  mag=     6.0000
   8 F= -.30628777E+04 E0= -.30628777E+04  d E =-.306288E+04  mag=     6.0000
   9 F= -.30628803E+04 E0= -.30628803E+04  d E =-.306288E+04  mag=     6.0000
  10 F= -.30628840E+04 E0= -.30628840E+04  d E =-.306288E+04  mag=     6.0000
  11 F= -.30628783E+04 E0= -.30628783E+04  d E =-.306288E+04  mag=     6.0000
  12 F= -.30628865E+04 E0= -.30628865E+04  d E =-.306289E+04  mag=     6.0000
  13 F= -.30628846E+04 E0= -.30628846E+04  d E =-.306288E+04  mag=     6.0000
  14 F= -.30628886E+04 E0= -.30628886E+04  d E =-.306289E+04  mag=     6.0000
  15 F= -.30628866E+04 E0= -.30628866E+04  d E =-.306289E+04  mag=     6.0000
  16 F= -.30628894E+04 E0= -.30628894E+04  d E =-.306289E+04  mag=     6.0000
  17 F= -.30628842E+04 E0= -.30628842E+04  d E =-.306288E+04  mag=     6.0000
   1 F= -.30628843E+04 E0= -.30628843E+04  d E =-.650346E-19  mag=     6.0000

  free  energy   TOTEN  =     -3062.88429828 eV
  energy  without entropy=    -3062.88429828  energy(sigma->0) =    -3062.88429828
```

Its potentials at the atoms were these. Its atoms are B 1 to 17, Cu 18 to 35, Br 36 to 161 and Pb 162 to 179.

```
       1 -34.8289       2 -34.8337       3 -34.8655       4 -34.8562       5 -34.8551
       6 -34.7968       7 -34.8577       8 -34.8889       9 -34.8363      10 -34.8783
      11 -34.9316      12 -34.8306      13 -34.8440      14 -34.8739      15 -34.7996
      16 -34.8661      17 -34.8529      18 -76.0418      19 -75.9855      20 -75.9895
      21 -76.0258      22 -76.0404      23 -76.1514      24 -76.0032      25 -75.9814
      26 -75.9779      27 -76.0005      28 -76.0636      29 -76.0151      30 -76.0055
      31 -75.9782      32 -75.9677      33 -75.9572      34 -75.9796      35 -76.0298
      36 -69.6514      37 -69.5000      38 -69.6253      39 -68.6774      40 -69.4718
      41 -69.5106      42 -69.6188      43 -69.5890      44 -68.6577      45 -68.9933
      46 -69.4763      47 -69.4877      48 -69.4622      49 -69.0058      50 -70.1726
      51 -70.7504      52 -69.5854      53 -70.1226      54 -69.5922      55 -69.4932
      56 -69.6385      57 -69.5608      58 -68.6056      59 -68.9875      60 -69.4724
      61 -69.4959      62 -69.5878      63 -69.0524      64 -69.5803      65 -69.5397
      66 -70.3026      67 -68.6736      68 -69.5763      69 -69.5467      70 -69.6561
      71 -69.5876      72 -68.7215      73 -69.1066      74 -69.5052      75 -69.9674
      76 -69.5811      77 -69.0306      78 -69.6688      79 -69.5284      80 -69.5765
      81 -68.6347      82 -69.4628      83 -69.5209      84 -69.5648      85 -69.5985
      86 -68.6705      87 -69.0316      88 -69.4589      89 -69.4727      90 -69.4693
      91 -69.0016      92 -69.6552      93 -69.5239      94 -69.5569      95 -68.7959
      96 -69.5555      97 -69.4677      98 -69.6697      99 -69.5517     100 -68.6336
     101 -69.0507     102 -69.4581     103 -69.4711     104 -69.5699     105 -69.1184
     106 -69.7067     107 -69.6053     108 -69.5780     109 -68.6628     110 -69.4970
     111 -69.5534     112 -69.6806     113 -69.6011     114 -68.7197     115 -69.3594
     116 -69.6133     117 -69.4922     118 -69.5035     119 -69.0313     120 -69.6395
     121 -69.5133     122 -69.5714     123 -68.6727     124 -69.4520     125 -69.5173
     126 -69.6220     127 -69.5937     128 -68.6533     129 -69.0076     130 -69.4539
     131 -69.4730     132 -69.4616     133 -68.9580     134 -69.6059     135 -69.4724
     136 -69.5325     137 -68.7455     138 -69.4932     139 -69.4931     140 -69.6678
     141 -69.5339     142 -68.6336     143 -69.0215     144 -69.4402     145 -69.4335
     146 -69.5427     147 -69.0074     148 -69.6098     149 -69.5170     150 -69.5224
     151 -68.6599     152 -69.5048     153 -69.5517     154 -69.6703     155 -69.5926
     156 -68.7643     157 -69.2836     158 -69.4762     159 -69.5254     160 -69.4972
     161 -68.9954     162-102.3410     163-102.2860     164-102.3308     165-102.5595
     166-102.4077     167-102.3661     168-102.3566     169-102.3484     170-102.3501
     171-102.6458     172-102.5034     173-102.3709     174-102.3287     175-102.3554
     176-102.3316     177-102.4400     178-102.4668     179-102.3531
```

The difference from the perfect cell is −3062.8843 − (−3072.7285) = 9.844 eV, and E_corr = 0.126 − (+1)(0.068) = +0.058 eV. So the formation energy changes by (9.902) − (9.868) = +0.03 eV. The relaxation took 116 min of wall time on 60 CPU cores.

#### The B-on-Pb antisite at +1

VASP's energies, step by step, were these.

```
   1 F= -.30219159E+04 E0= -.30219159E+04  d E =-.949603E-12  mag=     6.0000
   1 F= -.30222204E+04 E0= -.30222204E+04  d E =-.302222E+04  mag=     5.9999
   2 F= -.30225676E+04 E0= -.30225676E+04  d E =-.302257E+04  mag=     5.9998
   3 F= -.30226217E+04 E0= -.30226217E+04  d E =-.302262E+04  mag=     5.9998
   4 F= -.30226675E+04 E0= -.30226675E+04  d E =-.302267E+04  mag=     6.0000
   5 F= -.30226831E+04 E0= -.30226831E+04  d E =-.302268E+04  mag=     5.9997
   6 F= -.30226957E+04 E0= -.30226957E+04  d E =-.302270E+04  mag=     6.0001
   7 F= -.30227030E+04 E0= -.30227030E+04  d E =-.302270E+04  mag=     5.9998
   8 F= -.30227089E+04 E0= -.30227089E+04  d E =-.302271E+04  mag=     6.0001
   9 F= -.30227140E+04 E0= -.30227140E+04  d E =-.302271E+04  mag=     6.0000
  10 F= -.30227109E+04 E0= -.30227109E+04  d E =-.302271E+04  mag=     6.0000
  11 F= -.30227176E+04 E0= -.30227176E+04  d E =-.302272E+04  mag=     6.0000
  12 F= -.30227160E+04 E0= -.30227160E+04  d E =-.302272E+04  mag=     6.0001
  13 F= -.30227213E+04 E0= -.30227213E+04  d E =-.302272E+04  mag=     6.0000
  14 F= -.30227184E+04 E0= -.30227184E+04  d E =-.302272E+04  mag=     6.0000
  15 F= -.30227222E+04 E0= -.30227222E+04  d E =-.302272E+04  mag=     6.0000
  16 F= -.30227204E+04 E0= -.30227204E+04  d E =-.302272E+04  mag=     6.0000
  17 F= -.30227236E+04 E0= -.30227236E+04  d E =-.302272E+04  mag=     6.0000
   1 F= -.30227234E+04 E0= -.30227234E+04  d E =-.166576E-11  mag=     6.0000

  free  energy   TOTEN  =     -3022.72342261 eV
  energy  without entropy=    -3022.72342261  energy(sigma->0) =    -3022.72342261
```

Its potentials at the atoms were these. Its atoms are B 1 to 19, Cu 20 to 37, Br 38 to 163 and Pb 164 to 180.

```
       1 -34.9243       2 -35.1351       3 -34.8279       4 -34.8150       5 -34.8599
       6 -34.7948       7 -35.9270       8 -34.9753       9 -35.0005      10 -34.8928
      11 -34.9411      12 -34.8901      13 -34.8618      14 -34.9131      15 -35.0191
      16 -34.8359      17 -34.9553      18 -34.8534      19 -34.8736      20 -75.9110
      21 -75.9181      22 -75.9256      23 -75.9115      24 -75.8933      25 -75.9097
      26 -75.9139      27 -75.9131      28 -75.9173      29 -75.9057      30 -75.8952
      31 -75.9283      32 -75.9079      33 -75.9105      34 -75.9245      35 -75.9100
      36 -75.9067      37 -75.9112      38 -70.0095      39 -69.7474      40 -69.5576
      41 -70.5714      42 -69.4122      43 -69.5198      44 -69.7464      45 -69.5778
      46 -68.7086      47 -69.0490      48 -69.3812      49 -69.3812      50 -69.4049
      51 -70.7836      52 -69.5313      53 -69.5766      54 -69.7164      55 -68.6453
      56 -69.4402      57 -69.5842      58 -69.6084      59 -69.6240      60 -68.8127
      61 -68.9471      62 -69.4032      63 -69.4127      64 -69.4458      65 -68.8766
      66 -69.5437      67 -69.4587      68 -69.5507      69 -68.7648      70 -69.3815
      71 -69.5019      72 -69.6698      73 -69.5532      74 -68.6772      75 -68.9741
      76 -69.3731      77 -69.3882      78 -69.4000      79 -69.1803      80 -69.8391
      81 -69.6408      82 -69.5838      83 -68.7650      84 -69.4086      85 -69.5505
      86 -69.8194      87 -69.6003      88 -68.7540      89 -69.2078      90 -69.3704
      91 -69.3902      92 -69.4052      93 -69.2312      94 -69.7757      95 -69.6381
      96 -69.7146      97 -68.6739      98 -69.4202      99 -69.6316     100 -69.6981
     101 -69.6372     102 -69.0715     103 -69.7546     104 -69.3895     105 -69.4016
     106 -69.4526     107 -69.0923     108 -69.6507     109 -69.5122     110 -69.6482
     111 -68.7414     112 -69.3991     113 -69.5454     114 -69.7161     115 -69.6023
     116 -68.6329     117 -69.0418     118 -69.3832     119 -69.3932     120 -69.4056
     121 -69.0874     122 -69.8691     123 -69.6531     124 -69.5327     125 -70.5600
     126 -69.4216     127 -69.5155     128 -69.7241     129 -69.5657     130 -68.7426
     131 -69.0345     132 -69.3704     133 -69.3923     134 -69.3925     135 -69.2100
     136 -69.7531     137 -69.6901     138 -69.8274     139 -68.6552     140 -69.4353
     141 -69.5757     142 -69.6232     143 -69.6751     144 -69.0912     145 -68.9696
     146 -69.3894     147 -69.4161     148 -69.4480     149 -69.1127     150 -69.6625
     151 -69.5210     152 -69.6447     153 -68.7493     154 -69.3782     155 -69.5060
     156 -69.6642     157 -69.5701     158 -68.6157     159 -68.9621     160 -69.3839
     161 -69.3754     162 -69.3986     163 -69.0821     164-102.4063     165-102.5826
     166-102.2353     167-102.3395     168-102.4392     169-102.4747     170-102.7998
     171-102.8081     172-102.4087     173-102.3386     174-102.4390     175-102.4117
     176-102.8052     177-102.5763     178-102.4226     179-102.3290     180-102.4413
```

The difference from the perfect cell is −3022.7234 − (−3072.7285) = 50.005 eV, and E_corr = 0.126 − (+1)(0.058) = +0.068 eV. So the formation energy changes by (50.073) − (49.926) = +0.15 eV. The relaxation took 108 min of wall time on 60 CPU cores.

The tables and diagrams keep the smaller cell's energies, so that all the defects are treated alike.

### Equilibrium

A charge state's concentration is its sites per cm³ times exp(−E_f/kT), held below the number of sites, which a defect's charges share, and the Fermi level is where all charges cancel. Different defects don't compete for a site. Only the chosen site and its equivalents are counted. The entropy of vibrations and of spins is left out, as are clusters of defects. Free carriers follow Boltzmann's statistics in one parabolic valley, whose mass comes from the curvatures along x, y and z at the band's very edge. Those are taken from the calculation that relaxed the crystal with no Hubbard term and parallel spins. In a band this undercounts the states, and so the carriers, if there are several valleys, other bands near the edge, or a heavy direction between the axes. For holes the inverse masses along x, y and z are 0.651, 2.583 and 0.000, of which any under 0.02 in size counts as that, so the mass is (1² × 1.54 × 0.39 × 50.00)^(1/3) = 3.10, where the first factor is the edge's degeneracy. For electrons the inverse masses along x, y and z are 0.189, 0.672 and 0.000, of which any under 0.02 in size counts as that, so the mass is (1² × 5.29 × 1.49 × 50.00)^(1/3) = 7.33, where the first factor is the edge's degeneracy. With a net moment each edge is taken to have one spin, so a band offers (2πmkT/h²)^(3/2) states, which at 600 K is 1.9×10²⁰ cm⁻³ for holes and 7.0×10²⁰ cm⁻³ for electrons. The temperatures are chosen to show the trend, and aren't a recipe for growth. The crystal may not survive the higher ones.

#### Br-rich

|  | 450 K | 600 K | 750 K | 900 K | E_f at 600 K (eV) |
|---|---|---|---|---|---|
| Fermi level (eV) | 0.52 | 0.52 | 0.51 | 0.51 |  |
| Cu-on-Pb antisite at 0 (cm⁻³) | 5.5×10¹⁴ | 1.7×10¹⁶ | 1.4×10¹⁷ | 5.4×10¹⁷ | 0.53 |
| B vacancy at +1 (cm⁻³) | 5.6×10¹² | 6.3×10¹⁴ | 1.1×10¹⁶ | 6.9×10¹⁶ | 0.71 |
| B-on-Pb antisite at +1 (cm⁻³) | 1.0×10¹² | 1.8×10¹⁴ | 3.8×10¹⁵ | 3.0×10¹⁶ | 0.77 |
| Pb-on-Cu antisite at 0 (cm⁻³) | 7.1×10¹¹ | 1.2×10¹⁴ | 2.5×10¹⁵ | 2.0×10¹⁶ | 0.79 |
| Br interstitial at +1 (cm⁻³) | 5.1×10¹¹ | 1.0×10¹⁴ | 2.5×10¹⁵ | 2.1×10¹⁶ | 0.80 |
| Br interstitial at 0 (cm⁻³) | 2.2×10¹¹ | 4.9×10¹³ | 1.3×10¹⁵ | 1.1×10¹⁶ | 0.84 |
| B vacancy at 0 (cm⁻³) | 1.9×10¹¹ | 4.5×10¹³ | 1.2×10¹⁵ | 1.0×10¹⁶ | 0.84 |
| Br interstitial at −1 (cm⁻³) | 4.3×10⁹ | 2.2×10¹² | 9.7×10¹³ | 1.2×10¹⁵ | 1.00 |
| Pb-on-B antisite at 0 (cm⁻³) | 2.2×10⁹ | 1.6×10¹² | 7.9×10¹³ | 1.1×10¹⁵ | 1.02 |
| Cu-on-B antisite at −1 (cm⁻³) | 7.0×10⁸ | 5.7×10¹¹ | 3.3×10¹³ | 4.8×10¹⁴ | 1.07 |
| B vacancy at −1 (cm⁻³) | 3.9×10⁸ | 3.7×10¹¹ | 2.3×10¹³ | 3.6×10¹⁴ | 1.09 |
| Pb vacancy at 0 (cm⁻³) | 9.7×10⁷ | 1.5×10¹¹ | 1.2×10¹³ | 2.3×10¹⁴ | 1.14 |
| Pb-on-B antisite at +1 (cm⁻³) | 2.9×10⁷ | 6.9×10¹⁰ | 7.2×10¹² | 1.6×10¹⁴ | 1.18 |
| Pb-on-B antisite at −1 (cm⁻³) | 3.7×10⁷ | 6.3×10¹⁰ | 5.6×10¹² | 1.1×10¹⁴ | 1.18 |
| Free holes (cm⁻³) | 1.7×10¹⁴ | 8.8×10¹⁵ | 9.9×10¹⁶ | 5.2×10¹⁷ |  |
| Free electrons (cm⁻³) | 1.8×10¹⁴ | 9.7×10¹⁵ | 1.2×10¹⁷ | 6.4×10¹⁷ |  |
| Fermi level after cooling to 300 K (eV) | 0.64 | 0.71 | 0.71 | 0.71 |  |
| Free holes after cooling (cm⁻³) | 1.4×10⁹ | 9.2×10⁷ | 6.7×10⁷ | 7.5×10⁷ |  |
| Free electrons after cooling (cm⁻³) | 4.8×10¹² | 7.2×10¹³ | 9.8×10¹³ | 8.8×10¹³ |  |

For example, the Cu-on-Pb antisite at 0 has 5.4×10²⁰ sites per cm³, and at 600 K it costs 0.535 eV, where kT is 0.0517 eV. That gives 1.7×10¹⁶ cm⁻³.

The neutrality was solved again 300 times, with each formation energy drawn independently from its error bar. The middle 68% of those put the Fermi level at 600 K at 0.52 to 0.57 eV and the Cu-on-Pb antisite at 0 at 1.4×10¹⁶ to 2.1×10¹⁶ cm⁻³, and after cooling gave 1.1×10⁶ to 8.5×10⁹ free holes and 7.7×10¹¹ to 6.1×10¹⁵ free electrons per cm³.

#### Br-poor

|  | 450 K | 600 K | 750 K | 900 K | E_f at 600 K (eV) |
|---|---|---|---|---|---|
| Fermi level (eV) | 0.70 | 0.69 | 0.68 | 0.67 |  |
| B-on-Pb antisite at +1 (cm⁻³) | 1.8×10¹⁶ | 2.9×10¹⁷ | 1.6×10¹⁸ | 4.8×10¹⁸ | 0.39 |
| Cu interstitial at 0 (cm⁻³) | 1.9×10¹⁵ | 4.4×10¹⁶ | 2.9×10¹⁷ | 1.0×10¹⁸ | 0.49 |
| Cu-on-Pb antisite at 0 (cm⁻³) | 5.5×10¹⁴ | 1.7×10¹⁶ | 1.4×10¹⁷ | 5.4×10¹⁷ | 0.53 |
| Cu interstitial at +1 (cm⁻³) | 7.3×10¹³ | 4.6×10¹⁵ | 5.7×10¹⁶ | 3.1×10¹⁷ | 0.60 |
| Br vacancy at 0 (cm⁻³) | 5.6×10¹² | 5.5×10¹⁴ | 8.7×10¹⁵ | 5.5×10¹⁶ | 0.71 |
| Pb-on-Cu antisite at 0 (cm⁻³) | 7.1×10¹¹ | 1.2×10¹⁴ | 2.5×10¹⁵ | 2.0×10¹⁶ | 0.79 |
| Pb interstitial at +1 (cm⁻³) | 2.0×10¹¹ | 5.5×10¹³ | 1.6×10¹⁵ | 1.6×10¹⁶ | 0.83 |
| Cu interstitial at −1 (cm⁻³) | 2.0×10⁹ | 1.2×10¹² | 5.3×10¹³ | 6.6×10¹⁴ | 1.03 |
| Pb interstitial at 0 (cm⁻³) | 3.7×10⁸ | 4.1×10¹¹ | 2.7×10¹³ | 4.5×10¹⁴ | 1.09 |
| Pb interstitial at +2 (cm⁻³) | 5.7×10⁷ | 1.5×10¹¹ | 1.7×10¹³ | 4.3×10¹⁴ | 1.14 |
| B-on-Cu antisite at 0 (cm⁻³) | 3.2×10⁷ | 6.4×10¹⁰ | 6.2×10¹² | 1.3×10¹⁴ | 1.18 |
| Br interstitial at −1 (cm⁻³) | 2.4×10⁵ | 1.4×10⁹ | 2.4×10¹¹ | 7.3×10¹² | 1.38 |
| Br vacancy at +1 (cm⁻³) | 1.3×10⁵ | 1.3×10⁹ | 3.2×10¹¹ | 1.3×10¹³ | 1.38 |
| B interstitial at 0 (cm⁻³) | 1.6×10⁵ | 1.2×10⁹ | 2.5×10¹¹ | 9.1×10¹² | 1.39 |
| Free holes (cm⁻³) | 1.7×10¹² | 2.9×10¹⁴ | 7.1×10¹⁵ | 6.4×10¹⁶ |  |
| Free electrons (cm⁻³) | 1.8×10¹⁶ | 2.9×10¹⁷ | 1.6×10¹⁸ | 5.2×10¹⁸ |  |
| Fermi level after cooling to 300 K (eV) | 0.85 | 0.92 | 0.96 | 0.99 |  |
| Free holes after cooling (cm⁻³) | 3.6×10⁵ | 2.3×10⁴ | 4.2×10³ | 1.4×10³ |  |
| Free electrons after cooling (cm⁻³) | 1.8×10¹⁶ | 2.9×10¹⁷ | 1.6×10¹⁸ | 4.8×10¹⁸ |  |

For example, the B-on-Pb antisite at +1 has 5.4×10²⁰ sites per cm³, and at 600 K it costs 0.389 eV, where kT is 0.0517 eV. That gives 2.9×10¹⁷ cm⁻³.

The neutrality was solved again 300 times, with each formation energy drawn independently from its error bar. The middle 68% of those put the Fermi level at 600 K at 0.64 to 0.77 eV and the B-on-Pb antisite at +1 at 5.1×10¹⁶ to 1.3×10¹⁸ cm⁻³, and after cooling gave 5.0×10³ to 1.3×10⁵ free holes and 5.0×10¹⁶ to 1.3×10¹⁸ free electrons per cm³.

In cooling, each kind of defect keeps the number that it had when hot, and only its charge changes.

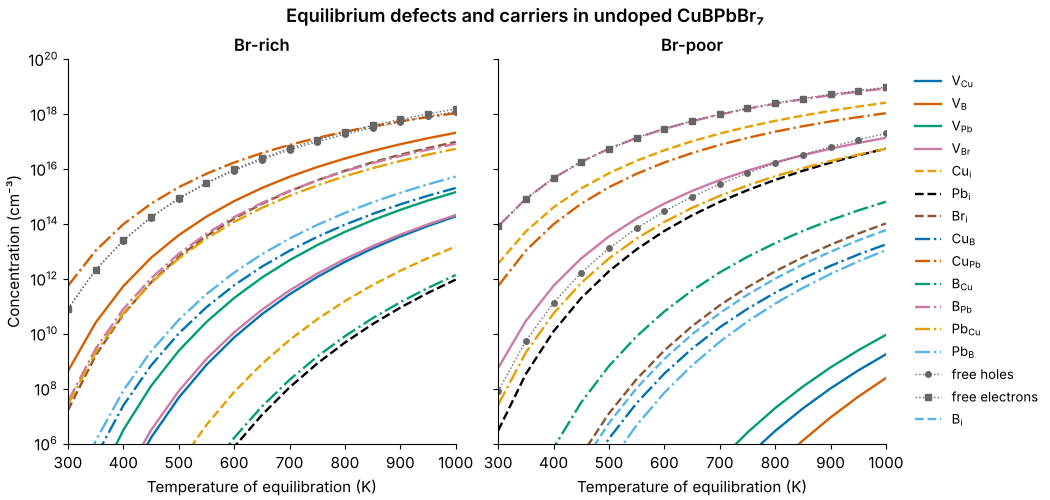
The concentrations of defects, summed over their charge states, and of carriers, if the crystal reaches equilibrium at each temperature. The formation energies and chemical potentials are those at 0 K. Two defects that compensate each other have nearly the same curve, so one can hide the other. What stays below the axis is left out.

#### With the masses of the whole bands

The calculation of the carriers' transport fitted the whole of its own r²SCAN+U bands, and gave density-of-states masses at 300 K of 5.54 for holes and 6.84 for electrons. Such masses change with the temperature, but held at those values they make 2(2πmkT/h²)^(3/2) at 600 K 9.3×10²⁰ and 1.3×10²¹ cm⁻³. Solving the neutrality again with them shows how much the masses matter.

| Condition | Fermi level at 600 K (eV) | Free holes (cm⁻³) | Free electrons (cm⁻³) | Holes after cooling (cm⁻³) | Electrons after cooling (cm⁻³) |
|---|---|---|---|---|---|
| Br-rich | 0.54 | 2.7×10¹⁶ | 2.7×10¹⁶ | 7.0×10⁸ | 8.2×10¹³ |
| Br-poor | 0.68 | 1.9×10¹⁵ | 3.9×10¹⁷ | 1.5×10⁵ | 3.9×10¹⁷ |

Everything else here keeps the masses at the edges.

### Limits on doping

Doping moves the Fermi level towards a band, which makes the defects of opposite sign cheaper, and it stops where one of them costs nothing. Each limit is taken at the point of the chemical potentials' region that favours it most, which a linear programme finds, and which can lie between corners. For p-type doping that is Δμ = −1.38 eV for Cu, −2.16 eV for B, −3.12 eV for Pb and 0.02 eV for Br. For n-type doping that is Δμ = −0.40 eV for Cu, −0.68 eV for B, −2.13 eV for Pb and −0.48 eV for Br. No native donor forbids p-type doping under the best conditions: the first, the B-on-Pb antisite at +1 (tied with the B vacancy at +1), would cost nothing only with the Fermi level 0.24 eV inside the band. No native acceptor forbids n-type doping under the best conditions: the first, the Pb vacancy at −2 (tied with the Cu interstitial at −1), would cost nothing only with the Fermi level 0.72 eV inside the band. This says nothing of whether a suitable dopant exists.

### Limits

The supercell has 120 atoms. In 180 atoms the energy changed by +0.05 eV for the Cu-on-Pb antisite at 0, +0.03 eV for the B vacancy at +1 and +0.15 eV for the B-on-Pb antisite at +1. Each kind was calculated on one site, from one start for each charge, except for the few that were started again, where the lowest corrected formation energy counts. Clusters and impurities are left out, so the commonest defect is only that among defects of single atoms. The crystal has covalent B–Br bonds, so a defect of a whole bonded group, which wasn't tried, could be cheaper. The diagrams, the sets and the equilibrium lack the B-on-Cu antisite at −1 and Br vacancy at −1, for which no run reached a usable energy. Of the 34 states that count, 1 hadn't finished relaxing. In 4 of the others the energy had nearly stopped falling, but a force of over 0.1 eV/Å was left. The error bars cover the k-points, the charge correction and the unfinished relaxation, and leave out the cell's size, the functional and any lower minimum that no start found. The gap of 1.10 eV is that of r²SCAN+rVV10+U, against 1.98 eV in HSE06, and the free carriers and doping limits depend on it. Charges beyond those listed weren't tried. Semilocal DFT tends to bind holes on anions too weakly. Self-trapping wasn't tried. The filling of the shells with U wasn't controlled, so part of an energy's change with k may be a change of filling. Spin–orbit coupling is left out. The balance between an ion's charges, and so the levels and chemical potentials, depends on U. The ions' moments start with 4 Cu up and 2 Cu down in the cell of 60 atoms, an order taken from the study of its magnetism. A Hubbard term is added, with U − J = 3.1 eV on the d shell of Cu (fitted so that the shell has HSE06's moment), in the crystal and in every phase that holds that element.

## Optical transitions of the defects in polymorph S4 of CuBPbBr₇

Light moves an electron faster than the atoms can follow. So a defect absorbs at its level's distance from a band plus the energy by which its new charge then relaxes, and emits at that distance less the relaxation of its old one. Each of those relaxation energies needs one charge calculated with the atoms where the other charge had left them.

The supercell of 120 atoms, the settings of VASP's r²SCAN+rVV10+U, the formation energy and the crystal's chemical potentials are those of the native point defects. There the perfect cell's energy was −2048.2926 eV, and the band edges gave E_v = −0.148 eV and a gap of 1.10 eV.

In such a cell the atoms screen the old charge q′, and only the electrons screen the new one, q. A unit charge's images cost 0.2313 eV with the electronic permittivity (as DFT gave it for the dielectric response, with principal values of 3.38, 3.64 and 4.21) and 0.0685 eV with the static one, so the relaxed atoms hold a charge p = −q′(1 − 0.0685/0.2313). After Gake, Kumagai, Freysoldt and Oba, the correction is then the old charge's own, less 0.2313(q′ + p)², plus 0.2313(q + p)², less (q + p)C + (q − q′)C′. C is the constant by which the sudden change of potential at the far atoms differs from a point charge's, and C′ is the old charge's such constant, from its table. That point charge is put on the atom with the largest share of the orbital, if that is over a quarter, and otherwise on the defect. A transition's error bar has those two constants' scatter and the two states' change with k. Levels in the gap were taken with common defects first. The list needn't be complete, and some of its defects may be rare.

### The B vacancy (+1/0)

Among the native defects, the two relaxed states gave these values.

| State | E_defect − E_perfect (eV) | Far atoms' constant (V) | E_corr (eV) | E_f against the pure elements, at E_F = 0 (eV) |
|---|---|---|---|---|
| B vacancy at +1 | 9.879 | 0.079 | −0.011 | 2.40 |
| B vacancy at 0 | 10.374 | 0.000 | 0.000 | 3.05 |

At charge +1, with the atoms of charge 0, VASP ended with these iterations and levels, in eV.

```
       N       E                     dE             d eps       ncg     rms          rms(c)
...
DAV:  15    -0.203779440131E+04   -0.59326E-02   -0.69790E-02  2664   0.848E-01    0.479E-01
DAV:  16    -0.203779397445E+04    0.42686E-03   -0.10889E-02  2640   0.352E-01    0.444E-01
DAV:  17    -0.203779457539E+04   -0.60094E-03   -0.35894E-03  2208   0.306E-01    0.304E-01
DAV:  18    -0.203779561820E+04   -0.10428E-02   -0.10875E-02  2528   0.358E-01    0.152E-01
DAV:  19    -0.203779606233E+04   -0.44413E-03   -0.35073E-03  2472   0.192E-01    0.134E-01
DAV:  20    -0.203779619456E+04   -0.13224E-03   -0.42708E-04  1176   0.633E-02
   1 F= -.20377962E+04 E0= -.20377939E+04  d E =-.468496E-02  mag=     4.0000

  free  energy   TOTEN  =     -2037.79619456 eV
  energy  without entropy=    -2037.79150960  energy(sigma->0) =    -2037.79385208

 spin component 1
 k-point     1 :       0.2300   -0.0220    0.0000
  band No.  band energies     occupation
    457      -0.3255      1.00000
    458      -0.2888      1.00000
    459      -0.2809      1.00000
    460      -0.2452      1.00000
    461      -0.2279      1.00000
    462      -0.1974      1.00000
    463       0.0633      0.00000
    464       0.8457      0.00000
    465       1.0232      0.00000
    466       1.0408      0.00000
    467       1.1439      0.00000
    468       1.9340      0.00000
 spin component 2
 k-point     1 :       0.2300   -0.0220    0.0000
  band No.  band energies     occupation
    453      -0.3686      1.00000
    454      -0.3524      1.00000
    455      -0.3219      1.00000
    456      -0.2761      1.00000
    457      -0.2314      0.99852
    458      -0.2084      0.91011
    459      -0.1705      0.09137
    460       0.7088      0.00000
    461       0.9449      0.00000
    462       0.9830      0.00000
    463       1.0208      0.00000
    464       1.1153      0.00000
```

This single point took 24 min of wall time on 16 CPU cores. Its potentials at the atoms were these, and are compared with those of the old charge's relaxed cell. Its atoms are B 1 to 11, Cu 12 to 23, Br 24 to 107 and Pb 108 to 119.

```
       1 -34.7872       2 -34.8081       3 -34.8432       4 -34.8082       5 -34.8666
       6 -34.7864       7 -34.8155       8 -34.8581       9 -34.8734      10 -34.8038
      11 -34.8308      12 -76.1169      13 -76.0295      14 -75.9808      15 -76.0321
      16 -76.0723      17 -76.2333      18 -76.0349      19 -75.9842      20 -76.0277
      21 -76.0900      22 -76.1846      23 -76.0803      24 -69.6173      25 -69.4769
      26 -69.5416      27 -68.8267      28 -69.4642      29 -69.4563      30 -69.5678
      31 -69.5394      32 -68.6201      33 -68.9985      34 -69.5363      35 -69.5516
      36 -69.5003      37 -69.0831      38 -70.2858      39 -71.1553      40 -69.5368
      41 -68.7339      42 -69.6159      43 -69.4595      44 -69.6231      45 -69.5170
      46 -68.6423      47 -69.1008      48 -69.4742      49 -69.4914      50 -69.5986
      51 -69.5101      52 -69.6116      53 -69.5521      54 -70.2122      55 -68.6875
      56 -69.7276      57 -69.5252      58 -69.6194      59 -69.5638      60 -68.7250
      61 -69.0518      62 -69.5536      63 -70.2313      64 -69.6975      65 -69.0227
      66 -69.6219      67 -69.4922      68 -69.5606      69 -68.7553      70 -69.5027
      71 -69.4566      72 -69.5653      73 -69.5368      74 -68.6249      75 -68.9920
      76 -69.4832      77 -69.4909      78 -69.4604      79 -69.0211      80 -69.6929
      81 -69.5562      82 -69.5157      83 -68.6702      84 -69.6828      85 -69.4599
      86 -69.6417      87 -69.5135      88 -68.6505      89 -69.0693      90 -69.5316
      91 -69.5332      92 -69.7070      93 -69.0897      94 -69.5898      95 -69.5188
      96 -69.5792      97 -68.6834      98 -69.5738      99 -69.5187     100 -69.6093
     101 -69.5885     102 -68.8658     103 -69.0461     104 -69.8687     105 -69.5870
     106 -69.5412     107 -68.9970     108-102.3022     109-102.4759     110-102.3384
     111-102.4253     112-102.4840     113-102.3678     114-102.2940     115-102.4355
     116-102.3393     117-102.3658     118-102.4822     119-102.3398
```

Here p = 0.000, and C = 0.077 V with a scatter of 0.196 V, so the correction is 0.000 − 0.2313 × (0.000)² + 0.2313 × (1.000)² − (1.000)(0.077) − (+1)(0.000) = +0.154 eV. Charge +1 then relaxes by (−2037.7939 + (0.154)) − (−2038.4141 + (−0.011)) = 0.79 eV. At these atoms the hole is spread widely enough to count as a band's, so the defect's own relaxation energy may be larger than this.

At charge 0, with the atoms of charge +1, VASP ended with these iterations and levels, in eV.

```
       N       E                     dE             d eps       ncg     rms          rms(c)
DAV:   1    -0.203729290900E+04   -0.20373E+04   -0.65777E-03  1160   0.132E-01    0.316E-01
DAV:   2    -0.203729286384E+04    0.45160E-04   -0.39155E-04  1032   0.846E-02    0.293E-01
DAV:   3    -0.203729282181E+04    0.42034E-04   -0.21994E-04  1024   0.389E-02
   1 F= -.20372928E+04 E0= -.20372898E+04  d E =-.603937E-02  mag=     3.0000

  free  energy   TOTEN  =     -2037.29282181 eV
  energy  without entropy=    -2037.28678244  energy(sigma->0) =    -2037.28980213

 spin component 1
 k-point     1 :       0.2300   -0.0220    0.0000
  band No.  band energies     occupation
    457      -0.0705      1.00000
    458       0.0234      1.00000
    459       0.0602      1.00000
    460       0.2257      1.00000
    461       0.2475      1.00000
    462       0.7690      1.00000
    463       1.3704      0.00000
    464       1.4562      0.00000
    465       1.4855      0.00000
    466       1.5830      0.00000
    467       1.7057      0.00000
    468       2.2883      0.00000
 spin component 2
 k-point     1 :       0.2300   -0.0220    0.0000
  band No.  band energies     occupation
    454      -0.1579      1.00000
    455      -0.1551      1.00000
    456      -0.0928      1.00000
    457      -0.0566      1.00000
    458      -0.0117      1.00000
    459       1.3612      0.86842
    460       1.3928      0.13142
    461       1.4280      0.00015
    462       1.4905      0.00000
    463       1.5969      0.00000
    464       1.6546      0.00000
    465       1.6998      0.00000
```

This single point took 48 min of wall time on 16 CPU cores. Its potentials at the atoms were these, and are compared with those of the old charge's relaxed cell. Its atoms are B 1 to 11, Cu 12 to 23, Br 24 to 107 and Pb 108 to 119.

```
       1 -34.9382       2 -34.9130       3 -34.9333       4 -34.9620       5 -34.8443
       6 -34.9525       7 -34.9239       8 -34.9755       9 -34.8094      10 -34.9926
      11 -34.9114      12 -75.4631      13 -75.1095      14 -75.4912      15 -75.7012
      16 -75.6918      17 -73.8787      18 -75.5144      19 -75.5162      20 -75.4614
      21 -75.5515      22 -75.4358      23 -75.5178      24 -69.7987      25 -69.5590
      26 -69.5534      27 -68.8953      28 -69.0588      29 -69.6162      30 -69.7938
      31 -69.6436      32 -68.9555      33 -69.3083      34 -68.9406      35 -68.9614
      36 -69.0039      37 -69.3024      38 -70.1417      39 -70.3062      40 -69.5972
      41 -70.1415      42 -69.2652      43 -69.5800      44 -69.8002      45 -69.6387
      46 -68.9301      47 -69.2938      48 -69.1334      49 -69.1408      50 -69.2668
      51 -69.3623      52 -69.6458      53 -69.4974      54 -69.6745      55 -68.9456
      56 -68.8064      57 -69.5827      58 -69.8309      59 -69.6029      60 -69.0508
      61 -69.3977      62 -69.0939      63 -69.3545      64 -68.7465      65 -69.3387
      66 -69.7978      67 -69.5805      68 -69.5330      69 -68.8837      70 -68.9975
      71 -69.6337      72 -69.8164      73 -69.6647      74 -68.9687      75 -69.3431
      76 -69.0579      77 -69.0495      78 -69.0890      79 -69.2658      80 -69.7126
      81 -69.4943      82 -69.5596      83 -69.0984      84 -69.1067      85 -69.5953
      86 -69.8555      87 -69.6233      88 -68.9005      89 -69.3551      90 -69.1058
      91 -69.0713      92 -69.1876      93 -69.4090      94 -69.7776      95 -69.5602
      96 -69.4608      97 -68.9136      98 -69.0250      99 -69.6305     100 -69.8675
     101 -69.6293     102 -69.0087     103 -69.7687     104 -68.9142     105 -69.1433
     106 -69.0913     107 -69.2938     108-102.6406     109-102.5718     110-102.6370
     111-102.8491     112-102.7510     113-102.6769     114-102.6503     115-102.6514
     116-102.6605     117-102.9308     118-102.8317     119-102.6528
```

Here p = −0.704, and C = −0.056 V with a scatter of 0.162 V, so the correction is −0.011 − 0.2313 × (0.296)² + 0.2313 × (−0.704)² − (−0.704)(−0.056) − (−1)(0.079) = +0.123 eV. Charge 0 then relaxes by (−2037.2898 + (0.123)) − (−2037.9189 + (0.000)) = 0.75 eV.

The level is the difference of the two formation energies, 3.05 − (2.40) = 0.65 eV above the valence band. No band shape: the two structures differ by up to 1.8 Å, by a rebuilding or a change of site, so absorption and emission needn't belong to one cycle. A carrier spread out at the other charge's atoms, so the marked energies may be only bounds, with no band shape.

| The carrier comes from or goes to the | Zero-phonon line (eV) | Absorption (eV) | Emission (eV) | Width at 300 K (eV) |
|---|---|---|---|---|
| conduction band | 1.10 − 0.65 = 0.44 | 0.44 + 0.79 = 1.23 ± 0.20 or more | 0.44 − 0.75 = −0.31 ± 0.24 (so no light) |  |
| valence band | 0.65 | 0.65 + 0.75 = 1.41 ± 0.24 | 0.65 − 0.79 = −0.13 ± 0.20 or less (so no light) |  |

### The B vacancy (0/−1)

Among the native defects, the two relaxed states gave these values.

| State | E_defect − E_perfect (eV) | Far atoms' constant (V) | E_corr (eV) | E_f against the pure elements, at E_F = 0 (eV) |
|---|---|---|---|---|
| B vacancy at 0 | 10.374 | 0.000 | 0.000 | 3.05 |
| B vacancy at −1 | 10.904 | 0.018 | 0.086 | 3.82 |

At charge 0, with the atoms of charge −1, VASP ended with these iterations and levels, in eV.

```
       N       E                     dE             d eps       ncg     rms          rms(c)
...
DAV:  16    -0.203740849575E+04    0.36254E-02   -0.20035E-02  2544   0.448E-01    0.396E-01
DAV:  17    -0.203740629407E+04    0.22017E-02   -0.19960E-02  2976   0.500E-01    0.308E-01
DAV:  18    -0.203740545478E+04    0.83929E-03   -0.13350E-02  2552   0.237E-01    0.248E-01
DAV:  19    -0.203740422781E+04    0.12270E-02   -0.41075E-03  2152   0.204E-01    0.139E-01
DAV:  20    -0.203740391373E+04    0.31408E-03   -0.28324E-03  2096   0.155E-01    0.113E-01
DAV:  21    -0.203740396870E+04   -0.54973E-04   -0.19048E-03  1880   0.913E-02
   1 F= -.20374040E+04 E0= -.20374005E+04  d E =-.687171E-02  mag=     3.0000

  free  energy   TOTEN  =     -2037.40396870 eV
  energy  without entropy=    -2037.39709700  energy(sigma->0) =    -2037.40053285

 spin component 1
 k-point     1 :       0.2300   -0.0220    0.0000
  band No.  band energies     occupation
    457      -0.2701      1.00000
    458      -0.2625      1.00000
    459      -0.2420      1.00000
    460      -0.2314      0.99999
    461      -0.2051      0.99141
    462      -0.1864      0.85609
    463      -0.1569      0.15251
    464       1.0219      0.00000
    465       1.0501      0.00000
    466       1.1146      0.00000
    467       1.1358      0.00000
    468       2.1324      0.00000
 spin component 2
 k-point     1 :       0.2300   -0.0220    0.0000
  band No.  band energies     occupation
    454      -0.3269      1.00000
    455      -0.2955      1.00000
    456      -0.2792      1.00000
    457      -0.2586      1.00000
    458      -0.2371      1.00000
    459      -0.2155      1.00000
    460       0.9135      0.00000
    461       0.9207      0.00000
    462       0.9381      0.00000
    463       0.9550      0.00000
    464       1.1038      0.00000
    465       1.1245      0.00000
```

This single point took 17 min of wall time on 16 CPU cores. Its potentials at the atoms were these, and are compared with those of the old charge's relaxed cell. Its atoms are B 1 to 11, Cu 12 to 23, Br 24 to 107 and Pb 108 to 119.

```
       1 -34.8124       2 -34.9920       3 -34.9004       4 -34.8621       5 -34.9202
       6 -34.7988       7 -34.9204       8 -34.9078       9 -34.8144      10 -34.8678
      11 -34.9014      12 -76.0917      13 -76.0886      14 -76.0875      15 -76.0849
      16 -76.0545      17 -76.0971      18 -76.0966      19 -76.0927      20 -76.0639
      21 -76.0260      22 -76.0401      23 -76.0929      24 -69.7536      25 -69.6492
      26 -69.6177      27 -68.7140      28 -69.5868      29 -69.5277      30 -69.5806
      31 -69.6057      32 -68.6173      33 -69.0527      34 -69.5692      35 -69.5698
      36 -69.5660      37 -68.8383      38 -68.5214      39 -70.0492      40 -69.6364
      41 -68.9089      42 -69.6318      43 -69.4971      44 -69.6911      45 -69.5405
      46 -68.7926      47 -68.9717      48 -69.5661      49 -69.5818      50 -69.6139
      51 -69.2600      52 -69.6762      53 -69.5943      54 -69.9381      55 -68.6184
      56 -69.5853      57 -69.5700      58 -69.6427      59 -69.6197      60 -68.6908
      61 -69.0487      62 -69.5504      63 -69.5516      64 -69.5893      65 -68.9684
      66 -69.7343      67 -69.6080      68 -69.6258      69 -68.9316      70 -69.5687
      71 -69.5295      72 -69.5385      73 -69.6086      74 -68.5826      75 -69.0362
      76 -69.5739      77 -69.5690      78 -69.5860      79 -69.2046      80 -69.6562
      81 -69.4674      82 -69.8488      83 -68.8481      84 -69.5575      85 -69.4918
      86 -69.7107      87 -69.5412      88 -68.7107      89 -68.9810      90 -69.5073
      91 -69.5531      92 -69.5528      93 -69.1409      94 -69.6658      95 -69.5780
      96 -69.4845      97 -68.6312      98 -69.5703      99 -69.5736     100 -69.6484
     101 -69.6197     102 -68.6636     103 -69.0500     104 -69.5434     105 -69.5492
     106 -69.5970     107 -69.0537     108-102.3252     109-102.1864     110-102.4198
     111-102.4624     112-102.4171     113-102.3429     114-102.3169     115-102.4552
     116-102.3615     117-102.4915     118-102.4162     119-102.3650
```

Here p = 0.704, and C = 0.066 V with a scatter of 0.175 V, so the correction is 0.086 − 0.2313 × (−0.296)² + 0.2313 × (0.704)² − (0.704)(0.066) − (+1)(0.018) = +0.116 eV. Charge 0 then relaxes by (−2037.4005 + (0.116)) − (−2037.9189 + (0.000)) = 0.63 eV. At these atoms the hole is spread widely enough to count as a band's, so the defect's own relaxation energy may be larger than this.

At charge −1, with the atoms of charge 0, VASP ended with these iterations and levels, in eV.

```
       N       E                     dE             d eps       ncg     rms          rms(c)
DAV:   1    -0.203698903900E+04   -0.20370E+04   -0.56821E-03  1136   0.158E-01    0.117E+00
DAV:   2    -0.203698727283E+04    0.17662E-02   -0.11482E-03  1064   0.158E-01    0.102E+00
DAV:   3    -0.203698676160E+04    0.51123E-03   -0.49769E-04  1024   0.962E-02
   1 F= -.20369868E+04 E0= -.20369824E+04  d E =-.865065E-02  mag=     4.0000

  free  energy   TOTEN  =     -2036.98676160 eV
  energy  without entropy=    -2036.97811095  energy(sigma->0) =    -2036.98243627

 spin component 1
 k-point     1 :       0.2300   -0.0220    0.0000
  band No.  band energies     occupation
    458      -0.2000      1.00000
    459      -0.1297      1.00000
    460      -0.0865      1.00000
    461       0.1399      1.00000
    462       0.1898      1.00000
    463       0.9347      1.00000
    464       1.1544      0.00000
    465       1.2391      0.00000
    466       1.2575      0.00000
    467       1.3558      0.00000
    468       2.9974      0.00000
    469       3.0045      0.00000
 spin component 2
 k-point     1 :       0.2300   -0.0220    0.0000
  band No.  band energies     occupation
    454      -0.2919      1.00000
    455      -0.2774      1.00000
    456      -0.2158      1.00000
    457      -0.0723      1.00000
    458       0.2433      1.00000
    459       1.0557      0.77424
    460       1.0773      0.22072
    461       1.1028      0.00504
    462       1.1547      0.00000
    463       1.2446      0.00000
    464       1.2795      0.00000
    465       1.4211      0.00000
```

This single point took 38 min of wall time on 16 CPU cores. Its potentials at the atoms were these, and are compared with those of the old charge's relaxed cell. Its atoms are B 1 to 11, Cu 12 to 23, Br 24 to 107 and Pb 108 to 119.

```
       1 -35.0580       2 -34.9415       3 -35.0189       4 -35.0947       5 -34.9151
       6 -35.0519       7 -34.9627       8 -35.0306       9 -34.6262      10 -35.0909
      11 -34.8691      12 -75.8063      13 -75.6008      14 -75.8340      15 -75.9439
      16 -75.8982      17 -74.8984      18 -75.8407      19 -75.8766      20 -75.8264
      21 -75.8371      22 -75.6495      23 -75.8418      24 -69.7579      25 -69.6342
      26 -69.5958      27 -68.6011      28 -69.4125      29 -69.7648      30 -69.8549
      31 -69.8008      32 -68.8861      33 -69.2191      34 -69.3383      35 -69.3339
      36 -69.3600      37 -69.0365      38 -68.8460      39 -69.5727      40 -69.6587
      41 -68.6823      42 -69.4381      43 -69.7102      44 -69.7999      45 -69.7713
      46 -68.8014      47 -69.0740      48 -69.4358      49 -69.4365      50 -69.4873
      51 -69.0655      52 -69.7083      53 -69.5327      54 -68.7270      55 -68.8224
      56 -69.1591      57 -69.6864      58 -69.9017      59 -69.7306      60 -68.7832
      61 -69.1486      62 -69.3647      63 -69.3331      64 -69.1647      65 -69.2174
      66 -69.7688      67 -69.6582      68 -69.6304      69 -68.6123      70 -69.3494
      71 -69.7596      72 -69.8490      73 -69.8058      74 -68.8865      75 -69.2142
      76 -69.4057      77 -69.4009      78 -69.4263      79 -69.1230      80 -69.4347
      81 -69.3095      82 -69.6138      83 -68.6807      84 -69.3332      85 -69.7066
      86 -69.8133      87 -69.7755      88 -68.7845      89 -69.0558      90 -69.4026
      91 -69.3904      92 -69.4097      93 -69.0896      94 -69.6674      95 -69.4935
      96 -69.2822      97 -68.8252      98 -69.3581      99 -69.7114     100 -69.8884
     101 -69.7341     102 -68.7915     103 -69.1352     104 -69.2328     105 -69.3603
     106 -69.3918     107 -69.2212     108-102.5819     109-102.1691     110-102.4936
     111-102.4464     112-102.4805     113-102.5353     114-102.5734     115-102.4123
     116-102.4897     117-102.4349     118-102.4722     119-102.5540
```

Here p = 0.000, and C = −0.089 V with a scatter of 0.259 V, so the correction is 0.000 − 0.2313 × (0.000)² + 0.2313 × (−1.000)² − (−1.000)(−0.089) − (−1)(0.000) = +0.142 eV. Charge −1 then relaxes by (−2036.9824 + (0.142)) − (−2037.3891 + (0.086)) = 0.46 eV. At these atoms the electron is spread widely enough to count as a band's, so the defect's own relaxation energy may be larger than this.

The level is the difference of the two formation energies, 3.82 − (3.05) = 0.76 eV above the valence band. No band shape: the two structures differ by up to 2.2 Å, by a rebuilding or a change of site, so absorption and emission needn't belong to one cycle. A carrier spread out at the other charge's atoms, so the marked energies may be only bounds, with no band shape.

| The carrier comes from or goes to the | Zero-phonon line (eV) | Absorption (eV) | Emission (eV) | Width at 300 K (eV) |
|---|---|---|---|---|
| conduction band | 1.10 − 0.76 = 0.33 | 0.33 + 0.63 = 0.97 ± 0.27 or more | 0.33 − 0.46 = −0.13 ± 0.26 or less (so no light) |  |
| valence band | 0.76 | 0.76 + 0.46 = 1.23 ± 0.26 or more | 0.76 − 0.63 = 0.13 ± 0.27 or less |  |

### The Br vacancy (+1/0)

Among the native defects, the two relaxed states gave these values.

| State | E_defect − E_perfect (eV) | Far atoms' constant (V) | E_corr (eV) | E_f against the pure elements, at E_F = 0 (eV) |
|---|---|---|---|---|
| Br vacancy at +1 | 14.446 | 0.086 | −0.018 | 1.22 |
| Br vacancy at 0 | 14.302 | 0.000 | 0.000 | 1.24 |

At charge +1, with the atoms of charge 0, VASP ended with these iterations and levels, in eV.

```
       N       E                     dE             d eps       ncg     rms          rms(c)
...
DAV:  22    -0.203393139714E+04   -0.37524E-03   -0.10486E-03  1488   0.318E-01    0.780E-01
DAV:  23    -0.203393017435E+04    0.12228E-02   -0.15392E-03  1592   0.433E-01    0.256E-01
DAV:  24    -0.203393087998E+04   -0.70563E-03   -0.37588E-03  2192   0.313E-01    0.955E-01
DAV:  25    -0.203392960002E+04    0.12800E-02   -0.38447E-03  2360   0.303E-01    0.605E-01
DAV:  26    -0.203393012501E+04   -0.52500E-03   -0.44157E-04  1216   0.124E-01    0.587E-01
DAV:  27    -0.203393001125E+04    0.11376E-03   -0.50699E-04  1232   0.275E-01
   1 F= -.20339300E+04 E0= -.20339231E+04  d E =-.139119E-01  mag=     3.9999

  free  energy   TOTEN  =     -2033.93001125 eV
  energy  without entropy=    -2033.91609940  energy(sigma->0) =    -2033.92305533

 spin component 1
 k-point     1 :       0.2300   -0.0220    0.0000
  band No.  band energies     occupation
    455      -0.2616      1.00000
    456      -0.1788      1.00000
    457      -0.1621      1.00000
    458      -0.1456      0.99982
    459      -0.1248      0.98202
    460      -0.1115      0.87643
    461      -0.0799      0.14172
    462       0.4864      0.00000
    463       0.6476      0.00000
    464       0.7436      0.00000
    465       3.2446      0.00000
    466       3.2675      0.00000
 spin component 2
 k-point     1 :       0.2300   -0.0220    0.0000
  band No.  band energies     occupation
    451      -0.2644      1.00000
    452      -0.1801      1.00000
    453      -0.1631      1.00000
    454      -0.1471      0.99976
    455      -0.1253      0.97457
    456      -0.1136      0.87025
    457      -0.0833      0.15543
    458       0.6393      0.00000
    459       0.6834      0.00000
    460       0.7825      0.00000
    461       0.8777      0.00000
    462       0.9562      0.00000
```

This single point took 20 min of wall time on 16 CPU cores. Its potentials at the atoms were these, and are compared with those of the old charge's relaxed cell. Its atoms are B 1 to 12, Cu 13 to 24, Br 25 to 107 and Pb 108 to 119.

```
       1 -34.8577       2 -34.9042       3 -34.8076       4 -34.8447       5 -34.8582
       6 -34.8116       7 -34.8414       8 -34.9119       9 -34.8141      10 -34.8601
      11 -34.8824      12 -34.8149      13 -76.2061      14 -76.2391      15 -76.3731
      16 -76.1820      17 -76.4283      18 -76.2512      19 -76.2295      20 -76.4121
      21 -76.3693      22 -76.5076      23 -76.3850      24 -76.3021      25 -69.6406
      26 -69.5724      27 -69.5674      28 -68.5587      29 -70.0230      30 -69.5420
      31 -69.5767      32 -69.6211      33 -68.5444      34 -68.8918      35 -69.6960
      36 -69.6991      37 -69.7438      38 -68.8933      39 -69.5804      40 -69.5560
      41 -69.7066      42 -68.5627      43 -70.1770      44 -69.5280      45 -69.5414
      46 -69.6348      47 -68.5726      48 -68.8982      49 -70.2219      50 -70.0391
      51 -68.8916      52 -69.5346      53 -69.4863      54 -69.6238      55 -68.5493
      56 -69.7006      57 -69.4976      58 -69.6109      59 -69.5643      60 -68.5538
      61 -68.8974      62 -69.7745      63 -69.7656      64 -69.6988      65 -68.8836
      66 -69.6469      67 -69.5892      68 -69.5624      69 -68.5593      70 -69.7960
      71 -69.5499      72 -69.5814      73 -69.6816      74 -68.5429      75 -68.8902
      76 -69.7369      77 -69.8042      78 -70.0664      79 -68.8978      80 -69.5909
      81 -69.5676      82 -69.6853      83 -68.5630      84 -70.4098      85 -69.5164
      86 -69.5504      87 -69.6351      88 -68.5721      89 -68.8964      90 -69.8383
      91 -70.3695      92 -69.9654      93 -68.8917      94 -69.5344      95 -69.4870
      96 -69.6436      97 -68.5567      98 -69.7578      99 -69.5119     100 -69.6275
     101 -69.5675     102 -68.5547     103 -68.8938     104 -69.7464     105 -69.8613
     106 -69.7469     107 -68.8829     108-102.2099     109-102.2200     110-102.2332
     111-102.2386     112-102.2322     113-102.2286     114-102.2096     115-102.2243
     116-102.2386     117-102.2374     118-102.2308     119-102.2315
```

Here p = 0.000, and C = 0.061 V with a scatter of 0.120 V, so the correction is 0.000 − 0.2313 × (0.000)² + 0.2313 × (1.000)² − (1.000)(0.061) − (+1)(0.000) = +0.171 eV. Charge +1 then relaxes by (−2033.9231 + (0.171)) − (−2033.8468 + (−0.018)) = 0.11 eV.

At charge 0, with the atoms of charge +1, VASP ended with these iterations and levels, in eV.

```
       N       E                     dE             d eps       ncg     rms          rms(c)
...
DAV:  12    -0.203386037151E+04    0.33256E-01   -0.87690E-01  2640   0.419E+00    0.126E+00
DAV:  13    -0.203386299071E+04   -0.26192E-02   -0.15669E-01  2736   0.124E+00    0.733E-01
DAV:  14    -0.203386558489E+04   -0.25942E-02   -0.31026E-02  2656   0.963E-01    0.512E-01
DAV:  15    -0.203386687320E+04   -0.12883E-02   -0.13083E-02  2560   0.703E-01    0.281E-01
DAV:  16    -0.203386892508E+04   -0.20519E-02   -0.66997E-03  2432   0.247E-01    0.182E-01
DAV:  17    -0.203386887055E+04    0.54529E-04   -0.17874E-03  2056   0.336E-01
   1 F= -.20338689E+04 E0= -.20338689E+04  d E =-.342042E-11  mag=     2.9999

  free  energy   TOTEN  =     -2033.86887055 eV
  energy  without entropy=    -2033.86887055  energy(sigma->0) =    -2033.86887055

 spin component 1
 k-point     1 :       0.2300   -0.0220    0.0000
  band No.  band energies     occupation
    455      -0.3205      1.00000
    456      -0.2945      1.00000
    457      -0.2733      1.00000
    458      -0.2694      1.00000
    459      -0.2555      1.00000
    460       0.3608      1.00000
    461       0.9452      0.00000
    462       0.9731      0.00000
    463       1.0813      0.00000
    464       1.1441      0.00000
    465       3.0729      0.00000
    466       3.0921      0.00000
 spin component 2
 k-point     1 :       0.2300   -0.0220    0.0000
  band No.  band energies     occupation
    452      -0.3488      1.00000
    453      -0.3328      1.00000
    454      -0.3183      1.00000
    455      -0.2937      1.00000
    456      -0.2713      1.00000
    457      -0.1295      1.00000
    458       0.9286      0.00000
    459       0.9552      0.00000
    460       0.9843      0.00000
    461       1.0921      0.00000
    462       1.1278      0.00000
    463       1.2612      0.00000
```

This single point took 21 min of wall time on 16 CPU cores. Its potentials at the atoms were these, and are compared with those of the old charge's relaxed cell. Its atoms are B 1 to 12, Cu 13 to 24, Br 25 to 107 and Pb 108 to 119.

```
       1 -34.9358       2 -34.9191       3 -34.9202       4 -34.8712       5 -34.9654
       6 -34.9234       7 -34.9147       8 -34.8990       9 -34.9263      10 -34.8773
      11 -34.9404      12 -34.9239      13 -76.0865      14 -76.0806      15 -74.6912
      16 -74.6580      17 -75.9398      18 -76.0942      19 -76.0100      20 -76.0523
      21 -76.0747      22 -76.1050      23 -76.0825      24 -76.0284      25 -69.7106
      26 -69.5966      27 -69.6351      28 -68.6954      29 -69.3146      30 -69.6320
      31 -69.7070      32 -69.6831      33 -68.7132      34 -69.0924      35 -69.5857
      36 -69.5701      37 -69.5912      38 -69.0547      39 -69.6764      40 -69.5414
      41 -69.6106      42 -68.7124      43 -69.3775      44 -69.5864      45 -69.6824
      46 -69.6311      47 -68.7009      48 -69.0878      49 -69.4996      50 -69.3581
      51 -69.0924      52 -69.6845      53 -69.5860      54 -69.6045      55 -68.7146
      56 -69.5822      57 -69.6053      58 -69.7525      59 -69.6437      60 -68.7226
      61 -69.0840      62 -69.4615      63 -69.5683      64 -69.5772      65 -69.0948
      66 -69.7018      67 -69.5765      68 -69.6383      69 -68.6937      70 -69.5702
      71 -69.6126      72 -69.7114      73 -69.6402      74 -68.7179      75 -69.0944
      76 -69.5364      77 -69.5511      78 -69.3310      79 -69.0564      80 -69.6767
      81 -69.5504      82 -69.6273      83 -68.7151      84 -69.7381      85 -69.5920
      86 -69.6867      87 -69.6560      88 -68.6951      89 -69.0844      90 -69.5477
      91 -69.6192      92 -69.6564      93 -69.0914      94 -69.6827      95 -69.5889
      96 -69.6162      97 -68.7150      98 -69.5481      99 -69.6043     100 -69.7383
     101 -69.6549     102 -68.7219     103 -69.0813     104 -69.5591     105 -69.5143
     106 -69.5372     107 -69.0943     108-102.4280     109-102.3987     110-102.3996
     111-102.4090     112-102.4291     113-102.4198     114-102.4223     115-102.3985
     116-102.4048     117-102.4056     118-102.4282     119-102.4198
```

Here p = −0.704, and C = −0.054 V with a scatter of 0.127 V, so the correction is −0.018 − 0.2313 × (0.296)² + 0.2313 × (−0.704)² − (−0.704)(−0.054) − (−1)(0.086) = +0.125 eV. Charge 0 then relaxes by (−2033.8689 + (0.125)) − (−2033.9902 + (0.000)) = 0.25 eV.

One of the two relaxation energies, before or after its correction, is next to nothing or negative, so no band's shape is worked out.

### The Br interstitial (0/−1)

Among the native defects, the two relaxed states gave these values.

| State | E_defect − E_perfect (eV) | Far atoms' constant (V) | E_corr (eV) | E_f against the pure elements, at E_F = 0 (eV) |
|---|---|---|---|---|
| Br interstitial at 0 | −12.193 | 0.000 | 0.000 | 0.87 |
| Br interstitial at −1 | −11.648 | −0.085 | −0.016 | 1.55 |

At charge 0, with the atoms of charge −1, VASP ended with these iterations and levels, in eV.

```
       N       E                     dE             d eps       ncg     rms          rms(c)
...
DAV:  12    -0.206002513575E+04    0.34212E-01   -0.93549E-01  3080   0.554E+00    0.134E+00
DAV:  13    -0.206003685972E+04   -0.11724E-01   -0.18263E-01  2680   0.171E+00    0.828E-01
DAV:  14    -0.206003909189E+04   -0.22322E-02   -0.41987E-02  2736   0.453E-01    0.551E-01
DAV:  15    -0.206004065808E+04   -0.15662E-02   -0.12707E-02  2960   0.424E-01    0.317E-01
DAV:  16    -0.206004179835E+04   -0.11403E-02   -0.90732E-03  2792   0.223E-01    0.204E-01
DAV:  17    -0.206004198257E+04   -0.18423E-03   -0.22958E-03  2176   0.165E-01
   1 F= -.20600420E+04 E0= -.20600374E+04  d E =-.911717E-02  mag=     4.9998

  free  energy   TOTEN  =     -2060.04198257 eV
  energy  without entropy=    -2060.03286541  energy(sigma->0) =    -2060.03742399

 spin component 1
 k-point     1 :       0.2300   -0.0220    0.0000
  band No.  band energies     occupation
    463      -0.1963      1.00000
    464      -0.1808      1.00000
    465      -0.1593      1.00000
    466      -0.1563      1.00000
    467      -0.1415      1.00000
    468      -0.1271      1.00000
    469       1.1447      0.00000
    470       1.1600      0.00000
    471       1.2313      0.00000
    472       1.2448      0.00000
    473       3.1338      0.00000
    474       3.3286      0.00000
 spin component 2
 k-point     1 :       0.2300   -0.0220    0.0000
  band No.  band energies     occupation
    458      -0.2605      1.00000
    459      -0.2123      1.00000
    460      -0.2063      1.00000
    461      -0.1659      1.00000
    462      -0.1389      0.99991
    463      -0.0949      0.74343
    464      -0.0765      0.25666
    465       1.0384      0.00000
    466       1.0530      0.00000
    467       1.0660      0.00000
    468       1.0845      0.00000
    469       1.2289      0.00000
```

This single point took 22 min of wall time on 16 CPU cores. Its potentials at the atoms were these, and are compared with those of the old charge's relaxed cell. Its atoms are B 1 to 12, Cu 13 to 24, Br 25 to 109 and Pb 110 to 121.

```
       1 -34.6999       2 -34.7971       3 -34.6539       4 -34.7304       5 -34.8195
       6 -34.7908       7 -34.7292       8 -34.7792       9 -34.7781      10 -34.7994
      11 -34.7918      12 -34.7779      13 -75.9379      14 -75.9557      15 -75.9600
      16 -75.9546      17 -75.9380      18 -75.9487      19 -75.9727      20 -75.9595
      21 -75.9564      22 -75.9389      23 -75.9253      24 -75.9818      25 -69.6090
      26 -69.4728      27 -69.4944      28 -68.6646      29 -69.4839      30 -69.4631
      31 -69.4587      32 -69.5560      33 -68.6479      34 -69.0248      35 -69.4084
      36 -69.4420      37 -69.4304      38 -69.0358      39 -69.5285      40 -69.4245
      41 -69.5185      42 -68.6551      43 -69.4838      44 -69.3742      45 -69.3738
      46 -69.4582      47 -68.5949      48 -69.1966      49 -69.4435      50 -69.4677
      51 -69.5019      52 -69.1001      53 -69.5380      54 -69.4701      55 -69.4786
      56 -68.5318      57 -69.4356      58 -69.4029      59 -69.5941      60 -69.4267
      61 -68.9112      62 -69.0757      63 -69.4565      64 -69.4328      65 -69.4218
      66 -69.0421      67 -69.5789      68 -69.4614      69 -69.5052      70 -68.6725
      71 -69.4614      72 -69.4651      73 -69.4881      74 -69.5050      75 -68.6247
      76 -68.9496      77 -69.4276      78 -69.4456      79 -69.4511      80 -68.8826
      81 -69.6471      82 -69.4793      83 -69.5204      84 -68.6810      85 -69.4748
      86 -69.4087      87 -69.6603      88 -69.4470      89 -68.6159      90 -69.0966
      91 -69.4294      92 -69.4469      93 -69.4707      94 -68.9536      95 -69.5324
      96 -69.4592      97 -69.5194      98 -68.5328      99 -69.4567     100 -69.4978
     101 -69.6269     102 -69.5189     103 -68.5753     104 -68.9444     105 -69.4452
     106 -69.4407     107 -69.5149     108 -68.9954     109 -68.9685     110-102.3341
     111-102.3844     112-102.2731     113-102.3211     114-102.3549     115-102.2700
     116-102.3152     117-102.4141     118-102.2786     119-102.3822     120-102.3692
     121-102.2466
```

Here p = 0.704, and C = 0.059 V with a scatter of 0.132 V, so the correction is −0.016 − 0.2313 × (−0.296)² + 0.2313 × (0.704)² − (0.704)(0.059) − (+1)(−0.085) = +0.121 eV. Charge 0 then relaxes by (−2060.0374 + (0.121)) − (−2060.4861 + (0.000)) = 0.57 eV. At these atoms the hole is spread widely enough to count as a band's, so the defect's own relaxation energy may be larger than this.

At charge −1, with the atoms of charge 0, VASP ended with these iterations and levels, in eV.

```
       N       E                     dE             d eps       ncg     rms          rms(c)
...
DAV:  45    -0.205933056352E+04   -0.26783E-02   -0.89747E-04  1064   0.772E-02    0.135E+00
DAV:  46    -0.205932454384E+04    0.60197E-02   -0.21328E-03  1080   0.153E-01    0.899E-01
DAV:  47    -0.205932969102E+04   -0.51472E-02   -0.21553E-03  1280   0.407E-02    0.548E-01
DAV:  48    -0.205933322890E+04   -0.35379E-02   -0.22447E-03  1336   0.492E-02    0.355E-01
DAV:  49    -0.205933487052E+04   -0.16416E-02   -0.98644E-04  1336   0.465E-02    0.441E-01
DAV:  50    -0.205933463119E+04    0.23933E-03   -0.34302E-04  1168   0.333E-02
   1 F= -.20593346E+04 E0= -.20593271E+04  d E =-.151579E-01  mag=     4.0000

  free  energy   TOTEN  =     -2059.33463119 eV
  energy  without entropy=    -2059.31947330  energy(sigma->0) =    -2059.32705224

 spin component 1
 k-point     1 :       0.2300   -0.0220    0.0000
  band No.  band energies     occupation
    463      -0.0289      1.00000
    464      -0.0026      1.00000
    465       0.0349      1.00000
    466       0.1658      1.00000
    467       0.1796      1.00000
    468       0.5907      1.00000
    469       1.2920      0.00000
    470       1.3019      0.00000
    471       1.3990      0.00000
    472       1.4094      0.00000
    473       3.0498      0.00000
    474       3.1661      0.00000
 spin component 2
 k-point     1 :       0.2300   -0.0220    0.0000
  band No.  band energies     occupation
    459      -0.2369      1.00000
    460      -0.1586      1.00000
    461      -0.1475      1.00000
    462      -0.1160      1.00000
    463       0.0894      1.00000
    464       1.2937      0.46189
    465       1.2984      0.33234
    466       1.3047      0.19034
    467       1.3232      0.01456
    468       1.3366      0.00087
    469       1.4898      0.00000
    470       1.5106      0.00000
```

This single point took 61 min of wall time on 16 CPU cores. Its potentials at the atoms were these, and are compared with those of the old charge's relaxed cell. Its atoms are B 1 to 12, Cu 13 to 24, Br 25 to 109 and Pb 110 to 121.

```
       1 -34.8324       2 -34.9624       3 -34.5370       4 -34.9115       5 -34.8785
       6 -34.9722       7 -34.8514       8 -34.9693       9 -34.5708      10 -34.9364
      11 -34.8620      12 -34.9788      13 -75.4711      14 -75.5755      15 -75.4056
      16 -75.7896      17 -75.7752      18 -75.4792      19 -75.4813      20 -75.5114
      21 -75.3968      22 -75.7875      23 -75.7712      24 -75.4304      25 -69.7899
      26 -69.6360      27 -69.6645      28 -68.7233      29 -69.1477      30 -69.5522
      31 -69.6249      32 -69.5736      33 -68.7556      34 -69.1580      35 -69.1365
      36 -69.1414      37 -69.1410      38 -69.1307      39 -69.7303      40 -69.5944
      41 -69.6749      42 -68.7473      43 -69.3530      44 -69.4849      45 -69.2109
      46 -69.5730      47 -68.6657      48 -68.9721      49 -69.2294      50 -69.2430
      51 -69.3745      52 -69.0316      53 -69.7839      54 -69.6270      55 -69.6398
      56 -68.8025      57 -69.1556      58 -69.2889      59 -69.6716      60 -69.3411
      61 -68.6386      62 -69.0220      63 -69.2257      64 -69.2345      65 -69.1322
      66 -69.1492      67 -69.8068      68 -69.6410      69 -69.6596      70 -68.7098
      71 -69.1535      72 -69.5511      73 -69.6541      74 -69.5615      75 -68.7231
      76 -69.1382      77 -69.1347      78 -69.1535      79 -69.1271      80 -69.0739
      81 -69.7657      82 -69.6226      83 -69.6684      84 -68.7459      85 -69.3540
      86 -69.5048      87 -69.2884      88 -69.5669      89 -68.7367      90 -69.0089
      91 -69.2241      92 -69.2318      93 -69.3577      94 -69.0760      95 -69.7983
      96 -69.6322      97 -69.6577      98 -68.7944      99 -69.1416     100 -69.3104
     101 -69.6808     102 -69.3283     103 -68.5140     104 -68.9792     105 -69.2165
     106 -69.2226     107 -69.1665     108 -69.1421     109 -68.4848     110-102.4382
     111-102.4307     112-102.4057     113-102.4336     114-102.1588     115-102.4936
     116-102.4502     117-102.3457     118-102.4133     119-102.4649     120-102.2857
     121-102.4874
```

Here p = 0.000, and C = −0.131 V with a scatter of 0.351 V, so the correction is 0.000 − 0.2313 × (0.000)² + 0.2313 × (−1.000)² − (−1.000)(−0.131) − (−1)(0.000) = +0.100 eV. Charge −1 then relaxes by (−2059.3270 + (0.100)) − (−2059.9410 + (−0.016)) = 0.73 eV. At these atoms the electron is spread widely enough to count as a band's, so the defect's own relaxation energy may be larger than this.

The level is the difference of the two formation energies, 1.55 − (0.87) = 0.68 eV above the valence band. A carrier spread out at the other charge's atoms, so the marked energies may be only bounds, with no band shape.

| The carrier comes from or goes to the | Zero-phonon line (eV) | Absorption (eV) | Emission (eV) | Width at 300 K (eV) |
|---|---|---|---|---|
| conduction band | 1.10 − 0.68 = 0.42 | 0.42 + 0.57 = 0.99 ± 0.69 or more | 0.42 − 0.73 = −0.31 ± 0.76 or less (so no light) |  |
| valence band | 0.68 | 0.68 + 0.73 = 1.41 ± 0.76 or more | 0.68 − 0.57 = 0.11 ± 0.69 or less |  |

### Limits

Only two points fix each parabola, so a large change of structure is described roughly. No transition's strength was calculated, nor the rate at which it would pass without light, so these are where bands would lie and not how bright they would be. An absorption above the gap would be hidden by the crystal's own. The error bars leave out the cell's size and the functional. The Cu interstitial (+1/0) is left out, as one of the two states has partly filled orbitals.
